# Simulated properties of TlPPo3, polymorph S2

The nominal charges in TlPPo3 are Tl +1, P +5 and Po -2. A structure search gave the polymorphs and their orderings their names. “The learned potential” is the interatomic potential of that search. PET-MAD and PET-OMat are open learned potentials, and are named wherever they're used. Our DFT code, like VASP, is a plane-wave DFT code. These logs supplement a report on the compound, whose other calculations supply the inputs that aren't derived here.

S2, an ordered state, as partly relaxed in r²SCAN+rVV10 with no U, in fractional coordinates:
P1; a 6.477, b 13.608, c 16.333, α 97.9, β 90.8, γ 103.6
Tl 0.295 0.054 0.848
Tl 0.922 0.524 0.937
Tl 0.252 0.120 0.640
Tl 0.968 0.607 0.165
Tl 0.415 0.637 0.638
Tl 0.443 0.587 0.270
Tl 0.386 0.559 0.828
Tl 0.713 0.097 0.261
Po 0.019 0.358 0.433
Po 0.659 0.604 0.460
Po 0.440 0.326 0.233
Po 0.644 0.293 0.836
Po 0.712 0.365 0.658
Po 0.471 0.064 0.055
Po 0.808 0.856 0.456
Po 0.428 0.114 0.448
Po 0.815 0.842 0.255
Po 0.503 0.829 0.852
Po 0.976 0.874 0.674
Po 0.871 0.586 0.743
Po 0.511 0.345 0.433
Po 0.149 0.598 0.450
Po 0.951 0.349 0.236
Po 0.146 0.299 0.834
Po 0.213 0.364 0.653
Po 0.974 0.065 0.047
Po 0.302 0.842 0.456
Po 0.924 0.093 0.466
Po 0.318 0.847 0.258
Po 0.993 0.812 0.852
Po 0.488 0.894 0.677
Po 0.475 0.569 0.044
P 0.334 0.859 0.086
P 0.608 0.264 0.006
P 0.404 0.356 0.067
P 0.541 0.772 0.020
P 0.838 0.858 0.085
P 0.108 0.264 0.005
P 0.908 0.361 0.061
P 0.039 0.764 0.027
Tl has 5 to 8 Po at 3.34–4.01 Å; P has 1 or 2 Po at 2.79–3.04 Å; P–P contacts of 2.17–2.18 Å; Po–Po contacts of 3.06–3.23 Å.
By those neighbours, the Tl polyhedra share corners, edges and faces with one another and form a three-dimensional network; the P polyhedra share corners with one another and form isolated groups. All the bonds between cations and anions together form isolated groups and a three-dimensional network.

A calculation below may use another cell or other axes, or relax the structure again.

## Elastic constants of TlPPo3, polymorph S2

The elastic tensor says how hard the crystal is to deform in each way, and so whether it is mechanically stable, how stiff a polycrystal or a film of it would be, and how fast sound travels in it. It is found here by straining the cell a little, relaxing the atoms and reading the stress.

### The set-up

The calculations are in VASP, with the projector augmented-wave method, plane waves up to 600 eV and r²SCAN+rVV10. The cell has 40 atoms, and its k-mesh is 7×3×3, centred on Γ. Since it is treated as a metal, as this cell has no gap at rest in this functional without spin polarisation, the levels are filled by linear tetrahedra, without Blöchl's correction and ignoring SIGMA, and the strains are twice the usual ones. Both lessen the swing of the shear constants with the mesh. There is no spin polarisation or spin–orbit coupling. Every distorted cell keeps that mesh and the same Fourier grids, of which the finer is 96×200×240, so that the errors of the grids cancel between cells. VASP calculates one fixed geometry at a time, which is called a point, and a quasi-Newton optimiser outside it moves the atoms between points, with a first guess at the curvatures that it corrects as it goes. The first point of a run starts from rough orbitals in PBE.

These settings move the minimum a little, so the cell was relaxed again, from where an earlier relaxation had ended, and then the atoms alone. The points' volumes were 1384.36, 1356.83, 1377.82, 1377.82, 1373.04, 1369.56, 1364.91, 1363.36, 1363.36, 1367.78, 1367.77, 1367.77, 1367.06, 1367.73, 1367.31, 1367.31, 1368.50, 1368.11, 1367.80, 1367.57, 1367.64, 1367.41, 1367.36, 1367.36, 1367.36, 1367.36, 1367.36, 1367.36, 1367.36, 1367.36, 1367.36, 1367.36, 1367.36, 1367.36, 1367.36, 1367.36, 1367.36, 1367.36, 1367.36, 1367.36, 1367.36, 1367.36, 1367.36, 1367.36, 1367.36, 1367.36, 1367.36 and 1367.36 Å³. The second is a deliberate change, which tests the stress against the energy. A soft crystal's stress depends strongly on where its atoms sit, so the limit on forces is 3 meV/Å, or 6 after eight points. A relaxation that never meets its limits ends by calculating its best geometry again. VASP's input for the last of these points was:

```
ENCUT = 600
PREC = Normal
LASPH = True
GGA_COMPAT = False
LMAXMIX = 6
LREAL = False
ISIF = 2
ALGO = Normal
EDIFF = 2e-06
NELM = 100
NELMIN = 14
NBANDS = 332
ISMEAR = -4
SIGMA = 0.03
NGXF = 96
NGYF = 200
NGZF = 240
NGX = 40
NGY = 90
NGZ = 108
AMIX = 0.4
AMIX_MAG = 0.6
BMIX_MAG = 0.3
AMIN = 0.1
METAGGA = R2SCAN
LUSE_VDW = True
IVDW_NL = 2
BPARAM = 11.95
CPARAM = 0.0093
```

The run was last resumed at point 39, which starts the electrons afresh. There they settled in these cycles, whose columns are the step, the energy in eV, its change, the change of the band energy, the number of evaluations, and the residuals of the orbitals and of the density:

```
DAV:   1    -0.190401834903E+04   -0.19040E+04   -0.86744E+00 27765   0.157E+01    0.238E+00
DAV:   2    -0.190405807372E+04   -0.39725E-01   -0.11230E+00 36390   0.535E+00    0.228E+00
DAV:   3    -0.190406968704E+04   -0.11613E-01   -0.16158E-01 33420   0.212E+00    0.189E+00
DAV:   4    -0.190407842599E+04   -0.87390E-02   -0.53698E-02 35895   0.116E+00    0.515E-01
DAV:   5    -0.190407854017E+04   -0.11417E-03   -0.12048E-02 33885   0.759E-01    0.961E-02
DAV:   6    -0.190407869069E+04   -0.15052E-03   -0.26640E-03 34230   0.293E-01    0.692E-02
DAV:   7    -0.190407868533E+04    0.53568E-05   -0.68703E-04 34965   0.113E-01    0.318E-02
DAV:   8    -0.190407869323E+04   -0.78967E-05   -0.87807E-05 32880   0.445E-02    0.131E-02
DAV:   9    -0.190407870013E+04   -0.68986E-05   -0.14793E-05 25875   0.273E-02    0.521E-03
DAV:  10    -0.190407870766E+04   -0.75315E-05   -0.23187E-06 13665   0.122E-02    0.213E-03
DAV:  11    -0.190407870793E+04   -0.27470E-06   -0.10457E-06 13365   0.895E-03    0.604E-04
DAV:  12    -0.190407870768E+04    0.25208E-06   -0.66887E-07 13170   0.561E-03    0.485E-04
DAV:  13    -0.190407870754E+04    0.14265E-06   -0.44376E-07 12825   0.534E-03    0.369E-04
DAV:  14    -0.190407870752E+04    0.16633E-07   -0.29447E-07 12645   0.396E-03
```

For each point the next listing has VASP's last cycle, its energy in eV and its stress, and then the largest force. The stress is in kbar, in the order xx, yy, zz, xy, yz, zx, and is positive in compression. Below, stresses are multiplied by −0.1, to be in GPa and positive in tension, and are put in the order xx, yy, zz, yz, xz, xy.

```
point 1
DAV:  12    -0.190370342148E+04   -0.19994E-05   -0.21886E-06 13120   0.102E-02
   1 F= -.19037034E+04 E0= -.19037034E+04  d E =0.000000E+00
  in kB       4.94940    -5.34579    -2.61445     0.49992     0.17097    -0.00752
  largest force 218.0 meV/Å
point 2
DAV:  11    -0.190369476675E+04    0.19489E-05   -0.51811E-06 15624   0.152E-02
   1 F= -.19036948E+04 E0= -.19036948E+04  d E =0.000000E+00
  in kB      10.91218     0.58819     3.39858     0.54157    -0.05419     0.11921
  largest force 233.9 meV/Å
point 3
DAV:  12    -0.190386911330E+04    0.13267E-05   -0.16384E-06 12904   0.109E-02
   1 F= -.19038691E+04 E0= -.19038691E+04  d E =0.000000E+00
  in kB       0.55077    -2.52203    -1.28986     0.21358    -0.21550     0.17711
  largest force 165.7 meV/Å
point 4
DAV:  11    -0.190386911280E+04   -0.16372E-05   -0.14029E-06 13440   0.920E-03
   1 F= -.19038691E+04 E0= -.19038691E+04  d E =0.000000E+00
  in kB       0.55597    -2.51487    -1.28709     0.21312    -0.22316     0.17643
  largest force 168.4 meV/Å
point 5
DAV:  10    -0.190394161337E+04    0.13899E-05   -0.18596E-05 29910   0.278E-02
   1 F= -.19039416E+04 E0= -.19039416E+04  d E =0.000000E+00
  in kB      -1.20578    -1.07997    -0.93466     0.16117    -0.32119     0.14029
  largest force 123.4 meV/Å
point 6
DAV:  10    -0.190398320083E+04    0.10191E-05   -0.12870E-05 29100   0.231E-02
   1 F= -.19039832E+04 E0= -.19039832E+04  d E =0.000000E+00
  in kB      -1.61059    -0.83376    -0.86208     0.04796    -0.21384    -0.06235
  largest force 114.9 meV/Å
point 7
DAV:  11    -0.190400197743E+04   -0.30492E-06   -0.29763E-06 14580   0.130E-02
   1 F= -.19040020E+04 E0= -.19040020E+04  d E =0.000000E+00
  in kB      -1.20345    -0.12207    -0.99582     0.16344    -0.13323    -0.17806
  largest force 155.6 meV/Å
point 8
DAV:  10    -0.190403256511E+04   -0.10404E-05   -0.14881E-05 28515   0.259E-02
   1 F= -.19040326E+04 E0= -.19040326E+04  d E =0.000000E+00
  in kB      -1.09768    -0.36028    -0.76817    -0.12598     0.16429    -0.14341
  largest force 117.8 meV/Å
point 9
DAV:  11    -0.190403256562E+04   -0.39955E-06   -0.12030E-06 13305   0.869E-03
   1 F= -.19040326E+04 E0= -.19040326E+04  d E =0.000000E+00
  in kB      -1.10039    -0.36996    -0.77619    -0.11937     0.16483    -0.14271
  largest force 116.1 meV/Å
point 10
DAV:  11    -0.190404057280E+04    0.14241E-06   -0.13781E-06 13410   0.819E-03
   1 F= -.19040406E+04 E0= -.19040406E+04  d E =0.000000E+00
  in kB       1.00274    -0.77382    -1.05791    -0.00626     0.22007     0.08628
  largest force 226.0 meV/Å
point 11
DAV:  11    -0.190405100143E+04   -0.71130E-07   -0.14651E-06 14670   0.825E-03
   1 F= -.19040510E+04 E0= -.19040510E+04  d E =0.000000E+00
  in kB      -1.73022    -0.94015    -0.95636     0.15580    -0.09255     0.06227
  largest force 151.7 meV/Å
point 12
DAV:  11    -0.190405100223E+04   -0.42703E-06   -0.15905E-06 13395   0.987E-03
   1 F= -.19040510E+04 E0= -.19040510E+04  d E =0.000000E+00
  in kB      -1.73650    -0.94198    -0.95785     0.15270    -0.09232     0.06189
  largest force 150.7 meV/Å
point 13
DAV:  11    -0.190403196706E+04    0.12556E-05   -0.15381E-06 13380   0.896E-03
   1 F= -.19040320E+04 E0= -.19040320E+04  d E =0.000000E+00
  in kB       0.77354    -0.97820    -1.22693    -0.41522     0.16577    -0.06907
  largest force 434.8 meV/Å
point 14
DAV:  10    -0.190406321271E+04   -0.92637E-07   -0.26926E-06 14835   0.142E-02
   1 F= -.19040632E+04 E0= -.19040632E+04  d E =0.000000E+00
  in kB      -0.14184    -1.15604    -1.12503     0.20012     0.07059     0.10291
  largest force 83.7 meV/Å
point 15
DAV:   9    -0.190406360797E+04   -0.20201E-06   -0.90392E-06 23985   0.234E-02
   1 F= -.19040636E+04 E0= -.19040636E+04  d E =0.000000E+00
  in kB      -1.12588    -1.16196    -1.01857    -0.23699     0.01601    -0.01022
  largest force 125.1 meV/Å
point 16
DAV:  11    -0.190406360738E+04   -0.32449E-06   -0.12862E-06 13350   0.980E-03
   1 F= -.19040636E+04 E0= -.19040636E+04  d E =0.000000E+00
  in kB      -1.08838    -1.15364    -0.99640    -0.21513     0.02270    -0.00533
  largest force 125.5 meV/Å
point 17
DAV:  11    -0.190404561824E+04    0.88406E-06   -0.13809E-06 13395   0.919E-03
   1 F= -.19040456E+04 E0= -.19040456E+04  d E =0.000000E+00
  in kB      -0.61453    -0.83154    -1.03800     0.20135    -0.04547     0.06604
  largest force 190.9 meV/Å
point 18
DAV:  10    -0.190407089366E+04    0.18248E-05   -0.33017E-06 17145   0.167E-02
   1 F= -.19040709E+04 E0= -.19040709E+04  d E =0.000000E+00
  in kB      -0.70926    -1.02353    -1.05227     0.11878     0.10134     0.07031
  largest force 60.4 meV/Å
point 19
DAV:   9    -0.190407261136E+04   -0.74976E-06   -0.16770E-06 13710   0.107E-02
   1 F= -.19040726E+04 E0= -.19040726E+04  d E =0.000000E+00
  in kB      -1.16993    -0.96813    -0.94086     0.05616    -0.05320     0.04535
  largest force 39.4 meV/Å
point 20
DAV:   9    -0.190407336417E+04   -0.12373E-06   -0.17072E-06 13485   0.107E-02
   1 F= -.19040734E+04 E0= -.19040734E+04  d E =0.000000E+00
  in kB      -0.99188    -0.91346    -1.07895    -0.03605    -0.04479    -0.00224
  largest force 45.4 meV/Å
point 21
DAV:   8    -0.190407545952E+04    0.26965E-06   -0.14986E-05 29475   0.250E-02
   1 F= -.19040755E+04 E0= -.19040755E+04  d E =0.000000E+00
  in kB      -0.82329    -1.07716    -1.00156    -0.02648     0.02149    -0.01650
  largest force 31.6 meV/Å
point 22
DAV:   8    -0.190407632601E+04    0.14735E-06   -0.33422E-06 17625   0.125E-02
   1 F= -.19040763E+04 E0= -.19040763E+04  d E =0.000000E+00
  in kB      -1.09442    -0.90148    -0.90152     0.03366    -0.00779     0.02861
  largest force 20.8 meV/Å
point 23
DAV:   8    -0.190407709975E+04   -0.71879E-06   -0.45117E-06 18405   0.148E-02
   1 F= -.19040771E+04 E0= -.19040771E+04  d E =0.000000E+00
  in kB      -1.15766    -0.95417    -0.94864     0.00822    -0.02812    -0.00748
  largest force 12.6 meV/Å
point 24
DAV:   5    -0.190407710005E+04   -0.16080E-07   -0.59584E-07 12480   0.518E-03
   1 F= -.19040771E+04 E0= -.19040771E+04  d E =0.000000E+00
  in kB      -1.14384    -0.93863    -0.92974     0.01039    -0.03261     0.00357
  largest force 13.5 meV/Å
point 25
DAV:   8    -0.190407729494E+04    0.73883E-06   -0.34556E-06 16755   0.869E-03
   1 F= -.19040773E+04 E0= -.19040773E+04  d E =0.000000E+00
  in kB      -1.07963    -0.94466    -0.94026     0.02008    -0.01645     0.03028
  largest force 12.6 meV/Å
point 26
DAV:   8    -0.190407737877E+04    0.71191E-06   -0.50574E-06 19440   0.918E-03
   1 F= -.19040774E+04 E0= -.19040774E+04  d E =0.000000E+00
  in kB      -1.25599    -0.89012    -0.90925    -0.00034    -0.05020     0.02085
  largest force 14.2 meV/Å
point 27
DAV:   7    -0.190407753302E+04    0.15688E-05   -0.22844E-06 15240   0.103E-02
   1 F= -.19040775E+04 E0= -.19040775E+04  d E =0.000000E+00
  in kB      -1.30005    -0.95568    -0.96274     0.01169    -0.04690     0.01833
  largest force 16.5 meV/Å
point 28
DAV:  14    -0.190407772524E+04   -0.23574E-07   -0.46881E-08 12480   0.130E-03
   1 F= -.19040777E+04 E0= -.19040777E+04  d E =0.000000E+00
  in kB      -1.34154    -0.92259    -0.87994     0.02439    -0.04863     0.03151
  largest force 8.0 meV/Å
point 29
DAV:  14    -0.190407805966E+04   -0.25029E-07   -0.90727E-08 12480   0.235E-03
   1 F= -.19040781E+04 E0= -.19040781E+04  d E =0.000000E+00
  in kB      -1.51205    -0.89966    -0.78859     0.05049    -0.09580     0.05525
  largest force 11.1 meV/Å
point 30
DAV:  11    -0.190407806012E+04    0.76805E-07   -0.13519E-06 13275   0.103E-02
   1 F= -.19040781E+04 E0= -.19040781E+04  d E =0.000000E+00
  in kB      -1.51018    -0.89934    -0.78184     0.05070    -0.09855     0.05501
  largest force 11.1 meV/Å
point 31
DAV:   8    -0.190407802241E+04    0.11477E-05   -0.67519E-06 20655   0.106E-02
   1 F= -.19040780E+04 E0= -.19040780E+04  d E =0.000000E+00
  in kB      -1.53147    -0.92585    -0.79433     0.04055    -0.11649     0.04520
  largest force 19.0 meV/Å
point 32
DAV:  14    -0.190407822449E+04   -0.14654E-07   -0.68837E-08 12480   0.147E-03
   1 F= -.19040782E+04 E0= -.19040782E+04  d E =0.000000E+00
  in kB      -1.68329    -0.90748    -0.80285     0.04110    -0.13116     0.03803
  largest force 8.9 meV/Å
point 33
DAV:  14    -0.190407821705E+04   -0.20562E-07   -0.72624E-08 12480   0.153E-03
   1 F= -.19040782E+04 E0= -.19040782E+04  d E =0.000000E+00
  in kB      -1.61905    -0.90249    -0.77091     0.05774    -0.11949     0.04502
  largest force 14.3 meV/Å
point 34
DAV:  14    -0.190407840823E+04   -0.13184E-07   -0.64940E-08 12480   0.170E-03
   1 F= -.19040784E+04 E0= -.19040784E+04  d E =0.000000E+00
  in kB      -1.74801    -0.87211    -0.73357     0.05947    -0.14739     0.03891
  largest force 8.2 meV/Å
point 35
DAV:  14    -0.190407840838E+04    0.84619E-07   -0.39393E-07 12720   0.472E-03
   1 F= -.19040784E+04 E0= -.19040784E+04  d E =0.000000E+00
  in kB      -1.75098    -0.87228    -0.73450     0.05926    -0.14729     0.03905
  largest force 8.2 meV/Å
point 36
DAV:  14    -0.190407843175E+04   -0.20227E-07   -0.62847E-08 12480   0.153E-03
   1 F= -.19040784E+04 E0= -.19040784E+04  d E =0.000000E+00
  in kB      -1.78907    -0.89272    -0.76126     0.07316    -0.15722     0.04117
  largest force 18.1 meV/Å
point 37
DAV:  14    -0.190407870762E+04   -0.99928E-07   -0.72909E-08 12480   0.187E-03
   1 F= -.19040787E+04 E0= -.19040787E+04  d E =0.000000E+00
  in kB      -2.01007    -0.85324    -0.73731     0.08663    -0.18638     0.02861
  largest force 11.5 meV/Å
point 38
DAV:  14    -0.190407848771E+04    0.11874E-07   -0.13626E-06 12810   0.750E-03
   1 F= -.19040785E+04 E0= -.19040785E+04  d E =0.000000E+00
  in kB      -2.42494    -0.58974    -0.56392     0.20699    -0.29415    -0.00288
  largest force 54.3 meV/Å
point 39
DAV:  14    -0.190407870752E+04    0.16633E-07   -0.29447E-07 12645   0.396E-03
   1 F= -.19040787E+04 E0= -.19040787E+04  d E =0.000000E+00
  in kB      -2.01297    -0.85555    -0.74105     0.08653    -0.18736     0.02849
  largest force 11.5 meV/Å
point 40
DAV:  14    -0.190407897070E+04   -0.62573E-09   -0.10740E-07 12480   0.230E-03
   1 F= -.19040790E+04 E0= -.19040790E+04  d E =0.000000E+00
  in kB      -2.05254    -0.81181    -0.68459     0.12414    -0.17439     0.02328
  largest force 21.8 meV/Å
point 41
DAV:  14    -0.190407986268E+04    0.56927E-07   -0.11647E-07 12480   0.222E-03
   1 F= -.19040799E+04 E0= -.19040799E+04  d E =0.000000E+00
  in kB      -2.28663    -0.66676    -0.57878     0.18122    -0.22626     0.00505
  largest force 21.8 meV/Å
point 42
DAV:  14    -0.190407684507E+04    0.25005E-06   -0.22073E-06 16665   0.775E-03
   1 F= -.19040768E+04 E0= -.19040768E+04  d E =0.000000E+00
  in kB      -1.98341    -0.43360    -0.43957     0.27386    -0.33454    -0.01070
  largest force 85.1 meV/Å
point 43
DAV:  14    -0.190407959312E+04    0.42201E-09   -0.18274E-07 12480   0.275E-03
   1 F= -.19040796E+04 E0= -.19040796E+04  d E =0.000000E+00
  in kB      -2.37533    -0.78113    -0.69794     0.19453    -0.25930    -0.00470
  largest force 53.7 meV/Å
point 44
DAV:  14    -0.190408046640E+04    0.13781E-07   -0.13716E-07 12480   0.249E-03
   1 F= -.19040805E+04 E0= -.19040805E+04  d E =0.000000E+00
  in kB      -2.31872    -0.69962    -0.62257     0.18937    -0.23283     0.00405
  largest force 15.0 meV/Å
point 45
DAV:  14    -0.190408085394E+04   -0.37951E-07   -0.54026E-08 12480   0.166E-03
   1 F= -.19040809E+04 E0= -.19040809E+04  d E =0.000000E+00
  in kB      -2.34457    -0.71354    -0.64321     0.20432    -0.24426    -0.00166
  largest force 13.0 meV/Å
point 46
DAV:  14    -0.190408126657E+04   -0.16880E-07   -0.60453E-08 12480   0.170E-03
   1 F= -.19040813E+04 E0= -.19040813E+04  d E =0.000000E+00
  in kB      -2.33965    -0.69622    -0.63875     0.22253    -0.26790    -0.01499
  largest force 9.8 meV/Å
point 47
DAV:  14    -0.190408161033E+04   -0.33193E-07   -0.90536E-08 12480   0.214E-03
   1 F= -.19040816E+04 E0= -.19040816E+04  d E =0.000000E+00
  in kB      -2.19198    -0.66196    -0.63161     0.25032    -0.29146    -0.04084
  largest force 10.1 meV/Å
point 48
DAV:  14    -0.190408161039E+04    0.52387E-09   -0.37468E-09 12435   0.482E-04
   1 F= -.19040816E+04 E0= -.19040816E+04  d E =0.000000E+00
  in kB      -2.19079    -0.66088    -0.63019     0.24987    -0.29099    -0.04078
  largest force 9.9 meV/Å
```

The last point's cell, and its atoms' positions in Å and forces in eV/Å, follow. The atoms are in the order 8 P, 8 Tl and 24 Po.

```
  volume of cell :     1367.36
      direct lattice vectors                 reciprocal lattice vectors
     6.513435900  0.036057500  0.093693800     0.153248285  0.036980127  0.005269395
    -3.138589600 13.008566200 -0.014225200    -0.000582441  0.076743877  0.010955903
     0.001035000 -2.299963500 16.110832100    -0.000891742 -0.000147299  0.062049069

 POSITION                                       TOTAL-FORCE (eV/Angst)
 -----------------------------------------------------------------------------------
     -0.44160     10.92006      1.33960        -0.000511      0.000158      0.001625
      3.10333      3.45534      0.21853         0.000928      0.000860     -0.003431
      1.44064      4.45337      1.19828        -0.000379     -0.001907      0.002113
      1.22314     10.01753      0.27262        -0.001005     -0.004203      0.001890
      2.84438     10.94104      1.38931        -0.000947     -0.002207      0.001299
     -0.17346      3.44684      0.13998        -0.001526     -0.003633      0.001002
      4.70538      4.60005      1.13804         0.000232     -0.003330      0.001474
     -2.03519      9.82779      0.35455        -0.000866     -0.002412     -0.001615
      1.36029     -1.29999     13.73692        -0.001384     -0.000865      0.002029
      4.42023      4.64088     15.06451        -0.000775     -0.000403     -0.000416
      0.15267      0.12081     10.38147         0.003055      0.002551     -0.001169
      4.34956      7.58038      2.65370        -0.000384      0.000195     -0.000791
      0.73923      7.11010     10.39579         0.000249     -0.001285     -0.000136
      0.94260      7.06037      4.39082        -0.000425     -0.000120     -0.000369
      1.00817      5.49571     13.44252        -0.000761     -0.000176      0.000481
      4.00349      0.67706      4.18266         0.000561     -0.000155      0.000615
     -1.08408      3.65463      7.04111         0.000577      0.001466     -0.000815
      2.45801      6.89322      7.47281        -0.000747      0.001995      0.000326
      1.78875      3.67110      3.96063        -0.000187      0.001499     -0.000470
      3.19124      1.75465     13.56018        -0.000255     -0.001096      0.001229
      3.26039      2.87453     10.52237        -0.001088      0.000692      0.001085
      2.84777      0.66432      0.81677        -0.000019     -0.000593     -0.000675
      2.44556     10.09067      7.33609         0.000755      0.000910      0.000070
      2.24144      0.38302      7.53797         0.002131      0.000966     -0.001369
      2.64442     10.34853      4.17589        -0.000528     -0.000978     -0.000586
      1.18332      9.04603     13.76811        -0.001031     -0.002698     -0.000511
     -2.11984      9.69767     10.69379         0.005304     -0.007377     -0.001906
      4.02118      5.55397     11.76612        -0.001111     -0.000628      0.000543
      2.16650      3.54548      7.06540         0.000608     -0.000582     -0.001052
     -0.88222      6.81030      7.37223         0.000431      0.000078     -0.000361
      5.04946      4.03646      3.94389        -0.000191     -0.000068      0.000642
     -0.05826      2.08457     13.57585        -0.000681      0.000770     -0.001211
      0.28778      3.54118     10.65507        -0.001088     -0.000276     -0.000417
      6.11155      0.66157      0.89768        -0.001338      0.009442     -0.002519
     -0.81239     10.12392      7.32851         0.000486      0.000900     -0.000806
      5.51068      0.37237      7.34388         0.001088     -0.000355      0.003072
     -0.61334     10.40508      4.16567        -0.000238     -0.000101     -0.002880
     -2.09871      8.37164     13.55453         0.002493      0.001279      0.005899
      1.19663     10.47023     11.00647        -0.001161      0.007049      0.001342
      1.31620      7.22610      0.78326        -0.000273      0.004639     -0.003233
 -----------------------------------------------------------------------------------
    total drift:                               -0.001096     -0.007077     -0.003995
```

This is the unstrained structure of polymorph S2. Reduced by its symmetry, with the conventional cell in Å and degrees and one atom of each site, it is:

```
P1; a 6.514, b 13.382, c 16.274, α 82.0, β 89.2, γ 76.8
Tl 0.767 0.050 0.149
Tl 0.072 0.519 0.070
Tl 0.917 0.123 0.356
Tl 0.039 0.608 0.840
Tl 0.569 0.659 0.357
Tl 0.571 0.589 0.729
Tl 0.571 0.568 0.168
Tl 0.339 0.095 0.744
Po 0.994 0.358 0.563
Po 0.329 0.609 0.540
Po 0.569 0.324 0.756
Po 0.375 0.281 0.162
Po 0.339 0.334 0.350
Po 0.535 0.058 0.952
Po 0.213 0.853 0.548
Po 0.603 0.111 0.534
Po 0.190 0.838 0.745
Po 0.412 0.844 0.148
Po 0.910 0.863 0.336
Po 0.116 0.553 0.274
Po 0.500 0.348 0.564
Po 0.845 0.604 0.543
Po 0.056 0.350 0.760
Po 0.860 0.309 0.158
Po 0.769 0.388 0.340
Po 0.034 0.057 0.950
Po 0.711 0.858 0.546
Po 0.103 0.106 0.549
Po 0.687 0.845 0.743
Po 0.941 0.792 0.158
Po 0.371 0.923 0.320
Po 0.527 0.562 0.954
P 0.657 0.853 0.918
P 0.395 0.266 0.990
P 0.608 0.354 0.928
P 0.441 0.771 0.986
P 0.152 0.853 0.918
P 0.898 0.266 0.992
P 0.103 0.363 0.934
P 0.947 0.759 0.978
Tl has 5 to 8 Po at 3.34–4.02 Å; P has 1 or 2 Po at 2.78–3.03 Å; P–P contacts of 2.17–2.18 Å; Po–Po contacts of 3.05–3.23 Å.
```

Tensors and directions refer to the Cartesian frame of the conventional cell's vectors. In it the conventional cell's vectors, in Å, are:

```
a = -6.5134 -0.0361 -0.0937
b = -3.1386 13.0086 -0.0142
c = -0.0010 2.3000 -16.1108
```

### The strained cells

Hooke's law in Voigt's notation is σ = C ε, where the indices 1 to 6 stand for xx, yy, zz, yz, xz and xy, and a shear is the engineering strain, twice the tensor's entry. The symmetry of this cell leaves 21 independent constants. Each strain gives six stresses, and 6 strains fix them all. Each is taken with both signs, and half the difference of the two stresses is used, which cancels the stress at rest and the term of second order. In each run the first point has the atoms carried along by the strain, and the later ones relax them at a fixed cell. The last geometry is calculated again, from its own orbitals, since the stress settles later than the energy. The forces' change between such repeats is their noise, and can take them a little over the limit.

Strain 1 is ε₄ = 3%.

```
point 1
DAV:  11    -0.190401746607E+04   -0.95984E-07   -0.12504E-06 13410   0.102E-02
   1 F= -.19040175E+04 E0= -.19040175E+04  d E =0.000000E+00
  in kB      -2.79095    -0.90288     2.07319     0.18150    -4.66778    -0.13095
  largest force 334.7 meV/Å
point 2
DAV:  10    -0.190405113894E+04    0.70520E-06   -0.17572E-05 31680   0.256E-02
   1 F= -.19040511E+04 E0= -.19040511E+04  d E =0.000000E+00
  in kB      -1.62937    -0.82496     0.66771     0.37064    -1.23339    -0.11527
  largest force 72.1 meV/Å
point 3
DAV:  10    -0.190404655277E+04    0.66234E-06   -0.63418E-06 22815   0.185E-02
   1 F= -.19040466E+04 E0= -.19040466E+04  d E =0.000000E+00
  in kB      -2.34805    -0.38077     0.80757     0.16889    -1.15440    -0.19206
  largest force 148.2 meV/Å
point 4
DAV:  10    -0.190405704716E+04   -0.28896E-06   -0.12319E-06 14655   0.865E-03
   1 F= -.19040570E+04 E0= -.19040570E+04  d E =0.000000E+00
  in kB      -1.89736    -0.79230     0.91150     0.28233    -1.73729    -0.13318
  largest force 26.7 meV/Å
point 5
DAV:  14    -0.190405846066E+04   -0.23210E-07   -0.14266E-07 12480   0.291E-03
   1 F= -.19040585E+04 E0= -.19040585E+04  d E =0.000000E+00
  in kB      -2.09358    -0.61665     0.86537     0.24542    -1.56659    -0.11911
  largest force 21.3 meV/Å
point 6
DAV:  14    -0.190405890488E+04    0.36409E-07   -0.93428E-08 12480   0.197E-03
   1 F= -.19040589E+04 E0= -.19040589E+04  d E =0.000000E+00
  in kB      -2.04472    -0.62134     0.76721     0.24790    -1.44923    -0.10140
  largest force 13.0 meV/Å
point 7
DAV:  14    -0.190405906472E+04   -0.15483E-07   -0.62348E-08 12480   0.149E-03
   1 F= -.19040591E+04 E0= -.19040591E+04  d E =0.000000E+00
  in kB      -2.08043    -0.63432     0.74272     0.25237    -1.45045    -0.09870
  largest force 4.8 meV/Å
point 8
DAV:  14    -0.190405914193E+04    0.30457E-07   -0.75562E-08 12480   0.171E-03
   1 F= -.19040591E+04 E0= -.19040591E+04  d E =0.000000E+00
  in kB      -2.13016    -0.64729     0.71178     0.25135    -1.43014    -0.08938
  largest force 3.6 meV/Å
point 9
DAV:  14    -0.190405914927E+04   -0.11147E-07   -0.42816E-08 12435   0.155E-03
   1 F= -.19040591E+04 E0= -.19040591E+04  d E =0.000000E+00
  in kB      -2.13391    -0.63459     0.71591     0.24954    -1.42898    -0.08873
  largest force 1.8 meV/Å
point 10
DAV:  14    -0.190405914927E+04   -0.42201E-09   -0.49127E-09 12300   0.508E-04
   1 F= -.19040591E+04 E0= -.19040591E+04  d E =0.000000E+00
  in kB      -2.13375    -0.63421     0.71689     0.25005    -1.42900    -0.08871
  largest force 1.8 meV/Å
```

The last point's cell, positions and forces are:

```
  volume of cell :     1367.06
      direct lattice vectors                 reciprocal lattice vectors
     6.513435900  0.037462900  0.094234700     0.153248285  0.036909391  0.004715754
    -3.138589600 13.008352800  0.180903300    -0.000582441  0.076596773  0.009806952
     0.001035000 -2.058301000 16.076332600    -0.000891742 -0.001078278  0.062065244

 POSITION                                       TOTAL-FORCE (eV/Angst)
 -----------------------------------------------------------------------------------
     -0.46472     10.90923      1.47818        -0.000112      0.000003     -0.000188
      3.10450      3.46280      0.29329        -0.000191      0.001656      0.000767
      1.43950      4.45580      1.27221         0.000147     -0.000959     -0.000442
      1.20114     10.02255      0.40205        -0.000015      0.001280      0.000309
      2.82085     10.94080      1.52419         0.000058     -0.000563     -0.000096
     -0.17437      3.46163      0.20312         0.000285      0.001421      0.000175
      4.70541      4.60361      1.21555        -0.000067     -0.000344     -0.000163
     -2.05971      9.82767      0.48473        -0.000188      0.001254     -0.000051
      1.38955     -1.05079     13.72473         0.000145     -0.000085     -0.000160
      4.41315      4.89054     15.14548         0.000087     -0.000182      0.000069
      0.19415      0.35186     10.42302        -0.000003      0.000320     -0.000132
      4.32889      7.58064      2.77786        -0.000135      0.000215     -0.000103
      0.73640      7.35307     10.48314         0.000087      0.000098     -0.000043
      0.93606      7.07426      4.49786         0.000099      0.000008      0.000075
      0.98949      5.74520     13.52135        -0.000079      0.000240     -0.000221
      4.00338      0.68440      4.21517         0.000111     -0.000148      0.000100
     -1.04958      3.70297      7.10322         0.000028     -0.000968      0.000122
      2.44872      6.92333      7.57888         0.000195     -0.000677     -0.000249
      1.82339      3.68531      4.03091         0.000005     -0.000253     -0.000174
      3.19825      2.01101     13.61553         0.000191      0.000159      0.000008
      3.27945      3.15262     10.58742        -0.000183      0.000404      0.000070
      2.83411      0.66066      0.83426         0.000102     -0.000824      0.000366
      2.46302     10.14087      7.47257         0.000061     -0.000521      0.000165
      2.29039      0.43257      7.57685        -0.000019     -0.000696      0.000151
      2.63372     10.36764      4.31656        -0.000249      0.000184     -0.000466
      1.14746      9.30176     13.87265        -0.000402      0.000219     -0.000140
     -2.15691      9.94361     10.80362        -0.000138     -0.000041     -0.000179
      4.01635      5.82897     11.86082        -0.000171      0.000149     -0.000255
      2.19991      3.57935      7.12846         0.000066     -0.000259      0.000214
     -0.89074      6.86005      7.47758        -0.000078      0.000144      0.000218
      5.08599      4.04975      4.03281        -0.000237     -0.000447     -0.000074
     -0.05097      2.34699     13.61703         0.000071      0.000043      0.000070
      0.30340      3.79823     10.69677         0.000680      0.000368     -0.000143
      6.09625      0.66967      0.87724        -0.000120     -0.000035      0.000266
     -0.79472     10.14982      7.45882         0.000320     -0.000479     -0.000424
      5.55717      0.39506      7.37616        -0.000083      0.000070     -0.000168
     -0.62570     10.41398      4.30587         0.000191     -0.000037      0.000814
     -2.13160      8.62384     13.66276         0.000243     -0.000139     -0.000061
      1.14696     10.74510     11.12991        -0.000610      0.000550     -0.000046
      1.30690      7.23178      0.88488        -0.000091     -0.001128      0.000018
 -----------------------------------------------------------------------------------
    total drift:                               -0.002105      0.003506      0.001080
```

Strain 1 reversed is ε₄ = −3%.

```
point 1
DAV:   9    -0.190403182410E+04   -0.19616E-05   -0.17433E-05 26670   0.287E-02
   1 F= -.19040318E+04 E0= -.19040318E+04  d E =0.000000E+00
  in kB      -1.42634    -0.01648    -2.64273     0.34102     4.18681     0.06955
  largest force 340.4 meV/Å
point 2
DAV:  13    -0.190405761944E+04    0.13200E-05   -0.15421E-06 13050   0.977E-03
   1 F= -.19040576E+04 E0= -.19040576E+04  d E =0.000000E+00
  in kB      -3.14885     0.01344    -0.75877     0.05413     0.32575     0.01837
  largest force 130.9 meV/Å
point 3
DAV:  11    -0.190402416170E+04    0.17799E-05   -0.28170E-06 16200   0.111E-02
   1 F= -.19040242E+04 E0= -.19040242E+04  d E =0.000000E+00
  in kB      -1.42988    -0.85598    -1.71848     0.10863    -0.29143     0.04982
  largest force 258.2 meV/Å
point 4
DAV:  11    -0.190407054582E+04    0.84293E-06   -0.25145E-06 14700   0.102E-02
   1 F= -.19040705E+04 E0= -.19040705E+04  d E =0.000000E+00
  in kB      -2.87575    -0.53619    -2.28034     0.10550     1.20691     0.01592
  largest force 53.6 meV/Å
point 5
DAV:  14    -0.190407288828E+04    0.10585E-06   -0.20891E-07 12480   0.320E-03
   1 F= -.19040729E+04 E0= -.19040729E+04  d E =0.000000E+00
  in kB      -2.35744    -0.54995    -2.05469     0.19119     1.10462     0.03539
  largest force 49.1 meV/Å
point 6
DAV:  14    -0.190407402830E+04    0.11110E-06   -0.14969E-07 12480   0.283E-03
   1 F= -.19040740E+04 E0= -.19040740E+04  d E =0.000000E+00
  in kB      -2.38545    -0.44527    -1.73383     0.15463     0.83836     0.03491
  largest force 24.0 meV/Å
point 7
DAV:  14    -0.190407402617E+04   -0.18117E-07   -0.89214E-08 12480   0.211E-03
   1 F= -.19040740E+04 E0= -.19040740E+04  d E =0.000000E+00
  in kB      -2.50438    -0.41534    -1.82722     0.12570     0.86130     0.00905
  largest force 34.2 meV/Å
point 8
DAV:  14    -0.190407449191E+04    0.46857E-08   -0.95573E-08 12480   0.203E-03
   1 F= -.19040745E+04 E0= -.19040745E+04  d E =0.000000E+00
  in kB      -2.42462    -0.48013    -1.87707     0.11819     0.93349     0.00813
  largest force 15.3 meV/Å
point 9
DAV:  14    -0.190407449210E+04    0.90673E-07   -0.41774E-07 12630   0.489E-03
   1 F= -.19040745E+04 E0= -.19040745E+04  d E =0.000000E+00
  in kB      -2.42604    -0.48229    -1.87780     0.11806     0.93211     0.00835
  largest force 15.3 meV/Å
point 10
DAV:  14    -0.190407361306E+04    0.77707E-08   -0.14249E-07 12480   0.259E-03
   1 F= -.19040736E+04 E0= -.19040736E+04  d E =0.000000E+00
  in kB      -2.49454    -0.46592    -1.78120     0.12952     0.87915     0.01726
  largest force 44.0 meV/Å
point 11
DAV:  14    -0.190407477694E+04   -0.31869E-08   -0.92287E-08 12480   0.196E-03
   1 F= -.19040748E+04 E0= -.19040748E+04  d E =0.000000E+00
  in kB      -2.42344    -0.47458    -1.85035     0.12174     0.91332     0.01584
  largest force 11.6 meV/Å
point 12
DAV:  14    -0.190407481523E+04   -0.35667E-07   -0.57115E-08 12480   0.143E-03
   1 F= -.19040748E+04 E0= -.19040748E+04  d E =0.000000E+00
  in kB      -2.44709    -0.47306    -1.82614     0.12441     0.87837     0.01942
  largest force 12.0 meV/Å
point 13
DAV:  14    -0.190407477711E+04    0.10182E-06   -0.40018E-07 12705   0.463E-03
   1 F= -.19040748E+04 E0= -.19040748E+04  d E =0.000000E+00
  in kB      -2.42640    -0.47613    -1.85078     0.12165     0.91288     0.01595
  largest force 11.0 meV/Å
point 14
DAV:  14    -0.190407398968E+04   -0.11394E-07   -0.83786E-08 12480   0.193E-03
   1 F= -.19040740E+04 E0= -.19040740E+04  d E =0.000000E+00
  in kB      -2.48091    -0.47802    -1.79879     0.12976     0.85183     0.02284
  largest force 49.0 meV/Å
point 15
DAV:  14    -0.190407487895E+04    0.53260E-08   -0.61482E-08 12480   0.166E-03
   1 F= -.19040749E+04 E0= -.19040749E+04  d E =0.000000E+00
  in kB      -2.46899    -0.45104    -1.84559     0.11930     0.88711     0.02143
  largest force 4.9 meV/Å
point 16
DAV:  14    -0.190407492280E+04   -0.58775E-07   -0.82639E-08 12480   0.195E-03
   1 F= -.19040749E+04 E0= -.19040749E+04  d E =0.000000E+00
  in kB      -2.43969    -0.47824    -1.84576     0.12111     0.87048     0.03019
  largest force 12.9 meV/Å
point 17
DAV:  14    -0.190407498338E+04   -0.23123E-07   -0.44855E-08 12480   0.134E-03
   1 F= -.19040750E+04 E0= -.19040750E+04  d E =0.000000E+00
  in kB      -2.51719    -0.46038    -1.81812     0.10913     0.85145     0.02807
  largest force 5.2 meV/Å
point 18
DAV:  14    -0.190407505600E+04   -0.11758E-07   -0.59548E-08 12480   0.177E-03
   1 F= -.19040751E+04 E0= -.19040751E+04  d E =0.000000E+00
  in kB      -2.53384    -0.45261    -1.83125     0.10530     0.83856     0.03489
  largest force 5.2 meV/Å
point 19
DAV:  14    -0.190407505603E+04   -0.22264E-08   -0.83114E-09 12375   0.686E-04
   1 F= -.19040751E+04 E0= -.19040751E+04  d E =0.000000E+00
  in kB      -2.53400    -0.45243    -1.83134     0.10534     0.83864     0.03506
  largest force 5.1 meV/Å
```

The last point's cell, positions and forces are:

```
  volume of cell :     1367.06
      direct lattice vectors                 reciprocal lattice vectors
     6.513435900  0.034652100  0.093152900     0.153248285  0.037067508  0.005825407
    -3.138589600 13.008779600 -0.209353700    -0.000582441  0.076925524  0.012109786
     0.001035000 -2.541626000 16.145331600    -0.000891741  0.000783613  0.062060824

 POSITION                                       TOTAL-FORCE (eV/Angst)
 -----------------------------------------------------------------------------------
     -0.45109     10.91929      1.19271        -0.000091      0.001236      0.000030
      3.09026      3.43250      0.14659        -0.000368      0.001888     -0.000253
      1.42937      4.43224      1.12967        -0.000474      0.000793     -0.001960
      1.21531      9.99289      0.14733        -0.000038      0.001871     -0.001323
      2.83638     10.92934      1.25450        -0.000084     -0.000569      0.000126
     -0.18440      3.41646      0.07773         0.000009     -0.000574      0.000152
      4.69458      4.57548      1.07088         0.000417      0.002246     -0.000950
     -2.04496      9.80943      0.22572        -0.000594      0.001059     -0.000549
      1.30617     -1.53909     13.75150         0.000077      0.000068     -0.000575
      4.41586      4.37628     15.00074        -0.000383     -0.000323      0.000511
      0.14077     -0.10214     10.29708        -0.000948     -0.000119      0.000359
      4.33291      7.56644      2.53877        -0.000436     -0.000047     -0.000363
      0.77297      6.88066     10.29785        -0.000204     -0.000242     -0.000278
      0.91406      7.04491      4.27905        -0.000247     -0.000024     -0.000063
      1.01666      5.25268     13.37091         0.000027     -0.000329     -0.000245
      4.00015      0.67308      4.13472        -0.000549      0.000366     -0.000568
     -1.09419      3.59254      6.99469        -0.001331     -0.001482     -0.000317
      2.48943      6.85908      7.34402        -0.000132     -0.001457     -0.000605
      1.75970      3.66760      3.89594         0.001121     -0.000400      0.001152
      3.18294      1.49266     13.50331        -0.000095     -0.000927      0.002146
      3.25410      2.61003     10.47531         0.000439     -0.000389     -0.000796
      2.84075      0.66375      0.79211         0.000844     -0.004983      0.000725
      2.45032     10.02886      7.20664        -0.000076     -0.000393      0.002362
      2.23592      0.31775      7.49480         0.000049     -0.000746      0.000939
      2.64613     10.32752      4.03311        -0.000579      0.001050     -0.000784
      1.21331      8.78967     13.66532        -0.000435     -0.000860      0.000261
     -2.05194      9.46505     10.59394        -0.000629      0.001513     -0.001431
      4.03236      5.29802     11.70077         0.000505      0.001001     -0.000193
      2.16625      3.54654      7.00885         0.001786      0.003655     -0.000854
     -0.85015      6.77183      7.27831         0.000844      0.001706     -0.000136
      5.01770      4.01737      3.85612         0.000716     -0.000923     -0.000040
     -0.06777      1.82232     13.52619        -0.000122     -0.001653      0.002374
      0.28249      3.29034     10.62551         0.000799     -0.000114     -0.001670
      6.10596      0.65115      0.91590        -0.000642      0.001713      0.000307
     -0.80677     10.12214      7.19270         0.000999      0.000403     -0.000188
      5.50989      0.38664      7.26729         0.000205      0.000832     -0.000958
     -0.60909     10.39566      3.99825         0.000602     -0.000038      0.002297
     -2.06722      8.12477     13.45004         0.000256     -0.001700      0.000859
      1.26557     10.21859     10.90549        -0.000330     -0.000293     -0.000977
      1.30420      7.20859      0.68327        -0.000909     -0.002813      0.001478
 -----------------------------------------------------------------------------------
    total drift:                               -0.000280     -0.000113     -0.003975
```

Strain 2 is ε₅ = 3%.

```
point 1
DAV:  11    -0.190403426340E+04   -0.62646E-06   -0.16597E-06 13365   0.102E-02
   1 F= -.19040343E+04 E0= -.19040343E+04  d E =0.000000E+00
  in kB      -1.99464    -0.74582    -0.95995    -1.51850    -0.32026    -3.65040
  largest force 404.1 meV/Å
point 2
DAV:  12    -0.190406344773E+04    0.30284E-06   -0.70337E-07 12585   0.601E-03
   1 F= -.19040634E+04 E0= -.19040634E+04  d E =0.000000E+00
  in kB      -2.26478    -0.57135    -0.52871     0.55791    -0.28109    -1.06551
  largest force 48.7 meV/Å
point 3
DAV:  10    -0.190406150639E+04    0.36017E-06   -0.23084E-06 14775   0.943E-03
   1 F= -.19040615E+04 E0= -.19040615E+04  d E =0.000000E+00
  in kB      -2.76192    -0.40641    -0.53680     0.44176    -0.44842    -1.11920
  largest force 86.2 meV/Å
point 4
DAV:   9    -0.190406508891E+04    0.68139E-06   -0.15222E-06 14565   0.772E-03
   1 F= -.19040651E+04 E0= -.19040651E+04  d E =0.000000E+00
  in kB      -2.37475    -0.71062    -0.76732     0.31810    -0.40403    -1.29409
  largest force 22.7 meV/Å
point 5
DAV:  14    -0.190406528479E+04   -0.29919E-07   -0.15037E-07 12480   0.288E-03
   1 F= -.19040653E+04 E0= -.19040653E+04  d E =0.000000E+00
  in kB      -2.66368    -0.59258    -0.65602     0.23540    -0.45749    -1.29089
  largest force 26.8 meV/Å
point 6
DAV:  14    -0.190406582017E+04   -0.11714E-07   -0.91367E-08 12480   0.181E-03
   1 F= -.19040658E+04 E0= -.19040658E+04  d E =0.000000E+00
  in kB      -2.56728    -0.59699    -0.62686     0.33333    -0.38287    -1.16738
  largest force 12.6 meV/Å
point 7
DAV:  14    -0.190406594330E+04    0.54133E-08   -0.12525E-07 12480   0.190E-03
   1 F= -.19040659E+04 E0= -.19040659E+04  d E =0.000000E+00
  in kB      -2.57419    -0.60805    -0.66893     0.35972    -0.34824    -1.13132
  largest force 14.4 meV/Å
point 8
DAV:  14    -0.190406614302E+04   -0.28522E-07   -0.62823E-08 12480   0.149E-03
   1 F= -.19040661E+04 E0= -.19040661E+04  d E =0.000000E+00
  in kB      -2.61616    -0.63924    -0.71469     0.31663    -0.36130    -1.16407
  largest force 3.9 meV/Å
point 9
DAV:  14    -0.190406625127E+04   -0.57466E-07   -0.78669E-08 12480   0.167E-03
   1 F= -.19040663E+04 E0= -.19040663E+04  d E =0.000000E+00
  in kB      -2.69778    -0.62084    -0.71461     0.29835    -0.38454    -1.15723
  largest force 5.0 meV/Å
point 10
DAV:  14    -0.190406625134E+04    0.50932E-09   -0.87729E-09 12390   0.659E-04
   1 F= -.19040663E+04 E0= -.19040663E+04  d E =0.000000E+00
  in kB      -2.69579    -0.61922    -0.71287     0.29835    -0.38414    -1.15755
  largest force 4.9 meV/Å
```

The last point's cell, positions and forces are:

```
  volume of cell :     1367.06
      direct lattice vectors                 reciprocal lattice vectors
     6.514841300  0.036057500  0.191395300     0.153203715  0.036980127  0.002971339
    -3.138803000 13.008566200 -0.061304000    -0.000746948  0.076743877  0.010967108
     0.242697500 -2.299963500 16.110847600    -0.001822887 -0.000147299  0.062076413

 POSITION                                       TOTAL-FORCE (eV/Angst)
 -----------------------------------------------------------------------------------
     -0.46820     10.91213      1.31920        -0.002124     -0.000625     -0.002645
      3.15414      3.44764      0.28056         0.001795      0.001262      0.000914
      1.47748      4.44359      1.23973        -0.002419     -0.002730      0.000175
      1.21327     10.00554      0.28155         0.002532     -0.000003      0.002947
      2.82014     10.93700      1.41251        -0.003319     -0.002413     -0.002247
     -0.12299      3.44093      0.15458         0.001783     -0.000483      0.001815
      4.74302      4.59036      1.22813        -0.001467     -0.001743      0.000346
     -2.04665      9.81717      0.31234         0.002082     -0.000124      0.002058
      1.68213     -1.30139     13.73672         0.000615      0.000078     -0.000334
      4.65695      4.62664     15.13441         0.000228      0.000181      0.000158
      0.19750      0.12440     10.36845        -0.001328     -0.000554      0.000676
      4.35451      7.57818      2.71224        -0.000244      0.000161      0.000300
      0.94246      7.09171     10.41202         0.000192      0.000323     -0.000134
      0.95029      7.06252      4.40132        -0.000268     -0.000297      0.000503
      1.21967      5.48818     13.47327         0.000293      0.000207      0.000254
      4.07723      0.67822      4.23309        -0.000738      0.000067     -0.000226
     -0.99280      3.66458      7.03381        -0.000219     -0.001752      0.000892
      2.58036      6.91494      7.44892         0.000004     -0.002310      0.000329
      1.86283      3.68570      4.01434        -0.000545     -0.000005     -0.000876
      3.47472      1.74596     13.61447         0.000718     -0.000170     -0.000227
      3.49318      2.86745     10.57742        -0.001696     -0.001350     -0.000408
      2.84843      0.66539      0.87492         0.000256     -0.000989     -0.000448
      2.53831     10.09883      7.36379        -0.000117     -0.000571      0.001322
      2.34445      0.38331      7.57672        -0.001191     -0.000106      0.000219
      2.67408     10.36144      4.20053        -0.000361      0.000938     -0.001939
      1.34565      9.03127     13.77747        -0.001314     -0.000789      0.000532
     -1.99557      9.70687     10.65649        -0.000385     -0.000410     -0.000481
      4.22601      5.55487     11.84592         0.000384     -0.000794     -0.000088
      2.25883      3.57243      7.11230         0.001635      0.003415      0.001086
     -0.76411      6.81595      7.42321         0.000453      0.001201      0.000537
      5.12118      4.04743      4.03478         0.000180      0.000043     -0.001266
      0.22429      2.07050     13.59297         0.001023     -0.000175     -0.000816
      0.51584      3.52461     10.67461         0.002168      0.003290      0.000582
      6.11422      0.65819      0.96614        -0.000500      0.004861     -0.000649
     -0.71994     10.15554      7.31766         0.000407      0.000440     -0.000789
      5.61879      0.41268      7.39200         0.000701      0.001429     -0.002399
     -0.58307     10.40118      4.13578        -0.000001     -0.000343      0.001150
     -1.93761      8.36762     13.49967         0.001007     -0.000288      0.001172
      1.26641     10.46764     11.01985         0.000034     -0.000489     -0.001327
      1.32913      7.21133      0.80509        -0.000252      0.001616     -0.000667
 -----------------------------------------------------------------------------------
    total drift:                               -0.002895     -0.000968     -0.001866
```

Strain 2 reversed is ε₅ = −3%.

```
point 1
DAV:  11    -0.190403703656E+04   -0.37169E-06   -0.13484E-06 13380   0.948E-03
   1 F= -.19040370E+04 E0= -.19040370E+04  d E =0.000000E+00
  in kB      -2.15778    -0.45241     0.09859     2.01035    -0.11598     3.51051
  largest force 409.0 meV/Å
point 2
DAV:  10    -0.190406735969E+04   -0.17049E-05   -0.28198E-06 15885   0.164E-02
   1 F= -.19040674E+04 E0= -.19040674E+04  d E =0.000000E+00
  in kB      -2.12797    -0.69645    -0.26667    -0.05893    -0.11469     0.93116
  largest force 46.7 meV/Å
point 3
DAV:  10    -0.190406451961E+04    0.14523E-05   -0.29851E-06 16035   0.980E-03
   1 F= -.19040645E+04 E0= -.19040645E+04  d E =0.000000E+00
  in kB      -1.39721    -0.90644    -0.49676    -0.05285    -0.15761     0.76144
  largest force 89.3 meV/Å
point 4
DAV:  10    -0.190406949571E+04    0.25753E-06   -0.15805E-06 13695   0.796E-03
   1 F= -.19040695E+04 E0= -.19040695E+04  d E =0.000000E+00
  in kB      -2.07714    -0.67868    -0.28407     0.13822    -0.23421     1.10500
  largest force 18.9 meV/Å
point 5
DAV:  14    -0.190407058031E+04   -0.48167E-08   -0.85265E-08 12480   0.212E-03
   1 F= -.19040706E+04 E0= -.19040706E+04  d E =0.000000E+00
  in kB      -1.86546    -0.68771    -0.29165     0.18454    -0.23295     1.09988
  largest force 14.4 meV/Å
point 6
DAV:  14    -0.190407169538E+04   -0.13402E-07   -0.12712E-07 12480   0.227E-03
   1 F= -.19040717E+04 E0= -.19040717E+04  d E =0.000000E+00
  in kB      -1.79968    -0.71106    -0.32417     0.12055    -0.24156     0.96655
  largest force 17.9 meV/Å
point 7
DAV:  14    -0.190407276448E+04    0.42681E-07   -0.19048E-07 12480   0.308E-03
   1 F= -.19040728E+04 E0= -.19040728E+04  d E =0.000000E+00
  in kB      -1.53660    -0.74079    -0.32544     0.08912    -0.24637     0.85488
  largest force 11.6 meV/Å
point 8
DAV:  14    -0.190407297014E+04   -0.40673E-07   -0.13914E-07 12480   0.264E-03
   1 F= -.19040730E+04 E0= -.19040730E+04  d E =0.000000E+00
  in kB      -1.33338    -0.66784    -0.28777     0.11472    -0.25626     0.81586
  largest force 19.8 meV/Å
point 9
DAV:  14    -0.190407326171E+04   -0.35841E-07   -0.76790E-08 12480   0.171E-03
   1 F= -.19040733E+04 E0= -.19040733E+04  d E =0.000000E+00
  in kB      -1.39790    -0.70916    -0.29982     0.11478    -0.27103     0.85388
  largest force 5.0 meV/Å
point 10
DAV:  14    -0.190407326176E+04    0.36380E-09   -0.76820E-09 12345   0.561E-04
   1 F= -.19040733E+04 E0= -.19040733E+04  d E =0.000000E+00
  in kB      -1.39861    -0.70965    -0.30032     0.11462    -0.27075     0.85414
  largest force 4.9 meV/Å
```

The last point's cell, positions and forces are:

```
  volume of cell :     1367.06
      direct lattice vectors                 reciprocal lattice vectors
     6.512030500  0.036057500 -0.004007700     0.153361832  0.036980127  0.007569822
    -3.138376200 13.008566200  0.032853600    -0.000418197  0.076743877  0.010949630
    -0.240627500 -2.299963500 16.110816600     0.000039003 -0.000147299  0.062049654

 POSITION                                       TOTAL-FORCE (eV/Angst)
 -----------------------------------------------------------------------------------
     -0.44430     10.92192      1.35959         0.003113     -0.000013      0.001772
      3.03987      3.45136      0.14630        -0.001964      0.001570      0.000114
      1.39194      4.45337      1.14679         0.001355     -0.001762      0.000987
      1.20365     10.02112      0.26507        -0.002828      0.000539     -0.000528
      2.83846     10.93712      1.36919         0.001539     -0.000179     -0.001711
     -0.23628      3.44323      0.11557        -0.002016      0.003329     -0.002908
      4.65527      4.59533      1.04084         0.002575     -0.000594      0.000499
     -2.05410      9.82602      0.40196        -0.002156      0.001344     -0.000708
      0.95988     -1.30664     13.74895        -0.001090      0.000038     -0.001072
      4.16091      4.63917     14.99835        -0.000536     -0.000224     -0.000328
      0.22987      0.13091     10.38381         0.002469      0.000849     -0.000187
      4.31327      7.56435      2.60191        -0.000366     -0.000144      0.000157
      0.56670      7.13761     10.38143         0.000145     -0.000058      0.000281
      0.90857      7.05679      4.37322         0.000143     -0.000505      0.000211
      0.77044      5.49723     13.41679        -0.000185     -0.000168     -0.000118
      3.93808      0.66928      4.13926         0.000736     -0.000704      0.000862
     -1.16000      3.65402      7.04002         0.000673      0.001297      0.000609
      2.34045      6.88706      7.48432         0.000117      0.001438     -0.000215
      1.72851      3.66853      3.90163        -0.000453      0.000423     -0.000055
      2.89321      1.75410     13.49745        -0.000467      0.000470      0.000064
      3.02020      2.91223     10.47202         0.000845      0.001261     -0.000011
      2.82342      0.65692      0.75570         0.000184     -0.004040      0.000875
      2.36162     10.09501      7.31037         0.000338     -0.000468      0.000551
      2.16766      0.39126      7.45187        -0.000021      0.000907      0.000763
      2.59895     10.33421      4.15712        -0.000008      0.000170      0.002006
      1.03623      9.04328     13.76131         0.001314     -0.001012      0.003526
     -2.17721      9.68211     10.75020         0.000302      0.000183      0.000385
      3.80301      5.57700     11.70907        -0.000815     -0.001621     -0.000068
      2.09081      3.54182      7.00875        -0.000022     -0.002814     -0.000475
     -0.99854      6.81396      7.32780         0.000285     -0.000693     -0.000671
      4.98983      4.01931      3.84949        -0.000667      0.000537     -0.000472
     -0.35565      2.09404     13.54647        -0.001248     -0.000825     -0.000830
      0.04690      3.56607     10.62821        -0.000938      0.001100     -0.000393
      6.08618      0.65840      0.83007        -0.000607      0.002745      0.001277
     -0.89323     10.10779      7.33666         0.000540     -0.000525      0.000143
      5.42994      0.34892      7.32077        -0.000641     -0.000392     -0.000755
     -0.65871     10.40009      4.18434        -0.000098     -0.000054     -0.000612
     -2.24167      8.36848     13.64407         0.002326     -0.000329     -0.000734
      1.23951     10.48365     11.01402        -0.001351      0.001317     -0.003078
      1.28160      7.23212      0.75739        -0.000522     -0.002392      0.000846
 -----------------------------------------------------------------------------------
    total drift:                               -0.004235     -0.004038      0.001669
```

Strain 3 is ε₆ = 3%.

```
point 1
DAV:  11    -0.190404145775E+04   -0.56782E-06   -0.99811E-07 13290   0.822E-03
   1 F= -.19040415E+04 E0= -.19040415E+04  d E =0.000000E+00
  in kB      -1.76334    -1.16410    -0.84971    -3.39610    -0.27951    -1.80569
  largest force 400.7 meV/Å
point 2
DAV:  10    -0.190406956313E+04   -0.60041E-07   -0.11026E-06 13380   0.771E-03
   1 F= -.19040696E+04 E0= -.19040696E+04  d E =0.000000E+00
  in kB      -1.97009    -0.63588    -0.75344    -0.70535    -0.02903     0.25119
  largest force 78.4 meV/Å
point 3
DAV:  10    -0.190406102579E+04    0.54228E-06   -0.29800E-06 17700   0.123E-02
   1 F= -.19040610E+04 E0= -.19040610E+04  d E =0.000000E+00
  in kB      -2.77434    -0.45908    -0.60098    -0.75775    -0.38688     0.27880
  largest force 127.2 meV/Å
point 4
DAV:  10    -0.190407247386E+04    0.61230E-06   -0.20743E-06 16065   0.855E-03
   1 F= -.19040725E+04 E0= -.19040725E+04  d E =0.000000E+00
  in kB      -2.09334    -0.91660    -0.83237    -1.03019    -0.29780    -0.00411
  largest force 22.2 meV/Å
point 5
DAV:  14    -0.190407239028E+04   -0.21711E-07   -0.97254E-08 12480   0.206E-03
   1 F= -.19040724E+04 E0= -.19040724E+04  d E =0.000000E+00
  in kB      -2.17294    -0.71411    -0.77432    -1.01088    -0.29753    -0.02855
  largest force 21.0 meV/Å
point 6
DAV:  14    -0.190407268904E+04   -0.18990E-07   -0.73510E-08 12480   0.144E-03
   1 F= -.19040727E+04 E0= -.19040727E+04  d E =0.000000E+00
  in kB      -2.08248    -0.71350    -0.77657    -0.95778    -0.25205     0.00458
  largest force 9.9 meV/Å
point 7
DAV:  14    -0.190407268977E+04    0.19645E-08   -0.57108E-08 12480   0.135E-03
   1 F= -.19040727E+04 E0= -.19040727E+04  d E =0.000000E+00
  in kB      -1.99130    -0.79580    -0.77768    -0.96809    -0.24788     0.00976
  largest force 11.9 meV/Å
point 8
DAV:  14    -0.190407280387E+04    0.36671E-08   -0.42638E-08 12480   0.126E-03
   1 F= -.19040728E+04 E0= -.19040728E+04  d E =0.000000E+00
  in kB      -2.02645    -0.76638    -0.76435    -0.97670    -0.26387    -0.01312
  largest force 4.1 meV/Å
point 9
DAV:  14    -0.190407281441E+04    0.43656E-10   -0.46040E-08 12435   0.140E-03
   1 F= -.19040728E+04 E0= -.19040728E+04  d E =0.000000E+00
  in kB      -2.02662    -0.76272    -0.77068    -0.97424    -0.26309    -0.01135
  largest force 2.8 meV/Å
point 10
DAV:  14    -0.190407281441E+04   -0.10332E-08   -0.11622E-08 11895   0.795E-04
   1 F= -.19040728E+04 E0= -.19040728E+04  d E =0.000000E+00
  in kB      -2.02573    -0.76180    -0.76982    -0.97417    -0.26280    -0.01145
  largest force 2.6 meV/Å
```

The last point's cell, positions and forces are:

```
  volume of cell :     1367.06
      direct lattice vectors                 reciprocal lattice vectors
     6.513976800  0.133759000  0.093693800     0.152727946  0.034689208  0.005269395
    -2.943461100 12.961487400 -0.014225200    -0.001733989  0.076769887  0.010955903
    -0.033464500 -2.299948000 16.110832100    -0.000889732 -0.000133953  0.062049069

 POSITION                                       TOTAL-FORCE (eV/Angst)
 -----------------------------------------------------------------------------------
     -0.29419     10.91804      1.32961         0.000123      0.000239      0.000362
      3.16576      3.49562      0.23034        -0.000113      0.001056     -0.000534
      1.48891      4.47494      1.20552        -0.000498     -0.000254     -0.000520
      1.38396     10.03726      0.26484         0.000153      0.001098     -0.001121
      2.99250     10.99022      1.37761        -0.000318     -0.001144      0.000590
     -0.11068      3.44268      0.14689        -0.000117     -0.000902      0.000750
      4.75107      4.67027      1.14151         0.000061      0.000403      0.000173
     -1.87244      9.80099      0.34414         0.000035      0.000571     -0.000439
      1.39737     -1.29605     13.73734        -0.000076     -0.000193     -0.000232
      4.44811      4.70774     15.05567        -0.000205     -0.000066      0.000019
      0.17475      0.11968     10.39413         0.000121     -0.000044     -0.000249
      4.52051      7.64896      2.64250        -0.000008      0.000084     -0.000148
      0.81457      7.11712     10.38679        -0.000180      0.000117      0.000080
      1.10597      7.09895      4.39822        -0.000121     -0.000068     -0.000060
      1.03271      5.50588     13.44979         0.000112      0.000332      0.000138
      4.01462      0.74007      4.19135         0.000313      0.000044      0.000177
     -1.03574      3.64440      7.04199        -0.000046      0.000548     -0.000349
      2.56782      6.94232      7.48604         0.000123     -0.000123     -0.000278
      1.82715      3.69960      3.97142        -0.000246     -0.000107     -0.000500
      3.22781      1.79418     13.57739        -0.000287     -0.000579      0.000253
      3.29626      2.91947     10.53254        -0.001469     -0.000963      0.000126
      2.83622      0.70485      0.82953         0.000676     -0.002466     -0.000045
      2.60331     10.13891      7.32652        -0.000197     -0.000179      0.000280
      2.26368      0.42527      7.55248         0.000251      0.000273     -0.000093
      2.79104     10.39077      4.16958        -0.000076      0.000185     -0.000735
      1.32827      9.05411     13.75544        -0.000255      0.000237      0.000199
     -1.96019      9.63794     10.68290         0.000149      0.000191     -0.000108
      4.04707      5.60246     11.75286         0.000791      0.000341      0.000268
      2.21321      3.58146      7.07833         0.000165     -0.000001      0.000108
     -0.77377      6.79904      7.33339         0.000056     -0.000666      0.000006
      5.08528      4.11018      3.95129        -0.000086      0.000134      0.000017
     -0.02463      2.07881     13.58731         0.000014      0.000232     -0.000856
      0.32144      3.55195     10.66759         0.000636      0.000968      0.000097
      6.10022      0.75259      0.88058        -0.000404      0.001928      0.000077
     -0.65396     10.11206      7.31767         0.000216     -0.000328     -0.000645
      5.53444      0.46027      7.35561         0.000287     -0.000214      0.000189
     -0.46877     10.41286      4.15562         0.000298     -0.000614      0.002171
     -1.95810      8.33574     13.55998         0.000411     -0.000099      0.000898
      1.41207     10.47548     10.99051         0.000158     -0.000229     -0.000232
      1.42119      7.24689      0.79075        -0.000450      0.000256      0.000164
 -----------------------------------------------------------------------------------
    total drift:                               -0.001549     -0.004670     -0.000858
```

Strain 3 reversed is ε₆ = −3%.

```
point 1
DAV:  11    -0.190403046665E+04    0.28730E-06   -0.82207E-07 13290   0.815E-03
   1 F= -.19040305E+04 E0= -.19040305E+04  d E =0.000000E+00
  in kB      -2.26602     0.14313    -0.31131     3.71008    -0.10883     1.72848
  largest force 401.0 meV/Å
point 2
DAV:  10    -0.190405805408E+04    0.57087E-06   -0.73171E-06 23550   0.150E-02
   1 F= -.19040581E+04 E0= -.19040581E+04  d E =0.000000E+00
  in kB      -2.09390    -0.35252    -0.45831     0.97585    -0.29377    -0.41309
  largest force 83.7 meV/Å
point 3
DAV:  11    -0.190405755172E+04    0.12032E-06   -0.16884E-06 15465   0.722E-03
   1 F= -.19040576E+04 E0= -.19040576E+04  d E =0.000000E+00
  in kB      -2.25623    -0.54477    -0.59334     1.02128    -0.34912    -0.40658
  largest force 78.7 meV/Å
point 4
DAV:  10    -0.190406136612E+04   -0.17932E-06   -0.20827E-06 15240   0.890E-03
   1 F= -.19040614E+04 E0= -.19040614E+04  d E =0.000000E+00
  in kB      -2.13883    -0.39898    -0.52317     1.25359    -0.34243    -0.18807
  largest force 29.1 meV/Å
point 5
DAV:  14    -0.190406252802E+04   -0.26077E-07   -0.12205E-07 12480   0.241E-03
   1 F= -.19040625E+04 E0= -.19040625E+04  d E =0.000000E+00
  in kB      -2.18870    -0.49776    -0.57682     1.26440    -0.30046    -0.16706
  largest force 19.4 meV/Å
point 6
DAV:  14    -0.190406259631E+04    0.19616E-07   -0.78964E-08 12480   0.173E-03
   1 F= -.19040626E+04 E0= -.19040626E+04  d E =0.000000E+00
  in kB      -2.04502    -0.57787    -0.60551     1.20993    -0.30044    -0.20154
  largest force 26.7 meV/Å
point 7
DAV:  14    -0.190406298210E+04   -0.13533E-08   -0.70440E-08 12480   0.159E-03
   1 F= -.19040630E+04 E0= -.19040630E+04  d E =0.000000E+00
  in kB      -2.14791    -0.56070    -0.55329     1.21057    -0.33592    -0.20808
  largest force 10.6 meV/Å
point 8
DAV:  14    -0.190406308803E+04   -0.21726E-07   -0.64829E-08 12480   0.161E-03
   1 F= -.19040631E+04 E0= -.19040631E+04  d E =0.000000E+00
  in kB      -2.06189    -0.57652    -0.55811     1.19957    -0.30014    -0.21531
  largest force 13.7 meV/Å
point 9
DAV:  14    -0.190406321886E+04   -0.81927E-08   -0.54826E-08 12480   0.133E-03
   1 F= -.19040632E+04 E0= -.19040632E+04  d E =0.000000E+00
  in kB      -2.05603    -0.57311    -0.55593     1.18695    -0.30757    -0.21962
  largest force 5.3 meV/Å
point 10
DAV:  14    -0.190406333164E+04   -0.33324E-08   -0.49861E-08 12480   0.133E-03
   1 F= -.19040633E+04 E0= -.19040633E+04  d E =0.000000E+00
  in kB      -1.98875    -0.61330    -0.55598     1.14744    -0.31826    -0.24249
  largest force 5.8 meV/Å
point 11
DAV:  14    -0.190406333168E+04   -0.55297E-09   -0.70653E-09 12300   0.565E-04
   1 F= -.19040633E+04 E0= -.19040633E+04  d E =0.000000E+00
  in kB      -1.98935    -0.61345    -0.55622     1.14762    -0.31805    -0.24300
  largest force 5.8 meV/Å
```

The last point's cell, positions and forces are:

```
  volume of cell :     1367.06
      direct lattice vectors                 reciprocal lattice vectors
     6.512895000 -0.061644000  0.093693800     0.153837601  0.039287691  0.005269394
    -3.333718100 13.055645000 -0.014225200     0.000568845  0.076752410  0.010955903
     0.035534500 -2.299979000 16.110832100    -0.000894152 -0.000160711  0.062049069

 POSITION                                       TOTAL-FORCE (eV/Angst)
 -----------------------------------------------------------------------------------
     -0.58602     10.92041      1.34778        -0.000179     -0.000177      0.001549
      3.00036      3.41057      0.19843         0.001485     -0.000983      0.000680
      1.35203      4.42670      1.18457        -0.001448      0.000828     -0.000284
      1.06544      9.99222      0.28324         0.001002     -0.000907     -0.000058
      2.69740     10.88743      1.40646        -0.000182     -0.001306      0.000483
     -0.27776      3.44730      0.12625        -0.000011     -0.002829      0.000071
      4.61873      4.52315      1.12932        -0.000046      0.000803     -0.000859
     -2.19707      9.84863      0.36975         0.001742     -0.000378     -0.000072
      1.24167     -1.30495     13.75098        -0.000044     -0.001281     -0.000255
      4.36076      4.56867     15.07236        -0.000258     -0.000037     -0.000134
      0.24338      0.12763     10.35532        -0.000157      0.000230     -0.000219
      4.17569      7.49903      2.66964         0.000236      0.000282     -0.000124
      0.70435      7.11360     10.40488        -0.000759     -0.000084      0.000359
      0.79329      7.02548      4.38390         0.000464     -0.000089      0.000011
      0.95751      5.48354     13.44006        -0.000059      0.000877     -0.000075
      4.01456      0.60173      4.17879         0.000101      0.000200     -0.000245
     -1.13209      3.67225      7.03136        -0.000682     -0.000205     -0.000891
      2.36134      6.85129      7.45587        -0.000589      0.000503     -0.000061
      1.72969      3.64338      3.94188        -0.000737      0.000614      0.000553
      3.11419      1.71396     13.53937        -0.000572     -0.000194      0.000762
      3.20020      2.85201     10.51113        -0.001443     -0.000639     -0.000617
      2.83717      0.61900      0.79900         0.000517     -0.002879     -0.000643
      2.30134     10.05721      7.35637         0.000061     -0.000029      0.001829
      2.23575      0.35058      7.47566        -0.000179     -0.000441      0.001618
      2.50754     10.30753      4.19256         0.000566     -0.001696     -0.002226
      1.08240      9.03115     13.78495        -0.001171     -0.001010     -0.000440
     -2.16832      9.75161     10.71880         0.001862     -0.001499      0.000142
      3.97560      5.51705     11.78287         0.000843      0.001093      0.000213
      2.11905      3.50899      7.04018        -0.000228      0.000201     -0.001066
     -0.97923      6.82309      7.40480        -0.000291      0.000062     -0.001336
      4.99099      3.95905      3.93675         0.000183      0.000324      0.000058
     -0.13168      2.08933     13.55420        -0.000266     -0.000231      0.001910
      0.22786      3.54021     10.63667        -0.001268      0.000695     -0.000598
      6.09977      0.57017      0.92356         0.000276      0.005719     -0.000712
     -0.95648     10.12714      7.32918         0.000032     -0.000241     -0.000851
      5.49780      0.28122      7.36454         0.000176     -0.000117      0.000963
     -0.74888     10.38534      4.16911         0.000243     -0.000136      0.000225
     -2.18282      8.40581     13.57720         0.002149      0.000667      0.000841
      1.03853     10.48445     11.03956        -0.000382      0.001739      0.000312
      1.19093      7.20019      0.77628        -0.000986      0.002550     -0.000811
 -----------------------------------------------------------------------------------
    total drift:                               -0.002387     -0.000866      0.000192
```

Strain 4 is ε₁ = 2%.

```
point 1
DAV:  11    -0.190387962639E+04   -0.13646E-05   -0.99480E-07 13215   0.870E-03
   1 F= -.19038796E+04 E0= -.19038796E+04  d E =0.000000E+00
  in kB     -22.99632    -3.55053    -4.24178     0.35322    -0.63768     0.01997
  largest force 219.9 meV/Å
point 2
DAV:  10    -0.190388646448E+04    0.10902E-05   -0.12916E-05 30225   0.202E-02
   1 F= -.19038865E+04 E0= -.19038865E+04  d E =0.000000E+00
  in kB     -18.65323    -3.05991    -2.82301     0.14725    -0.02768    -0.15754
  largest force 299.5 meV/Å
point 3
DAV:  12    -0.190389584008E+04    0.16799E-05   -0.38963E-06 18780   0.135E-02
   1 F= -.19038958E+04 E0= -.19038958E+04  d E =0.000000E+00
  in kB     -16.60248    -2.35871    -2.20727    -0.05818     0.24387    -0.50517
  largest force 309.3 meV/Å
point 4
DAV:  10    -0.190389554893E+04    0.45179E-06   -0.57084E-06 21255   0.147E-02
   1 F= -.19038955E+04 E0= -.19038955E+04  d E =0.000000E+00
  in kB     -20.58778    -2.68512    -2.95345     0.20244    -0.01063    -0.31153
  largest force 195.6 meV/Å
point 5
DAV:  14    -0.190391560540E+04    0.39610E-07   -0.35972E-07 12480   0.416E-03
   1 F= -.19039156E+04 E0= -.19039156E+04  d E =0.000000E+00
  in kB     -18.31624    -2.80139    -2.73901     0.18103    -0.17051    -0.37752
  largest force 59.0 meV/Å
point 6
DAV:  14    -0.190391984275E+04    0.12312E-06   -0.21017E-07 12480   0.303E-03
   1 F= -.19039198E+04 E0= -.19039198E+04  d E =0.000000E+00
  in kB     -18.62222    -2.68955    -2.91475     0.34123    -0.16803    -0.37198
  largest force 30.1 meV/Å
point 7
DAV:  14    -0.190392190002E+04   -0.36380E-09   -0.19762E-07 12480   0.331E-03
   1 F= -.19039219E+04 E0= -.19039219E+04  d E =0.000000E+00
  in kB     -18.68987    -2.84309    -2.80918     0.26542    -0.08529    -0.50474
  largest force 39.1 meV/Å
point 8
DAV:  14    -0.190392273171E+04   -0.21260E-07   -0.11495E-07 12480   0.254E-03
   1 F= -.19039227E+04 E0= -.19039227E+04  d E =0.000000E+00
  in kB     -18.45240    -2.88960    -2.68054     0.24361    -0.20877    -0.54701
  largest force 24.7 meV/Å
point 9
DAV:  14    -0.190392340462E+04   -0.47745E-07   -0.14379E-07 12480   0.291E-03
   1 F= -.19039234E+04 E0= -.19039234E+04  d E =0.000000E+00
  in kB     -18.29531    -2.94220    -2.71278     0.25221    -0.30153    -0.55676
  largest force 19.6 meV/Å
point 10
DAV:  14    -0.190392385846E+04   -0.29904E-07   -0.81349E-08 12480   0.181E-03
   1 F= -.19039239E+04 E0= -.19039239E+04  d E =0.000000E+00
  in kB     -18.28798    -2.87170    -2.65702     0.26262    -0.24149    -0.57900
  largest force 7.0 meV/Å
point 11
DAV:  14    -0.190392385847E+04    0.53144E-07   -0.32836E-07 12585   0.391E-03
   1 F= -.19039239E+04 E0= -.19039239E+04  d E =0.000000E+00
  in kB     -18.28761    -2.87355    -2.65875     0.26226    -0.24285    -0.57898
  largest force 7.2 meV/Å
point 12
DAV:  14    -0.190392393130E+04   -0.16866E-07   -0.50406E-08 12480   0.148E-03
   1 F= -.19039239E+04 E0= -.19039239E+04  d E =0.000000E+00
  in kB     -18.26548    -2.92414    -2.68252     0.24427    -0.22999    -0.59885
  largest force 8.6 meV/Å
point 13
DAV:  14    -0.190392398486E+04   -0.42768E-07   -0.42524E-08 12480   0.158E-03
   1 F= -.19039240E+04 E0= -.19039240E+04  d E =0.000000E+00
  in kB     -18.27237    -2.89887    -2.66240     0.24155    -0.23953    -0.60684
  largest force 3.3 meV/Å
point 14
DAV:  14    -0.190392398489E+04   -0.28231E-08   -0.10226E-08 12480   0.761E-04
   1 F= -.19039240E+04 E0= -.19039240E+04  d E =0.000000E+00
  in kB     -18.27375    -2.89939    -2.66287     0.24149    -0.23955    -0.60692
  largest force 3.3 meV/Å
```

The last point's cell, positions and forces are:

```
  volume of cell :     1394.71
      direct lattice vectors                 reciprocal lattice vectors
     6.643704600  0.036057500  0.093693800     0.150243417  0.036980127  0.005269395
    -3.201361400 13.008566200 -0.014225200    -0.000571021  0.076743877  0.010955903
     0.001055700 -2.299963500 16.110832100    -0.000874256 -0.000147299  0.062049069

 POSITION                                       TOTAL-FORCE (eV/Angst)
 -----------------------------------------------------------------------------------
     -0.43231     10.90917      1.34285        -0.000005     -0.000111     -0.000202
      3.13203      3.44888      0.19624        -0.000551     -0.001889     -0.000326
      1.43807      4.44090      1.17163        -0.000301      0.000732      0.000002
      1.26295     10.01270      0.28354         0.000045     -0.001034      0.000513
      2.91419     10.93182      1.39353         0.000050      0.000407     -0.000017
     -0.21267      3.44184      0.12240        -0.000048     -0.000663     -0.000647
      4.76569      4.58111      1.11422        -0.000579      0.000460     -0.000351
     -2.06283      9.82340      0.36496         0.000187     -0.000571     -0.000747
      1.28487     -1.32606     13.76904        -0.000486      0.000362      0.000537
      4.48382      4.62335     15.03610        -0.000537      0.000273      0.000532
      0.40309      0.14904     10.37262        -0.000025      0.000288     -0.000447
      4.38116      7.55158      2.67489         0.000199      0.000131     -0.000045
      0.77736      7.13896     10.36449         0.000265     -0.000324     -0.000462
      0.90445      7.05602      4.38307         0.000126      0.000007     -0.000418
      1.01567      5.48357     13.45749        -0.000657     -0.000073      0.000340
      4.08580      0.65704      4.21667         0.000290     -0.000025     -0.000756
     -1.09794      3.67114      7.00568        -0.000270     -0.000692     -0.000344
      2.48599      6.91630      7.44913         0.000070     -0.000264     -0.000045
      1.85268      3.70301      3.95600        -0.000267      0.000175      0.000152
      3.15979      1.76909     13.56293        -0.000467      0.000264      0.000662
      3.14850      2.94954     10.51284        -0.001948      0.002022      0.000031
      2.89548      0.64473      0.80927        -0.000107      0.002070     -0.000581
      2.47841     10.13342      7.32361         0.000395      0.000376     -0.000108
      2.29417      0.41500      7.42932         0.000144     -0.000477      0.000064
      2.68726     10.35199      4.20031        -0.000077     -0.000464      0.000589
      1.31299      8.99025     13.79390        -0.000815      0.000761     -0.000964
     -2.06855      9.66221     10.72177         0.000742      0.001220      0.000819
      4.00989      5.56932     11.75303        -0.000967     -0.002472     -0.001932
      2.21990      3.57808      7.03743         0.000038     -0.000118     -0.000410
     -0.94360      6.82433      7.35814         0.000048      0.000184      0.000148
      5.17274      4.00833      3.95120        -0.000475     -0.000328      0.001053
     -0.15000      2.05563     13.56820         0.000190     -0.000654      0.000910
      0.17762      3.60783     10.66543         0.002559      0.001559      0.000411
      6.22625      0.64722      0.90401         0.000383     -0.000932      0.000099
     -0.83925     10.12324      7.31589        -0.000351      0.000207     -0.000474
      5.62609      0.38311      7.42914         0.000252      0.000044      0.000937
     -0.63549     10.37911      4.17171        -0.000046     -0.000461      0.000286
     -2.05029      8.35326     13.64091         0.001144      0.000202      0.000772
      1.59786     10.46976     11.04612         0.001208     -0.000858      0.000275
      1.34696      7.19930      0.77383         0.000642      0.000668      0.000141
 -----------------------------------------------------------------------------------
    total drift:                                0.001180      0.005103      0.002722
```

Strain 4 reversed is ε₁ = −2%.

```
point 1
DAV:  11    -0.190389178962E+04   -0.23907E-06   -0.11757E-06 13380   0.896E-03
   1 F= -.19038918E+04 E0= -.19038918E+04  d E =0.000000E+00
  in kB      22.93889     2.98462     3.51729     0.00669     0.14296    -0.05276
  largest force 269.8 meV/Å
point 2
DAV:  10    -0.190390722262E+04   -0.17616E-05   -0.91455E-06 25095   0.225E-02
   1 F= -.19039072E+04 E0= -.19039072E+04  d E =0.000000E+00
  in kB      19.32777     2.69624     2.79426     0.15025    -0.75782     0.02684
  largest force 141.1 meV/Å
point 3
DAV:  11    -0.190390814357E+04    0.15790E-05   -0.25144E-06 16935   0.108E-02
   1 F= -.19039081E+04 E0= -.19039081E+04  d E =0.000000E+00
  in kB      17.81490     0.74311     1.11770     0.53969    -0.71004     0.22390
  largest force 140.9 meV/Å
point 4
DAV:  11    -0.190392470876E+04   -0.28807E-06   -0.75129E-07 13005   0.658E-03
   1 F= -.19039247E+04 E0= -.19039247E+04  d E =0.000000E+00
  in kB      19.27785     1.52608     1.92947     0.23608    -0.39110     0.14187
  largest force 38.3 meV/Å
point 5
DAV:  14    -0.190392516300E+04    0.51266E-07   -0.15631E-07 12480   0.293E-03
   1 F= -.19039252E+04 E0= -.19039252E+04  d E =0.000000E+00
  in kB      19.22899     2.01011     2.24856     0.22361    -0.40701     0.18218
  largest force 44.9 meV/Å
point 6
DAV:  14    -0.190392665768E+04   -0.50495E-08   -0.16779E-07 12480   0.263E-03
   1 F= -.19039267E+04 E0= -.19039267E+04  d E =0.000000E+00
  in kB      18.92268     1.81645     2.13778     0.24870    -0.40523     0.22454
  largest force 28.2 meV/Å
point 7
DAV:  14    -0.190392704406E+04    0.25233E-07   -0.16192E-07 12480   0.276E-03
   1 F= -.19039270E+04 E0= -.19039270E+04  d E =0.000000E+00
  in kB      18.84687     1.49398     1.86189     0.24451    -0.34869     0.27645
  largest force 19.9 meV/Å
point 8
DAV:  14    -0.190392783902E+04   -0.26324E-07   -0.84194E-08 12480   0.189E-03
   1 F= -.19039278E+04 E0= -.19039278E+04  d E =0.000000E+00
  in kB      18.90556     1.66526     1.98242     0.22549    -0.35548     0.29694
  largest force 8.3 meV/Å
point 9
DAV:  14    -0.190392813005E+04   -0.23283E-07   -0.10155E-07 12480   0.221E-03
   1 F= -.19039281E+04 E0= -.19039281E+04  d E =0.000000E+00
  in kB      18.84447     1.72591     2.05646     0.20862    -0.34665     0.33252
  largest force 8.4 meV/Å
point 10
DAV:  14    -0.190392837357E+04    0.34604E-07   -0.86298E-08 12480   0.195E-03
   1 F= -.19039284E+04 E0= -.19039284E+04  d E =0.000000E+00
  in kB      18.76009     1.67271     1.99620     0.19523    -0.33919     0.38487
  largest force 4.8 meV/Å
point 11
DAV:  14    -0.190392837375E+04    0.86598E-07   -0.35755E-07 12765   0.455E-03
   1 F= -.19039284E+04 E0= -.19039284E+04  d E =0.000000E+00
  in kB      18.75820     1.67262     1.99527     0.19526    -0.33873     0.38396
  largest force 4.4 meV/Å
point 12
DAV:  14    -0.190392839731E+04   -0.45693E-07   -0.91560E-08 12480   0.200E-03
   1 F= -.19039284E+04 E0= -.19039284E+04  d E =0.000000E+00
  in kB      18.78007     1.63211     1.97138     0.19878    -0.33303     0.39494
  largest force 10.4 meV/Å
point 13
DAV:  14    -0.190392847456E+04   -0.94878E-08   -0.38067E-08 12480   0.128E-03
   1 F= -.19039285E+04 E0= -.19039285E+04  d E =0.000000E+00
  in kB      18.73843     1.64057     1.97339     0.19904    -0.35071     0.40842
  largest force 8.6 meV/Å
point 14
DAV:  14    -0.190392849088E+04   -0.17870E-07   -0.80529E-08 12480   0.180E-03
   1 F= -.19039285E+04 E0= -.19039285E+04  d E =0.000000E+00
  in kB      18.74589     1.63559     1.95814     0.18753    -0.36694     0.42007
  largest force 11.5 meV/Å
point 15
DAV:  14    -0.190392859992E+04    0.36234E-08   -0.57831E-08 12480   0.175E-03
   1 F= -.19039286E+04 E0= -.19039286E+04  d E =0.000000E+00
  in kB      18.71953     1.65878     1.98292     0.18253    -0.37951     0.42151
  largest force 3.9 meV/Å
point 16
DAV:  14    -0.190392864705E+04   -0.17986E-07   -0.78499E-08 12480   0.173E-03
   1 F= -.19039286E+04 E0= -.19039286E+04  d E =0.000000E+00
  in kB      18.74537     1.63387     1.97895     0.18657    -0.39657     0.43943
  largest force 10.0 meV/Å
point 17
DAV:  14    -0.190392860002E+04    0.35681E-07   -0.39089E-07 12720   0.475E-03
   1 F= -.19039286E+04 E0= -.19039286E+04  d E =0.000000E+00
  in kB      18.71682     1.65740     1.98079     0.18231    -0.37888     0.42150
  largest force 3.9 meV/Å
point 18
DAV:  14    -0.190392850311E+04   -0.22555E-07   -0.78344E-08 12480   0.170E-03
   1 F= -.19039285E+04 E0= -.19039285E+04  d E =0.000000E+00
  in kB      18.78967     1.60090     1.95070     0.19332    -0.37474     0.43041
  largest force 11.5 meV/Å
point 19
DAV:  14    -0.190392868227E+04   -0.18277E-07   -0.72585E-08 12480   0.169E-03
   1 F= -.19039287E+04 E0= -.19039287E+04  d E =0.000000E+00
  in kB      18.72851     1.62085     1.96792     0.18646    -0.39919     0.43385
  largest force 5.2 meV/Å
point 20
DAV:  14    -0.190392872785E+04    0.32160E-08   -0.52500E-08 12480   0.172E-03
   1 F= -.19039287E+04 E0= -.19039287E+04  d E =0.000000E+00
  in kB      18.71149     1.64049     1.98013     0.16641    -0.42872     0.44074
  largest force 9.8 meV/Å
point 21
DAV:  14    -0.190392868231E+04   -0.87311E-08   -0.63334E-08 12480   0.171E-03
   1 F= -.19039287E+04 E0= -.19039287E+04  d E =0.000000E+00
  in kB      18.72830     1.62027     1.96777     0.18641    -0.39925     0.43396
  largest force 5.3 meV/Å
point 22
DAV:  14    -0.190392868235E+04    0.15134E-08   -0.73480E-09 12165   0.580E-04
   1 F= -.19039287E+04 E0= -.19039287E+04  d E =0.000000E+00
  in kB      18.72875     1.62005     1.96782     0.18666    -0.39926     0.43402
  largest force 5.3 meV/Å
```

The last point's cell, positions and forces are:

```
  volume of cell :     1340.02
      direct lattice vectors                 reciprocal lattice vectors
     6.383167200  0.036057500  0.093693800     0.156375800  0.036980127  0.005269394
    -3.075817800 13.008566200 -0.014225200    -0.000594328  0.076743877  0.010955903
     0.001014300 -2.299963500 16.110832100    -0.000909940 -0.000147299  0.062049069

 POSITION                                       TOTAL-FORCE (eV/Angst)
 -----------------------------------------------------------------------------------
     -0.51506     10.93361      1.33714        -0.000177      0.000175     -0.000797
      3.04937      3.45573      0.22431        -0.000614     -0.003236      0.001726
      1.41752      4.45231      1.21916         0.000239      0.000906     -0.000562
      1.11645     10.01139      0.26656         0.000618     -0.003543      0.002912
      2.70890     10.95761      1.37520         0.000300      0.000459      0.000249
     -0.16190      3.45567      0.13443         0.000022     -0.002273      0.000671
      4.61822      4.61269      1.15020         0.000333      0.001168     -0.000946
     -2.07178      9.81955      0.35453        -0.001127     -0.002170      0.001796
      1.34341     -1.28771     13.69902         0.000039     -0.001118      0.001252
      4.32765      4.63771     15.09927        -0.000037     -0.000158      0.001413
     -0.01493      0.12213     10.39098         0.000218      0.000282      0.001205
      4.22767      7.58905      2.66106         0.000065     -0.000051     -0.001293
      0.87611      7.11197     10.42357        -0.000166      0.000032     -0.000246
      0.88543      7.04475      4.39396        -0.000630     -0.000417     -0.001144
      1.00737      5.50663     13.43727        -0.000077     -0.000254      0.001063
      3.94538      0.68829      4.13602        -0.000114      0.000627     -0.001290
     -1.02051      3.63430      7.06059        -0.001688     -0.003292     -0.000038
      2.46323      6.86446      7.42657        -0.000304     -0.000304     -0.000685
      1.75250      3.64280      3.96066         0.001138     -0.000180      0.000035
      3.22860      1.72207     13.54009        -0.001111      0.000973     -0.002422
      3.41265      2.82709     10.53375        -0.001160     -0.000985      0.001639
      2.75373      0.68813      0.81724        -0.000929      0.002885     -0.001332
      2.43711     10.05233      7.32684        -0.000567     -0.003165      0.003392
      2.26223      0.34224      7.64981        -0.001153     -0.002530      0.000708
      2.56073     10.34945      4.14439        -0.000039      0.000741     -0.005016
      1.04176      9.06470     13.77410        -0.001502      0.001019     -0.001129
     -2.24087      9.69309     10.67472        -0.000638     -0.000743      0.000772
      4.06162      5.56490     11.79851         0.000127     -0.001029      0.000199
      2.16726      3.52579      7.08049         0.000373      0.003310     -0.000585
     -0.79562      6.79748      7.45239         0.000368      0.000010     -0.000140
      4.94848      4.06356      3.93264        -0.000096      0.000274     -0.000945
      0.04034      2.13162     13.56124        -0.000123     -0.000439      0.003520
      0.43908      3.51094     10.63533         0.004066      0.002504     -0.000286
      5.95000      0.68787      0.86534         0.000621      0.000931     -0.000949
     -0.75451     10.13511      7.34690         0.001447      0.002443      0.000689
      5.47182      0.38029      7.25796         0.001054      0.004719     -0.002235
     -0.63028     10.43289      4.15795         0.000510     -0.001296     -0.000454
     -2.16131      8.36712     13.53355         0.000888      0.002401     -0.000922
      0.95145     10.50711     11.01614         0.000007     -0.000222      0.001459
      1.24166      7.23182      0.79374        -0.000182      0.001552     -0.001282
 -----------------------------------------------------------------------------------
    total drift:                                0.001722      0.000922      0.004009
```

Strain 5 is ε₂ = 2%.

```
point 1
DAV:   9    -0.190394868808E+04   -0.17393E-05   -0.18801E-05 25440   0.271E-02
   1 F= -.19039487E+04 E0= -.19039487E+04  d E =0.000000E+00
  in kB      -5.38857   -16.42312    -4.04963    -0.15354    -0.60551    -0.11967
  largest force 225.4 meV/Å
point 2
DAV:  11    -0.190391921687E+04   -0.31918E-06   -0.40183E-06 18675   0.149E-02
   1 F= -.19039192E+04 E0= -.19039192E+04  d E =0.000000E+00
  in kB      -4.44932    -7.82661    -2.77202     0.19077    -0.36334    -0.02801
  largest force 392.7 meV/Å
point 3
DAV:  11    -0.190397604105E+04   -0.27407E-06   -0.28328E-06 16695   0.126E-02
   1 F= -.19039760E+04 E0= -.19039760E+04  d E =0.000000E+00
  in kB      -4.60934   -13.80745    -3.51430    -0.00022    -0.01830    -0.05119
  largest force 64.8 meV/Å
point 4
DAV:   9    -0.190398631887E+04    0.19106E-05   -0.59921E-06 21150   0.159E-02
   1 F= -.19039863E+04 E0= -.19039863E+04  d E =0.000000E+00
  in kB      -4.62637   -12.32698    -2.81438    -0.01619    -0.34419    -0.06924
  largest force 37.9 meV/Å
point 5
DAV:  14    -0.190398695063E+04   -0.60318E-07   -0.28380E-07 12480   0.386E-03
   1 F= -.19039870E+04 E0= -.19039870E+04  d E =0.000000E+00
  in kB      -4.26382   -11.88601    -2.73825     0.11618    -0.47246     0.00613
  largest force 45.8 meV/Å
point 6
DAV:  14    -0.190398757410E+04    0.24011E-07   -0.14579E-07 12480   0.270E-03
   1 F= -.19039876E+04 E0= -.19039876E+04  d E =0.000000E+00
  in kB      -4.51630   -12.06845    -2.69739     0.11638    -0.46785    -0.02755
  largest force 38.4 meV/Å
point 7
DAV:  14    -0.190398693200E+04   -0.10463E-07   -0.22609E-07 12480   0.365E-03
   1 F= -.19039869E+04 E0= -.19039869E+04  d E =0.000000E+00
  in kB      -4.57104   -12.28015    -2.98958     0.05423    -0.38721    -0.07399
  largest force 47.9 meV/Å
point 8
DAV:  14    -0.190398879342E+04    0.31956E-07   -0.14104E-07 12480   0.267E-03
   1 F= -.19039888E+04 E0= -.19039888E+04  d E =0.000000E+00
  in kB      -4.45981   -12.10382    -2.75835     0.08361    -0.44082    -0.03302
  largest force 13.3 meV/Å
point 9
DAV:  14    -0.190398900017E+04   -0.23152E-07   -0.73678E-08 12480   0.189E-03
   1 F= -.19039890E+04 E0= -.19039890E+04  d E =0.000000E+00
  in kB      -4.39141   -12.02707    -2.76885     0.09155    -0.43685    -0.05126
  largest force 9.3 meV/Å
point 10
DAV:  14    -0.190398905761E+04   -0.52532E-07   -0.77915E-08 12480   0.156E-03
   1 F= -.19039891E+04 E0= -.19039891E+04  d E =0.000000E+00
  in kB      -4.42929   -12.04496    -2.81078     0.08273    -0.43015    -0.04400
  largest force 8.4 meV/Å
point 11
DAV:  14    -0.190398916318E+04   -0.39247E-07   -0.63082E-08 12450   0.168E-03
   1 F= -.19039892E+04 E0= -.19039892E+04  d E =0.000000E+00
  in kB      -4.39864   -12.06758    -2.81901     0.07726    -0.42840    -0.04561
  largest force 5.7 meV/Å
point 12
DAV:  14    -0.190398916344E+04   -0.46595E-07   -0.40549E-07 12690   0.413E-03
   1 F= -.19039892E+04 E0= -.19039892E+04  d E =0.000000E+00
  in kB      -4.39399   -12.06557    -2.81853     0.07700    -0.42918    -0.04551
  largest force 5.7 meV/Å
point 13
DAV:  14    -0.190398916329E+04    0.29686E-08   -0.11301E-08 12480   0.765E-04
   1 F= -.19039892E+04 E0= -.19039892E+04  d E =0.000000E+00
  in kB      -4.39695   -12.06663    -2.81866     0.07675    -0.42781    -0.04561
  largest force 5.8 meV/Å
```

The last point's cell, positions and forces are:

```
  volume of cell :     1394.71
      direct lattice vectors                 reciprocal lattice vectors
     6.513435900  0.036778600  0.093693800     0.153248285  0.036255027  0.005269395
    -3.138589600 13.268737500 -0.014225200    -0.000582440  0.075239096  0.010955904
     0.001035000 -2.345962800 16.110832100    -0.000891742 -0.000144411  0.062049069

 POSITION                                       TOTAL-FORCE (eV/Angst)
 -----------------------------------------------------------------------------------
     -0.43792     11.14513      1.30242        -0.000499     -0.001727      0.001811
      3.08751      3.49646      0.25607        -0.000243     -0.001075     -0.000794
      1.43329      4.54729      1.20432         0.000920      0.000429      0.000358
      1.22296     10.19014      0.26785         0.000523      0.000992      0.000464
      2.84132     11.17075      1.34894         0.000116      0.000199      0.000877
     -0.17375      3.49464      0.17180         0.000094     -0.000223      0.000775
      4.69739      4.64664      1.16192        -0.000906      0.000686      0.000248
     -2.03632     10.04110      0.33511        -0.000118      0.000810     -0.000551
      1.38000     -1.35108     13.72178        -0.000206     -0.000449      0.000203
      4.41024      4.69979     15.10384         0.000219      0.000086     -0.000256
      0.23012      0.12419     10.37597         0.000356      0.000131     -0.000120
      4.37393      7.76862      2.62666         0.000245      0.000111     -0.000092
      0.71411      7.24986     10.40308         0.000473      0.000064      0.000114
      0.95328      7.21287      4.38521        -0.000095      0.000358     -0.000018
      0.95435      5.59652     13.44238         0.000176     -0.000075     -0.000256
      4.02896      0.70234      4.18469         0.000295     -0.000326      0.000303
     -1.11211      3.78219      7.08183         0.000422      0.001094     -0.000459
      2.43555      7.10814      7.46863         0.000145      0.000126     -0.000010
      1.75213      3.78578      3.96111        -0.000618     -0.000951     -0.000423
      3.19750      1.78336     13.60455        -0.000026     -0.000040      0.002004
      3.28442      2.96467     10.58994         0.001848      0.000977     -0.000336
      2.84941      0.66575      0.80516        -0.000912      0.002424     -0.000892
      2.43717     10.31751      7.30380         0.000315     -0.000177     -0.000443
      2.23193      0.42092      7.47645         0.000119     -0.000041     -0.001500
      2.65510     10.57559      4.12533        -0.000080      0.000436      0.000426
      1.19035      9.17017     13.75639         0.000142      0.003376     -0.004750
     -2.09239      9.87578     10.68016        -0.000148     -0.001538      0.001115
      4.00762      5.66001     11.83458        -0.000253      0.000884     -0.000138
      2.14097      3.58865      7.07822        -0.000661     -0.000192     -0.000754
     -0.90396      6.94351      7.34653        -0.000182     -0.000629      0.000003
      5.01075      4.12157      3.94725        -0.001004     -0.000997      0.000566
     -0.04926      2.11751     13.61116        -0.000306      0.001821     -0.002143
      0.30579      3.57346     10.69264        -0.002328     -0.001641      0.001738
      6.11176      0.66929      0.87224         0.000414     -0.003986     -0.000517
     -0.81708     10.35240      7.30027        -0.000431     -0.000487     -0.000014
      5.49929      0.37474      7.37389         0.000420      0.001409      0.001460
     -0.60009     10.63103      4.11866        -0.000160      0.000478     -0.001772
     -2.09181      8.53331     13.53175         0.000752     -0.000377     -0.000970
      1.25772     10.63127     11.01150         0.000343     -0.001143      0.004118
      1.31469      7.37324      0.77948         0.000838     -0.000818      0.000629
 -----------------------------------------------------------------------------------
    total drift:                                0.001544      0.003005      0.001057
```

Strain 5 reversed is ε₂ = −2%.

```
point 1
DAV:  11    -0.190390757098E+04   -0.12450E-05   -0.12950E-06 13410   0.938E-03
   1 F= -.19039076E+04 E0= -.19039076E+04  d E =0.000000E+00
  in kB       1.01556    19.41603     3.31592     0.74472    -0.09333     0.07478
  largest force 238.7 meV/Å
point 2
DAV:  11    -0.190394277055E+04    0.15346E-05   -0.20292E-06 15000   0.121E-02
   1 F= -.19039428E+04 E0= -.19039428E+04  d E =0.000000E+00
  in kB       1.21155    12.62276     2.18562     0.26460    -0.18327    -0.10962
  largest force 161.6 meV/Å
point 3
DAV:  11    -0.190393486658E+04    0.18145E-05   -0.13844E-06 13800   0.104E-02
   1 F= -.19039349E+04 E0= -.19039349E+04  d E =0.000000E+00
  in kB      -0.56205    11.88961     2.10350     0.08327    -0.54445    -0.18226
  largest force 189.7 meV/Å
point 4
DAV:  12    -0.190395518690E+04   -0.89779E-06   -0.11335E-06 12720   0.690E-03
   1 F= -.19039552E+04 E0= -.19039552E+04  d E =0.000000E+00
  in kB       0.52125    13.30467     2.07101     0.34664    -0.25976    -0.10577
  largest force 37.8 meV/Å
point 5
DAV:  14    -0.190395717254E+04   -0.39450E-07   -0.14275E-07 12480   0.297E-03
   1 F= -.19039572E+04 E0= -.19039572E+04  d E =0.000000E+00
  in kB       0.38751    13.18475     2.32228     0.23128    -0.35409    -0.07767
  largest force 22.0 meV/Å
point 6
DAV:  14    -0.190395763178E+04   -0.37267E-07   -0.74467E-08 12480   0.189E-03
   1 F= -.19039576E+04 E0= -.19039576E+04  d E =0.000000E+00
  in kB       0.36852    13.15244     2.31766     0.19725    -0.37952    -0.11305
  largest force 10.2 meV/Å
point 7
DAV:  14    -0.190395780557E+04   -0.28565E-07   -0.81975E-08 12480   0.188E-03
   1 F= -.19039578E+04 E0= -.19039578E+04  d E =0.000000E+00
  in kB       0.35619    13.13323     2.29219     0.19791    -0.35278    -0.09858
  largest force 7.8 meV/Å
point 8
DAV:  14    -0.190395793204E+04   -0.20635E-07   -0.58141E-08 12480   0.156E-03
   1 F= -.19039579E+04 E0= -.19039579E+04  d E =0.000000E+00
  in kB       0.35285    13.09681     2.29359     0.17613    -0.35140    -0.08476
  largest force 5.5 meV/Å
point 9
DAV:  14    -0.190395804537E+04   -0.43656E-09   -0.45058E-08 12480   0.129E-03
   1 F= -.19039580E+04 E0= -.19039580E+04  d E =0.000000E+00
  in kB       0.36693    13.02213     2.28665     0.13425    -0.34629    -0.07417
  largest force 4.2 meV/Å
point 10
DAV:  14    -0.190395804542E+04   -0.19936E-08   -0.35304E-09 12435   0.494E-04
   1 F= -.19039580E+04 E0= -.19039580E+04  d E =0.000000E+00
  in kB       0.36590    13.02159     2.28590     0.13484    -0.34631    -0.07416
  largest force 4.7 meV/Å
```

The last point's cell, positions and forces are:

```
  volume of cell :     1340.02
      direct lattice vectors                 reciprocal lattice vectors
     6.513435900  0.035336300  0.093693800     0.153248285  0.037734824  0.005269394
    -3.138589600 12.748394900 -0.014225200    -0.000582440  0.078310079  0.010955903
     0.001035000 -2.253964200 16.110832100    -0.000891742 -0.000150305  0.062049069

 POSITION                                       TOTAL-FORCE (eV/Angst)
 -----------------------------------------------------------------------------------
     -0.45835     10.68975      1.39174         0.000691      0.000075     -0.000636
      3.09117      3.40391      0.15754        -0.000464     -0.000963      0.001668
      1.41889      4.34315      1.16914         0.000381     -0.000432     -0.000469
      1.21142      9.84025      0.29685         0.000294     -0.000709      0.000837
      2.83357     10.70608      1.45032        -0.000867      0.000520      0.000534
     -0.20404      3.38984      0.08326         0.000320     -0.001119      0.001455
      4.68481      4.54492      1.09148        -0.000168      0.001153     -0.000249
     -2.04903      9.60289      0.39867         0.000333     -0.000095     -0.002836
      1.29157     -1.25909     13.77070        -0.000352     -0.000231      0.000881
      4.41149      4.57552     15.01594         0.000243     -0.000048      0.000111
      0.15526      0.12306     10.37839        -0.000912      0.000637     -0.001183
      4.28273      7.39249      2.69667        -0.000304      0.000282     -0.000585
      0.83829      6.98853     10.39392        -0.001011     -0.000532     -0.000432
      0.90352      6.89990      4.39025        -0.000123      0.000074     -0.000204
      1.07070      5.38787     13.44079         0.000531     -0.000552      0.000404
      4.00544      0.64086      4.17775         0.000016      0.000264      0.000591
     -1.06997      3.53979      6.97858         0.000633     -0.000262      0.000568
      2.49383      6.69810      7.44973         0.000364     -0.000161      0.000702
      1.80740      3.55516      3.93207         0.001255     -0.000891     -0.000506
      3.16275      1.71937     13.49347         0.000316      0.001452      0.000235
      3.24091      2.79557     10.44747        -0.001471     -0.001262     -0.000195
      2.83024      0.65798      0.82726         0.000032      0.001872      0.000749
      2.45984      9.88792      7.40143         0.000343      0.000564      0.000257
      2.26864      0.35400      7.58821        -0.000993      0.000651      0.001034
      2.62447     10.12886      4.25213        -0.000312     -0.000117     -0.000418
      1.20804      8.91157     13.80211         0.000962      0.000027     -0.000476
     -2.04655      9.51591     10.74139         0.001733     -0.003253     -0.002239
      4.04422      5.45775     11.67598         0.000742      0.000277      0.000146
      2.18332      3.49902      7.02221        -0.001034     -0.000259      0.000501
     -0.84102      6.68507      7.41193        -0.000524     -0.000210     -0.000223
      5.07007      3.94616      3.91617        -0.000314     -0.001431      0.000547
     -0.09015      2.05516     13.51313         0.000129      0.002554     -0.001459
      0.27218      3.51394     10.60193         0.001378     -0.000450      0.001391
      6.09406      0.66045      0.92613        -0.000084      0.000621     -0.000089
     -0.80195      9.89659      7.36760        -0.000009     -0.000493     -0.002744
      5.53502      0.37453      7.33596        -0.000439      0.000782     -0.000776
     -0.63682     10.17808      4.22089         0.000467     -0.000054      0.001086
     -2.06025      8.19761     13.61658         0.001223     -0.001728      0.002810
      1.16815     10.32440     11.03582        -0.003020      0.003555     -0.000526
      1.29103      7.07902      0.78198         0.000015     -0.000106     -0.000258
 -----------------------------------------------------------------------------------
    total drift:                               -0.000151      0.005335     -0.000142
```

Strain 6 is ε₃ = 2%.

```
point 1
DAV:  11    -0.190395445793E+04    0.37400E-06   -0.29036E-06 15660   0.100E-02
   1 F= -.19039545E+04 E0= -.19039545E+04  d E =0.000000E+00
  in kB      -5.92252    -4.09273   -16.05283     0.05230     0.99779    -0.33367
  largest force 187.3 meV/Å
point 2
DAV:  13    -0.190396856824E+04   -0.78695E-06   -0.19480E-06 13845   0.858E-03
   1 F= -.19039686E+04 E0= -.19039686E+04  d E =0.000000E+00
  in kB      -5.22913    -2.27628    -8.03916     0.02117    -0.40286    -0.08822
  largest force 287.8 meV/Å
point 3
DAV:  11    -0.190392783392E+04    0.42719E-06   -0.12966E-05 27900   0.218E-02
   1 F= -.19039278E+04 E0= -.19039278E+04  d E =0.000000E+00
  in kB      -2.67807    -2.08339    -6.26081     0.29100     0.40210    -0.01645
  largest force 253.9 meV/Å
point 4
DAV:  11    -0.190399564910E+04   -0.94737E-06   -0.23479E-06 13815   0.115E-02
   1 F= -.19039956E+04 E0= -.19039956E+04  d E =0.000000E+00
  in kB      -5.22455    -2.63068   -10.18290     0.02573     0.38179    -0.10428
  largest force 57.8 meV/Å
point 5
DAV:  14    -0.190399687586E+04    0.29514E-06   -0.30550E-07 12480   0.404E-03
   1 F= -.19039969E+04 E0= -.19039969E+04  d E =0.000000E+00
  in kB      -4.63910    -2.80388   -10.42037     0.09438     0.51005    -0.04911
  largest force 75.6 meV/Å
point 6
DAV:  14    -0.190399344194E+04    0.15792E-06   -0.33032E-07 12480   0.410E-03
   1 F= -.19039934E+04 E0= -.19039934E+04  d E =0.000000E+00
  in kB      -4.66081    -2.37885   -10.01201     0.11369     0.21088    -0.13307
  largest force 94.0 meV/Å
point 7
DAV:  14    -0.190400166328E+04    0.57087E-07   -0.24864E-07 12480   0.375E-03
   1 F= -.19040017E+04 E0= -.19040017E+04  d E =0.000000E+00
  in kB      -4.70799    -2.72582   -10.43457     0.08781     0.55456    -0.06464
  largest force 32.4 meV/Å
point 8
DAV:  14    -0.190400338770E+04    0.17666E-07   -0.14075E-07 12480   0.229E-03
   1 F= -.19040034E+04 E0= -.19040034E+04  d E =0.000000E+00
  in kB      -4.75536    -2.63191   -10.30836     0.09269     0.43800    -0.08927
  largest force 21.7 meV/Å
point 9
DAV:  14    -0.190400343855E+04   -0.39290E-09   -0.10500E-07 12480   0.198E-03
   1 F= -.19040034E+04 E0= -.19040034E+04  d E =0.000000E+00
  in kB      -4.69835    -2.58989   -10.21910     0.08234     0.40368    -0.10078
  largest force 26.6 meV/Å
point 10
DAV:  14    -0.190400361507E+04    0.51892E-07   -0.11303E-07 12480   0.191E-03
   1 F= -.19040036E+04 E0= -.19040036E+04  d E =0.000000E+00
  in kB      -4.63616    -2.68009   -10.24225     0.08740     0.40468    -0.09935
  largest force 20.8 meV/Å
point 11
DAV:  14    -0.190400383950E+04   -0.23632E-07   -0.62325E-08 12480   0.168E-03
   1 F= -.19040038E+04 E0= -.19040038E+04  d E =0.000000E+00
  in kB      -4.64857    -2.64396   -10.23990     0.07781     0.39936    -0.10463
  largest force 17.8 meV/Å
point 12
DAV:  14    -0.190400383968E+04    0.68976E-08   -0.37817E-07 12735   0.467E-03
   1 F= -.19040038E+04 E0= -.19040038E+04  d E =0.000000E+00
  in kB      -4.64866    -2.64571   -10.23981     0.07749     0.39863    -0.10491
  largest force 17.6 meV/Å
point 13
DAV:  14    -0.190400359874E+04   -0.46130E-08   -0.72320E-08 12480   0.169E-03
   1 F= -.19040036E+04 E0= -.19040036E+04  d E =0.000000E+00
  in kB      -4.67041    -2.63227   -10.20476     0.07253     0.40674    -0.11956
  largest force 22.6 meV/Å
point 14
DAV:  14    -0.190400403855E+04   -0.37544E-08   -0.76787E-08 12480   0.153E-03
   1 F= -.19040040E+04 E0= -.19040040E+04  d E =0.000000E+00
  in kB      -4.60904    -2.66316   -10.25451     0.08446     0.41210    -0.10131
  largest force 5.0 meV/Å
point 15
DAV:  14    -0.190400403134E+04   -0.37136E-07   -0.58879E-08 12480   0.121E-03
   1 F= -.19040040E+04 E0= -.19040040E+04  d E =0.000000E+00
  in kB      -4.65498    -2.62337   -10.23406     0.06938     0.39082    -0.11782
  largest force 8.4 meV/Å
point 16
DAV:  14    -0.190400411447E+04   -0.18525E-07   -0.53366E-08 12480   0.165E-03
   1 F= -.19040041E+04 E0= -.19040041E+04  d E =0.000000E+00
  in kB      -4.58667    -2.66010   -10.25675     0.07162     0.39988    -0.12516
  largest force 3.9 meV/Å
point 17
DAV:  14    -0.190400411454E+04   -0.24738E-08   -0.10444E-08 12435   0.771E-04
   1 F= -.19040041E+04 E0= -.19040041E+04  d E =0.000000E+00
  in kB      -4.58596    -2.65948   -10.25695     0.07117     0.40036    -0.12509
  largest force 3.9 meV/Å
```

The last point's cell, positions and forces are:

```
  volume of cell :     1394.71
      direct lattice vectors                 reciprocal lattice vectors
     6.513435900  0.036057500  0.095567700     0.153248285  0.036980127  0.005166073
    -3.138589600 13.008566200 -0.014509700    -0.000582441  0.076743877  0.010741082
     0.001035000 -2.299963500 16.433048700    -0.000891742 -0.000147299  0.060832421

 POSITION                                       TOTAL-FORCE (eV/Angst)
 -----------------------------------------------------------------------------------
     -0.45728     10.92724      1.37889        -0.000115     -0.001779      0.001308
      3.10987      3.46581      0.24890         0.000435     -0.002176     -0.000353
      1.44894      4.46199      1.23660         0.000116     -0.000223      0.000038
      1.20766     10.03535      0.29909        -0.000360     -0.000386     -0.000436
      2.83073     10.95381      1.42179         0.000242     -0.001013      0.000408
     -0.16415      3.46096      0.16787        -0.000824     -0.000841      0.000529
      4.71387      4.61238      1.17314        -0.000452     -0.000974      0.000166
     -2.04928      9.84774      0.37773         0.000487     -0.001577      0.001409
      1.35149     -1.32147     14.07596        -0.000398     -0.000380     -0.000069
      4.40578      4.65197     15.37509        -0.000370      0.000110     -0.000196
      0.19172      0.08058     10.52928        -0.000284      0.000264      0.000351
      4.33502      7.60611      2.64845         0.000483      0.000240     -0.000227
      0.77775      7.03755     10.55415         0.000129      0.000505      0.000171
      0.90982      7.08230      4.47513         0.000169     -0.000082      0.000321
      0.99107      5.48580     13.72129        -0.000055      0.000305      0.000109
      4.00416      0.68768      4.26982         0.000101     -0.000434     -0.000087
     -1.10832      3.67599      7.12354        -0.000099     -0.000581     -0.001322
      2.43663      6.91592      7.57994        -0.000135     -0.000119     -0.000402
      1.78247      3.69210      4.01968        -0.000086     -0.000097     -0.000088
      3.19018      1.74784     13.89540        -0.000005      0.000395     -0.000802
      3.25301      2.83193     10.80827        -0.001117     -0.000351      0.000465
      2.85233      0.67428      0.85829         0.000176      0.003742     -0.000903
      2.42039     10.12352      7.42522         0.000236      0.000477     -0.001584
      2.22747      0.40955      7.65901         0.000391     -0.000891     -0.000295
      2.62541     10.37395      4.21991         0.000503      0.000366      0.001484
      1.21752      9.04054     14.04525         0.000244     -0.000377      0.000530
     -2.00067      9.63283     10.94564         0.000572     -0.001095      0.001669
      4.00975      5.51701     12.04115         0.000008      0.000587     -0.000293
      2.14428      3.56114      7.16132         0.000101      0.000375     -0.000108
     -0.89663      6.82430      7.50870        -0.000198      0.000788     -0.000660
      5.04084      4.05738      3.98251        -0.000880     -0.000200      0.000818
     -0.05844      2.06804     13.88945        -0.000204     -0.000165      0.000918
      0.28043      3.47843     10.93772         0.000707     -0.000047     -0.000012
      6.11291      0.68539      0.91651        -0.000022     -0.001149      0.000003
     -0.84022     10.13949      7.42524        -0.000533      0.000078      0.001151
      5.49259      0.38964      7.49249         0.000242      0.000737      0.001223
     -0.63235     10.41963      4.22031        -0.000788      0.000379     -0.002855
     -2.05659      8.35663     13.82016         0.000009      0.001267     -0.001074
      1.29230     10.38180     11.24675         0.001330      0.000708     -0.000754
      1.30244      7.25539      0.80082         0.000242      0.003614     -0.000552
 -----------------------------------------------------------------------------------
    total drift:                               -0.003462     -0.002660      0.000288
```

Strain 6 reversed is ε₃ = −2%.

```
point 1
DAV:   9    -0.190391634802E+04    0.12752E-06   -0.18042E-05 28230   0.277E-02
   1 F= -.19039163E+04 E0= -.19039163E+04  d E =0.000000E+00
  in kB       1.84600     3.30890    18.08000     0.41753    -2.20521     0.37783
  largest force 201.6 meV/Å
point 2
DAV:  12    -0.190396221505E+04   -0.10703E-05   -0.14706E-06 13140   0.901E-03
   1 F= -.19039622E+04 E0= -.19039622E+04  d E =0.000000E+00
  in kB       0.86619     2.04835    11.85110     0.26615    -1.18526     0.10904
  largest force 68.7 meV/Å
point 3
DAV:  10    -0.190395839489E+04   -0.22915E-06   -0.12636E-06 13890   0.891E-03
   1 F= -.19039584E+04 E0= -.19039584E+04  d E =0.000000E+00
  in kB       0.21977     2.48527    11.94599     0.20804    -1.39053     0.05843
  largest force 111.6 meV/Å
point 4
DAV:  10    -0.190396570157E+04   -0.13104E-06   -0.10778E-06 13305   0.785E-03
   1 F= -.19039657E+04 E0= -.19039657E+04  d E =0.000000E+00
  in kB       0.78482     2.23400    12.40549     0.29680    -1.39762     0.16303
  largest force 25.6 meV/Å
point 5
DAV:  14    -0.190396605038E+04    0.45839E-08   -0.13716E-07 12480   0.249E-03
   1 F= -.19039661E+04 E0= -.19039661E+04  d E =0.000000E+00
  in kB       0.50608     2.32258    12.20850     0.23019    -1.32044     0.13073
  largest force 34.8 meV/Å
point 6
DAV:  14    -0.190396655166E+04   -0.33091E-07   -0.69729E-08 12480   0.140E-03
   1 F= -.19039666E+04 E0= -.19039666E+04  d E =0.000000E+00
  in kB       0.62224     2.24580    12.06247     0.23825    -1.27147     0.11686
  largest force 15.3 meV/Å
point 7
DAV:  14    -0.190396666796E+04   -0.22803E-07   -0.64592E-08 12480   0.139E-03
   1 F= -.19039667E+04 E0= -.19039667E+04  d E =0.000000E+00
  in kB       0.63459     2.24418    12.10569     0.24933    -1.27314     0.12748
  largest force 13.7 meV/Å
point 8
DAV:  14    -0.190396677063E+04   -0.35943E-08   -0.29457E-08 12480   0.119E-03
   1 F= -.19039668E+04 E0= -.19039668E+04  d E =0.000000E+00
  in kB       0.61810     2.24975    12.10587     0.24725    -1.26546     0.12886
  largest force 4.5 meV/Å
point 9
DAV:  14    -0.190396678972E+04   -0.85420E-08   -0.49025E-08 12435   0.151E-03
   1 F= -.19039668E+04 E0= -.19039668E+04  d E =0.000000E+00
  in kB       0.61666     2.25942    12.09493     0.24457    -1.25956     0.12085
  largest force 3.2 meV/Å
point 10
DAV:  14    -0.190396678976E+04   -0.19354E-08   -0.35244E-09 12210   0.474E-04
   1 F= -.19039668E+04 E0= -.19039668E+04  d E =0.000000E+00
  in kB       0.61507     2.25865    12.09383     0.24451    -1.25931     0.12088
  largest force 2.4 meV/Å
```

The last point's cell, positions and forces are:

```
  volume of cell :     1340.02
      direct lattice vectors                 reciprocal lattice vectors
     6.513435900  0.036057500  0.091819900     0.153248285  0.036980127  0.005376933
    -3.138589600 13.008566200 -0.013940700    -0.000582441  0.076743877  0.011179493
     0.001035000 -2.299963500 15.788615500    -0.000891741 -0.000147299  0.063315377

 POSITION                                       TOTAL-FORCE (eV/Angst)
 -----------------------------------------------------------------------------------
     -0.44559     10.90726      1.30445        -0.000403     -0.000292      0.000275
      3.07698      3.43276      0.18515         0.000049     -0.000222     -0.000841
      1.41156      4.43821      1.14797         0.000100     -0.000706      0.001366
      1.22049      9.98996      0.25674         0.000103     -0.001204      0.000737
      2.83835     10.92782      1.36268        -0.000062      0.000053      0.000694
     -0.20428      3.42510      0.10319         0.000126      0.001049     -0.000740
      4.67692      4.58080      1.09696        -0.000403     -0.000883      0.000775
     -2.04302      9.79794      0.34568        -0.000516      0.000301     -0.000957
      1.33981     -1.26973     13.42760        -0.000057     -0.000100      0.000067
      4.42384      4.63178     14.76752        -0.000036     -0.000066     -0.000206
      0.24556      0.17740     10.20054         0.000427      0.000310     -0.000086
      4.33617      7.54260      2.67418        -0.000098      0.000222      0.000003
      0.72382      7.20927     10.22720         0.000447     -0.000010     -0.000337
      0.95513      7.02946      4.29981        -0.000134     -0.000038     -0.000021
      1.01942      5.51945     13.16656        -0.000238     -0.000070     -0.000065
      4.01589      0.65030      4.10479         0.000406     -0.000119      0.000257
     -1.07047      3.62545      6.93734        -0.000034      0.000042     -0.000239
      2.47138      6.86337      7.34714         0.000263     -0.000119     -0.000021
      1.77219      3.64599      3.86657        -0.000033     -0.000209     -0.000119
      3.18578      1.75999     13.23124         0.000209      0.000318     -0.000345
      3.29270      2.93666     10.26390        -0.000658     -0.000209      0.000057
      2.82918      0.65100      0.78477        -0.000504      0.002361      0.000015
      2.46962     10.05693      7.25209         0.000146      0.000159     -0.000500
      2.27140      0.35354      7.36237         0.000920      0.000081     -0.000984
      2.65359     10.32428      4.12751        -0.000439     -0.000052     -0.000167
      1.17001      9.05761     13.50175        -0.000264      0.000417     -0.000342
     -2.18519      9.76936     10.46524        -0.000682     -0.000238      0.000012
      4.04102      5.61504     11.51762        -0.000215     -0.000548     -0.000140
      2.17916      3.52062      6.93571         0.000338     -0.000307      0.000303
     -0.87693      6.78406      7.22801         0.000167     -0.000169      0.000599
      5.03535      4.00452      3.87596        -0.000470     -0.000370      0.000578
     -0.06643      2.11334     13.26106        -0.000370      0.000187      0.000176
      0.31694      3.61324     10.39096         0.000994      0.001433      0.000019
      6.09446      0.64586      0.87494        -0.000331     -0.000966     -0.000177
     -0.77731     10.09388      7.22819         0.000317     -0.000424     -0.000085
      5.53633      0.34334      7.22011        -0.000033      0.000036      0.000280
     -0.60197     10.37619      4.09370         0.000049     -0.000100      0.000262
     -2.11604      8.39041     13.30048        -0.000625      0.000102      0.000834
      1.16884     10.59435     10.81012         0.001118     -0.000448     -0.000175
      1.31027      7.19913      0.76290         0.000425      0.000797     -0.000760
 -----------------------------------------------------------------------------------
    total drift:                               -0.003807      0.003730      0.001473
```

### From the stresses to their changes

With a finite basis, VASP's normal stresses carry an offset, which its energies don't, and which falls as one over the volume. It can be read from any strain that changes the volume, provided that both its cells settled and stayed in the same state. Between the two signs, Simpson's rule gives the work per volume as (σ₊ + 4σ₀ + σ₋)·ε/3, and the excess of that over the rise in energy per volume, divided by the change in relative volume, is the offset.

| strain | work (MPa) | rise in energy (MPa) | change in relative volume | offset (GPa) |
| --- | --- | --- | --- | --- |
| 4 | 5.54 | 0.55 | 0.040 | 0.125 |
| 5 | 1.13 | -3.65 | 0.040 | 0.119 |
| 6 | 0.46 | -4.37 | 0.040 | 0.121 |

Their median, 0.121 GPa, times the unstrained volume over the cell's own, is taken off every normal stress from here on. The values span 0.005 GPa. That leaves the unstrained cell with a stress of 0.098 -0.055 -0.058 0.029 0.004 -0.025 GPa.

Strain 1. Less the offset, the relaxed stress is 0.093 -0.057 -0.192 0.143 0.009 -0.025 GPa, and the opposite strain's 0.133 -0.076 0.062 -0.084 -0.004 -0.011. Half their difference is -0.020 0.009 -0.127 0.113 0.006 -0.007 GPa. From the first points, with the atoms clamped, it is 0.068 0.044 -0.236 0.443 0.010 0.008 GPa. The atoms relaxed away from where the strain put them. Taking half the difference between the two signs, the root mean square and the largest shift of each element are, in mÅ: P 24.2 and 33.8; Tl 62.2 and 97.6; Po 76.7 and 123.1.

Strain 2. Less the offset, the relaxed stress is 0.149 -0.059 -0.049 0.038 0.116 -0.030 GPa, and the opposite strain's 0.019 -0.050 -0.091 0.027 -0.085 -0.011. Half their difference is 0.065 -0.005 0.021 0.006 0.101 -0.009 GPa. From the first points, with the atoms clamped, it is -0.008 0.015 0.053 0.010 0.358 0.176 GPa. The atoms relaxed away from where the strain put them. Taking half the difference between the two signs, the root mean square and the largest shift of each element are, in mÅ: P 39.2 and 58.9; Tl 86.6 and 172.2; Po 59.9 and 152.6.

Strain 3. Less the offset, the relaxed stress is 0.082 -0.045 -0.044 0.026 0.001 0.097 GPa, and the opposite strain's 0.078 -0.059 -0.065 0.032 0.024 -0.115. Half their difference is 0.002 0.007 0.011 -0.003 -0.012 0.106 GPa. From the first points, with the atoms clamped, it is -0.025 0.065 0.027 0.009 0.177 0.355 GPa. The atoms relaxed away from where the strain put them. Taking half the difference between the two signs, the root mean square and the largest shift of each element are, in mÅ: P 22.7 and 35.0; Tl 55.0 and 98.9; Po 27.2 and 52.9.

Strain 4. Less the offset, the relaxed stress is 1.709 0.172 0.148 0.024 0.061 -0.024 GPa, and the opposite strain's -1.996 -0.285 -0.320 0.040 -0.043 -0.019. Half their difference is 1.853 0.228 0.234 -0.008 0.052 -0.003 GPa. From the first points, with the atoms clamped, it is 2.299 0.329 0.390 0.039 -0.004 -0.017 GPa. The atoms relaxed away from where the strain put them. Taking half the difference between the two signs, the root mean square and the largest shift of each element are, in mÅ: P 39.8 and 51.8; Tl 84.3 and 206.6; Po 106.8 and 300.2.

Strain 5. Less the offset, the relaxed stress is 0.321 1.088 0.163 0.043 0.005 -0.008 GPa, and the opposite strain's -0.160 -1.425 -0.352 0.035 0.007 -0.013. Half their difference is 0.241 1.257 0.258 0.004 -0.001 0.003 GPa. From the first points, with the atoms clamped, it is 0.323 1.794 0.371 0.026 0.010 0.045 GPa. The atoms relaxed away from where the strain put them. Taking half the difference between the two signs, the root mean square and the largest shift of each element are, in mÅ: P 45.2 and 54.5; Tl 50.7 and 68.1; Po 55.1 and 82.0.

Strain 6. Less the offset, the relaxed stress is 0.340 0.148 0.907 -0.040 0.013 -0.007 GPa, and the opposite strain's -0.185 -0.349 -1.333 0.126 -0.012 -0.024. Half their difference is 0.262 0.248 1.120 -0.083 0.012 0.009 GPa. From the first points, with the atoms clamped, it is 0.391 0.372 1.709 -0.160 0.036 0.018 GPa. The atoms relaxed away from where the strain put them. Taking half the difference between the two signs, the root mean square and the largest shift of each element are, in mÅ: P 28.7 and 40.0; Tl 56.9 and 100.4; Po 58.5 and 122.9.

### Checks

The energies give a second estimate of each strain's stiffness, ε·Cε/|ε|², which owes nothing to the stresses. It can be much noisier, since the number of plane waves changes in steps with the cell, and so is only a check against gross errors. The sag is the work done on a cell, by the trapezoid rule, less its rise in energy, as a mean over the two signs. It is near zero if the response is linear, and large if the atoms or electrons fell into another state.

| strain | stiffness from the stresses (GPa) | from the energies (GPa) | mean sag (meV/atom) | largest shift of an atom (mÅ) | largest stress that the fit misses (GPa) |
| --- | --- | --- | --- | --- | --- |
| 1 | 3.8 | 3.8 | 0.000 | 143.3 | 0.002 |
| 2 | 3.4 | 3.1 | 0.026 | 233.2 | 0.004 |
| 3 | 3.5 | 3.5 | 0.001 | 139.7 | 0.002 |
| 4 | 92.6 | 91.0 | 0.071 | 379.4 | 0.014 |
| 5 | 62.8 | 63.3 | -0.019 | 101.2 | 0.006 |
| 6 | 56.0 | 56.3 | -0.014 | 140.9 | 0.014 |

To test the strain's size, strain 3 was repeated at half of it.

For ε₆ = 1.5%, the points were:

```
point 1
DAV:  11    -0.190407315289E+04   -0.97312E-06   -0.11333E-06 13350   0.843E-03
   1 F= -.19040732E+04 E0= -.19040732E+04  d E =0.000000E+00
  in kB      -2.00196    -0.94352    -0.73799    -1.55727    -0.30755    -0.92283
  largest force 200.3 meV/Å
point 2
DAV:   9    -0.190408042275E+04    0.47509E-06   -0.22870E-06 14430   0.881E-03
   1 F= -.19040804E+04 E0= -.19040804E+04  d E =0.000000E+00
  in kB      -2.14873    -0.69504    -0.68183    -0.23423    -0.20502     0.09457
  largest force 33.8 meV/Å
point 3
DAV:   9    -0.190407892814E+04    0.15274E-05   -0.29971E-06 17475   0.977E-03
   1 F= -.19040789E+04 E0= -.19040789E+04  d E =0.000000E+00
  in kB      -2.38193    -0.63774    -0.65873    -0.27013    -0.30651     0.07679
  largest force 63.3 meV/Å
point 4
DAV:   8    -0.190408097626E+04    0.18579E-05   -0.32221E-06 20565   0.107E-02
   1 F= -.19040810E+04 E0= -.19040810E+04  d E =0.000000E+00
  in kB      -2.10496    -0.82788    -0.74168    -0.40176    -0.28690    -0.04176
  largest force 8.9 meV/Å
point 5
DAV:  14    -0.190408093111E+04    0.51950E-08   -0.71188E-08 12480   0.164E-03
   1 F= -.19040809E+04 E0= -.19040809E+04  d E =0.000000E+00
  in kB      -2.14654    -0.73024    -0.65925    -0.41314    -0.32894    -0.08474
  largest force 16.2 meV/Å
point 6
DAV:  14    -0.190408115280E+04   -0.38257E-07   -0.75510E-08 12480   0.154E-03
   1 F= -.19040812E+04 E0= -.19040812E+04  d E =0.000000E+00
  in kB      -2.07023    -0.71030    -0.66353    -0.33925    -0.28914    -0.04828
  largest force 5.0 meV/Å
point 7
DAV:  14    -0.190408116834E+04   -0.47003E-08   -0.42820E-08 12480   0.130E-03
   1 F= -.19040812E+04 E0= -.19040812E+04  d E =0.000000E+00
  in kB      -2.03990    -0.73444    -0.68086    -0.34203    -0.28077    -0.03896
  largest force 6.6 meV/Å
point 8
DAV:  14    -0.190408121120E+04   -0.11903E-07   -0.41288E-08 12435   0.153E-03
   1 F= -.19040812E+04 E0= -.19040812E+04  d E =0.000000E+00
  in kB      -2.03802    -0.72393    -0.67063    -0.34858    -0.28726    -0.05582
  largest force 2.0 meV/Å
point 9
DAV:  14    -0.190408121123E+04   -0.10768E-08   -0.51941E-09 12120   0.491E-04
   1 F= -.19040812E+04 E0= -.19040812E+04  d E =0.000000E+00
  in kB      -2.03824    -0.72358    -0.67052    -0.34876    -0.28721    -0.05580
  largest force 1.7 meV/Å
```

For ε₆ = −1.5%, the points were:

```
point 1
DAV:  11    -0.190406709071E+04   -0.15953E-06   -0.11968E-06 13335   0.948E-03
   1 F= -.19040671E+04 E0= -.19040671E+04  d E =0.000000E+00
  in kB      -2.25161    -0.29357    -0.47736     1.99739    -0.22804     0.84499
  largest force 200.3 meV/Å
point 2
DAV:   9    -0.190407414888E+04    0.14328E-05   -0.51588E-06 18960   0.118E-02
   1 F= -.19040741E+04 E0= -.19040741E+04  d E =0.000000E+00
  in kB      -2.24913    -0.51023    -0.50856     0.65673    -0.33940    -0.22104
  largest force 37.3 meV/Å
point 3
DAV:  10    -0.190407037545E+04    0.17404E-06   -0.30283E-06 17220   0.936E-03
   1 F= -.19040704E+04 E0= -.19040704E+04  d E =0.000000E+00
  in kB      -1.70349    -0.73659    -0.66390     0.47359    -0.28809    -0.38746
  largest force 76.5 meV/Å
point 4
DAV:  10    -0.190407517176E+04   -0.11684E-06   -0.27580E-06 16305   0.861E-03
   1 F= -.19040752E+04 E0= -.19040752E+04  d E =0.000000E+00
  in kB      -2.22084    -0.53214    -0.55211     0.80424    -0.33925    -0.11092
  largest force 16.7 meV/Å
point 5
DAV:  14    -0.190407496392E+04   -0.17972E-07   -0.98505E-08 12480   0.206E-03
   1 F= -.19040750E+04 E0= -.19040750E+04  d E =0.000000E+00
  in kB      -2.02168    -0.64114    -0.61472     0.84558    -0.29145    -0.06272
  largest force 32.7 meV/Å
point 6
DAV:  14    -0.190407537208E+04   -0.27183E-07   -0.54408E-08 12480   0.160E-03
   1 F= -.19040754E+04 E0= -.19040754E+04  d E =0.000000E+00
  in kB      -2.14979    -0.56585    -0.55718     0.77914    -0.32502    -0.11869
  largest force 4.8 meV/Å
point 7
DAV:  14    -0.190407549077E+04   -0.13621E-07   -0.45839E-08 12480   0.135E-03
   1 F= -.19040755E+04 E0= -.19040755E+04  d E =0.000000E+00
  in kB      -2.12525    -0.59143    -0.56153     0.77338    -0.32750    -0.12891
  largest force 4.1 meV/Å
point 8
DAV:  14    -0.190407558785E+04   -0.40309E-08   -0.50842E-08 12480   0.132E-03
   1 F= -.19040756E+04 E0= -.19040756E+04  d E =0.000000E+00
  in kB      -2.12052    -0.60326    -0.56218     0.75621    -0.32492    -0.14299
  largest force 4.7 meV/Å
point 9
DAV:  14    -0.190407564225E+04   -0.65877E-07   -0.67525E-08 12480   0.188E-03
   1 F= -.19040756E+04 E0= -.19040756E+04  d E =0.000000E+00
  in kB      -2.06705    -0.61679    -0.54109     0.73737    -0.33491    -0.16918
  largest force 5.3 meV/Å
point 10
DAV:  14    -0.190407564232E+04   -0.23138E-08   -0.59520E-09 12345   0.571E-04
   1 F= -.19040756E+04 E0= -.19040756E+04  d E =0.000000E+00
  in kB      -2.06639    -0.61539    -0.53992     0.73724    -0.33477    -0.16966
  largest force 5.8 meV/Å
```

Less the offset, the relaxed stress is 0.083 -0.048 -0.054 0.029 0.006 0.035 GPa, and the opposite strain's 0.086 -0.059 -0.067 0.033 0.017 -0.074. Half their difference is -0.001 0.005 0.007 -0.002 -0.006 0.054 GPa. Doubled, that is -0.003 0.011 0.013 -0.005 -0.011 0.109 GPa, against the whole strain's 0.002 0.007 0.011 -0.003 -0.012 0.106. The difference has a part of 0.0004 GPa that is common to the three normal stresses, and at most 0.0050 GPa besides. The first is read as noise in the pressure, which any strain would have, and over a normal strain of 2% it is 0.02 GPa in a constant. The second holds noise as well as any curvature, and over the whole strain's smallest component, 3%, it is 0.17 GPa.

### The tensor

A least-squares fit of a tensor with the crystal's symmetry to all these stresses has 15 to spare. It leaves at most 0.71 GPa unexplained in a constant, and a standard deviation of 0.32 GPa. With the atoms relaxed it is, in GPa:

```
    92.6     11.7     12.4     -0.6      2.3      0.0
    11.7     62.8     12.6      0.3     -0.1      0.2
    12.4     12.6     56.0     -4.2      0.7      0.4
    -0.6      0.3     -4.2      3.8      0.2     -0.2
     2.3     -0.1      0.7      0.2      3.4     -0.3
     0.0      0.2      0.4     -0.2     -0.3      3.5
```

With the atoms clamped it is:

```
   115.0     16.3     19.5      2.2     -0.2     -0.8
    16.3     89.7     18.6      1.4      0.5      2.2
    19.5     18.6     85.5     -7.9      1.8      0.9
     2.2      1.4     -7.9     14.8      0.3      0.3
    -0.2      0.5      1.8      0.3     11.9      5.9
    -0.8      2.2      0.9      0.3      5.9     11.8
```

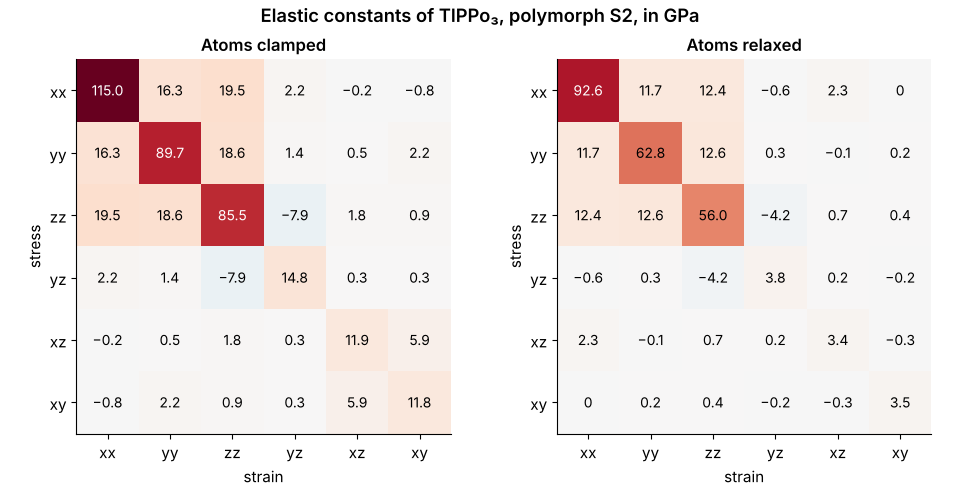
The elastic constants of polymorph S2 in GPa, with the atoms carried along by the strain (left) and after they relax (right). The atoms' own relaxation lowers the six diagonal constants by 19 to 74%.

The error bar of a constant is taken as the root of the summed squares of the fit's scatter and the change with the size of the strain, which is √(0.32² + 0.17²) = 0.36 GPa. A constant with an index of 1, 2 or 3 also has the noise in the pressure, which makes √(0.36² + 0.02²) = 0.36 GPa. It covers those alone, as far as the runs here test them. It leaves out the k-mesh, which wasn't tested, the cutoff, the Fourier grids, the limit on forces, the stress left in the unstrained cell, the functional's error and the effect of temperature.

A crystal is mechanically stable if every strain costs energy, which needs all six eigenvalues to be positive in Kelvin's form, where each shear's row and column is multiplied by √2. They are 6.0, 6.6, 7.8, 46.8, 63.2 and 102.5 GPa. It is mechanically stable, since the tensor's least eigenvalue is 6.0 GPa, for a strain in the proportions ε₃ = −0.05, ε₄ = −0.45, ε₅ = 1, ε₆ = 0.52. This tests uniform strains only. The atoms relax within each strained cell's own size and symmetry, so an unstable vibration need not show.

A strain moves atoms by up to 0.38 Å, and one pair of cells lies 0.07 meV per atom below what a linear response would give, so the softer constants may depend on the strain's size.

In 1 of the 15 cells, the unstrained one among them, the relaxation stopped above the limit on forces, at up to 10 meV/Å.

### A polycrystal's moduli

The compliance is the tensor's inverse. In 1/TPa it is:

```
   11.48    -1.74    -2.06    -0.02    -7.56    -0.41
   -1.74    17.07    -3.96    -6.10     2.92    -0.62
   -2.06    -3.96    21.05    23.63    -4.45    -1.34
   -0.02    -6.10    23.63   292.92   -21.18     9.56
   -7.56     2.92    -4.45   -21.18   308.73    29.51
   -0.41    -0.62    -1.34     9.56    29.51   286.30
```

Voigt's bound gives every grain the same strain. With A = C₁₁ + C₂₂ + C₃₃ = 211.5, B = C₁₂ + C₁₃ + C₂₃ = 36.8 and D = C₄₄ + C₅₅ + C₆₆ = 10.7 GPa, the bulk modulus is (A + 2B)/9 = 31.7 GPa and the shear modulus (A − B + 3D)/15 = 13.8 GPa. Reuss's bound gives every grain the same stress. The same sums of the compliance are A′ = 49.60, B′ = -7.76 and D′ = 887.95 per TPa, so the bulk modulus is 1/(A′ + 2B′) = 29.3 GPa and the shear modulus 15/(4A′ − 4B′ + 3D′) = 5.2 GPa.

Hill's means of the two bounds are K = 30.5 GPa and G = 9.5 GPa. Young's modulus is then 9KG/(3K + G) = 25.8 GPa, and Poisson's ratio (3K − 2G)/(6K + 2G) = 0.359. The universal index of anisotropy comes from the ratios of the bounds, as 5 × 13.779/5.184 + 31.670/29.344 − 6 = 8.37, where an isotropic solid has 0. The bounds are so far apart that the means are only a rough guide.

Pugh's ratio K/G is 3.22. The larger it is, the more easily the crystal shears for its resistance to compression.

### How it depends on direction

Written with four indices, C_ijkl is the entry of Voigt's matrix, and S_ijkl is that of the compliance above, halved for each of its two pairs of indices that is a shear. Along a unit vector n, Young's modulus is 1/(S_ijkl n_i n_j n_k n_l), and the linear compressibility, by which a pressure shortens that direction, is S_ijkk n_i n_j. The shear modulus and Poisson's ratio also depend on a second direction at right angles, so the table has their ranges. The squares of the three sound speeds are the eigenvalues of C_ijkl n_j n_l over the density. The directions are those of the conventional cell.

| direction | Young's modulus (GPa) | linear compressibility (1/TPa) | shear modulus (GPa) | Poisson's ratio | sound speeds (km/s) |
| --- | --- | --- | --- | --- | --- |
| [1 0 0] | 88.3 | 7.54 | 3.0 to 3.8 | 0.15 to 0.19 | 0.60, 0.67, 3.33 |
| [0 1 0] | 33.0 | 11.69 | 3.3 to 4.3 | 0.09 to 0.52 | 0.66, 0.99, 2.67 |
| [0 0 1] | 51.7 | 12.51 | 3.1 to 3.7 | 0.08 to 0.28 | 0.63, 0.71, 2.61 |
| [1 1 0] | 13.5 | 11.06 | 3.1 to 19.2 | 0.02 to 0.83 | 0.64, 1.91, 2.35 |
| [1 −1 0] | 31.9 | 10.65 | 3.5 to 4.5 | 0.08 to 0.58 | 0.67, 1.03, 2.67 |
| [1 0 1] | 20.7 | 8.91 | 3.4 to 5.9 | 0.06 to 0.76 | 0.68, 1.38, 2.47 |
| [1 0 −1] | 19.5 | 14.79 | 3.4 to 5.9 | 0.05 to 0.66 | 0.70, 1.28, 2.44 |
| [0 1 1] | 13.1 | 3.93 | 4.1 to 18.7 | 0.10 to 0.85 | 0.84, 1.65, 2.27 |
| [0 1 −1] | 10.9 | 23.02 | 3.3 to 15.4 | 0.08 to 0.67 | 0.75, 1.56, 2.09 |
| [1 1 1] | 10.9 | 3.24 | 6.4 to 11.3 | 0.31 to 0.65 | 1.43, 1.54, 2.17 |
| [1 1 −1] | 8.8 | 22.67 | 5.3 to 10.8 | 0.30 to 0.50 | 1.38, 1.51, 1.95 |
| [1 −1 1] | 11.5 | 20.06 | 3.3 to 14.5 | 0.09 to 0.68 | 0.85, 1.55, 2.11 |
| [1 −1 −1] | 14.1 | 5.34 | 3.8 to 17.7 | 0.05 to 0.87 | 0.78, 1.64, 2.27 |

Over all directions, given as Cartesian unit vectors, Young's modulus runs from 8.3 GPa along (-0.58, 0.51, 0.64) to 88.7 GPa along (1.00, 0.00, 0.03), and the linear compressibility runs from 3.18 per TPa along (0.48, -0.61, 0.63) to 23.33 per TPa along (-0.27, 0.59, 0.76). The shear modulus runs from 3.0 to 31.7 GPa, and Poisson's ratio from 0.01 to 0.92.

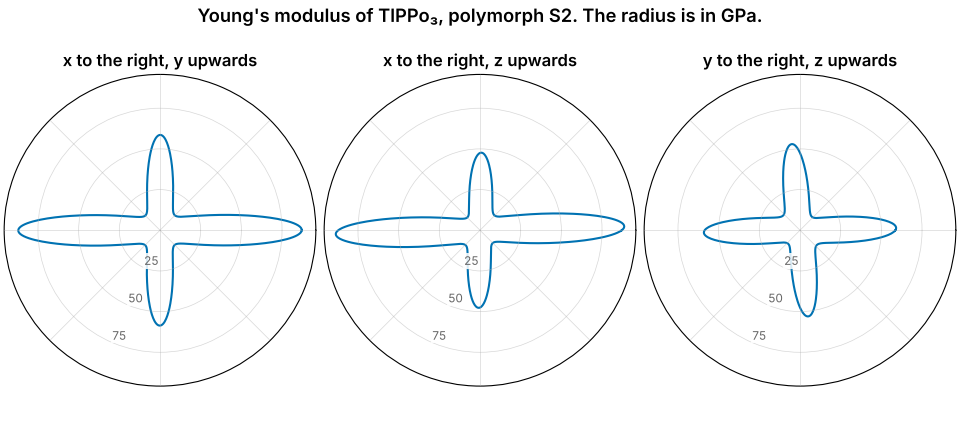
Young's modulus of polymorph S2 along each direction in the three Cartesian planes. An isotropic solid would give three equal circles. Over all directions, in these planes or not, it runs from 8.3 to 88.7 GPa.

### Sound and the Debye temperature

With the standard atomic masses, or that of one of its longest-lived isotopes for an element that has none, the cell's 6898.41 u in 1367.36 Å³ make a density ρ of 8.377 g/cm³. In a polycrystal the longitudinal speed is √((K + 4G/3)/ρ) = 2.270 km/s and the transverse √(G/ρ) = 1.064 km/s. With these as v_l and v_t, Debye's mean speed is v = [(2/v_t³ + 1/v_l³)/3]^(−1/3) = 1.198 km/s. Averaging the single crystal's own 1/v³ over directions gives 1.033 km/s instead. With 40 atoms in the cell, Debye's wave number is k_D = (6π² N/V)^(1/3) = 1.2010 per Å, and the Debye temperature is ħ k_D v/k_B = 110 K. It governs the lattice's heat capacity at low temperatures, and ignores the optical branches.

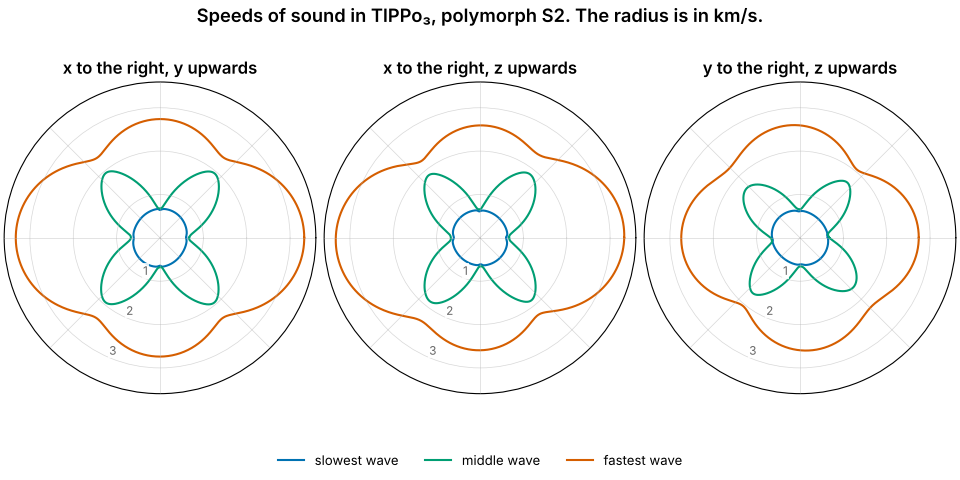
The phase speeds of the three sound waves of polymorph S2 along each direction in the three Cartesian planes. In these planes the slowest falls to 0.60 km/s, and the fastest reaches 3.33 km/s.

For error bars, the working above was repeated on 1,000 tensors. In each, every independent constant was shifted by a Gaussian draw with a standard deviation of 0.36 GPa. The noise in the pressure, 0.02 GPa, was drawn once for all the constants whose indices are both at most 3, and separately for each that has one such index. Half the range that holds the middle 68% of the results gives K = 30.5 ± 0.2 GPa, G = 9.5 ± 0.2 GPa, a Young's modulus of 25.8 ± 0.6 GPa, a Poisson's ratio of 0.359 ± 0.003, a longitudinal speed of 2.27 ± 0.01 km/s, a transverse speed of 1.06 ± 0.01 km/s and a Debye temperature of 110 ± 1 K. These leave out the uncertainty of Hill's mean itself, which the bounds put within ±1.2 GPa for K and ±4.3 GPa for G.

### Films

A film that is held to a substrate has an equal strain e in its plane and no stress on its faces. Its energy per volume is M e², where M is the plane's biaxial modulus, and its strain along the normal is proportional to e. The tensor gives these for the low-index planes:

| plane | biaxial modulus (GPa) | normal strain over e | energy at a misfit of 2% (meV/atom) |
| --- | --- | --- | --- |
| (1 0 0) | 48.4 | -0.74 | 4.1 |
| (0 1 0) | 81.3 | -0.47 | 6.9 |
| (0 0 1) | 83.6 | -0.47 | 7.1 |
| (1 1 0) | 49.9 | -0.77 | 4.3 |
| (1 0 1) | 30.1 | -1.28 | 2.6 |
| (1 0 −1) | 33.3 | -1.17 | 2.8 |
| (1 −1 0) | 34.1 | -1.13 | 2.9 |
| (0 1 1) | 52.5 | -1.01 | 4.5 |
| (0 1 −1) | 53.6 | -1.24 | 4.6 |
| (1 1 1) | 31.3 | -1.14 | 2.7 |
| (1 1 −1) | 29.5 | -1.44 | 2.5 |
| (1 −1 1) | 20.8 | -1.54 | 1.8 |
| (1 −1 −1) | 24.5 | -1.35 | 2.1 |

### How far to trust it

These are the constants of a perfect crystal at 0 K without vibrations. Warming usually softens a crystal, and pores soften a polycrystal much more. No error bar here covers the functional's own error.

Further known sources of error: the size of the finite steps or strains; a numerical error that none of the above covers.

## Vibrations at the zone centre, in DFT: polymorph S2 of TlPPo3

### The relaxed cell

Frequencies are curvatures of the energy at its minimum, and a low one moves a lot with a small error in the structure. So the cell and the atoms were relaxed again with the settings that give the forces: r²SCAN+rVV10 in our DFT code, with projector-augmented waves up to 500 eV and a mesh of 6×3×3 k-points through Γ. All the runs here are without spin polarisation or spin–orbit coupling, so what follows holds for the unpolarised crystal only. Our DFT code's steps follow, between which the energy can also shift slightly as the basis follows the cell. The aim was forces under 0.004 eV/Å and stresses under 0.01 GPa.

| Step | Energy above the lowest (meV/atom) | Largest force component (eV/Å) | Pressure (GPa) |
| --- | --- | --- | --- |
| 1 | 6.090 | 0.2549 | -0.059 |
| 2 | 2.334 | 0.1481 | -0.040 |
| 3 | 1.057 | 0.0650 | 0.047 |
| 4 | 0.743 | 0.0304 | -0.066 |
| 5 | 0.082 | 0.0236 | 0.081 |
| 6 | 0.444 | 0.0152 | -0.022 |
| 7 | 0.354 | 0.0165 | -0.002 |
| 8 | 0.342 | 0.0196 | 0.002 |
| 9 | 0.330 | 0.0084 | 0.001 |
| 10 | 0.337 | 0.0069 | -0.001 |
| 11 | 0.364 | 0.0149 | -0.005 |
| 12 | 0.524 | 0.0460 | -0.012 |
| 13 | 0.418 | 0.0387 | -0.010 |
| 14 | 0.414 | 0.0353 | -0.009 |
| 15 | 0.415 | 0.0556 | 0.024 |
| 16 | 0.445 | 0.0606 | 0.014 |
| 17 | 0.466 | 0.0451 | -0.019 |
| 18 | 0.172 | 0.0430 | 0.004 |
| 19 | 0.232 | 0.0196 | -0.019 |
| 20 | 0.104 | 0.0328 | 0.017 |
| 21 | 0.102 | 0.0080 | 0.003 |
| 22 | 0.150 | 0.0070 | -0.012 |
| 23 | 0.103 | 0.0030 | 0.002 |
| 24 | 0.374 | 0.0030 | -0.024 |
| 25 | 0.000 | 0.0185 | 0.033 |
| 26 | 0.093 | 0.0099 | 0.003 |
| 27 | 0.108 | 0.0051 | -0.006 |
| 28 | 0.071 | 0.0027 | -0.001 |
| 29 | 0.126 | 0.0026 | -0.004 |
| 30 | 0.075 | 0.0091 | 0.006 |
| 31 | 0.143 | 0.0037 | -0.012 |
| 32 | 0.094 | 0.0021 | 0.001 |
| 33 | 0.071 | 0.0021 | 0.003 |
| 34 | 0.110 | 0.0075 | 0.002 |
| 35 | 0.118 | 0.0036 | 0.001 |
| 36 | 0.025 | 0.0036 | 0.001 |
| 37 | 0.061 | 0.0024 | 0.001 |
| 38 | 0.012 | 0.0024 | 0.001 |
| 39 | 0.043 | 0.0012 | 0.001 |
| 40 | 0.022 | 0.0012 | 0.001 |
| 41 | 0.045 | 0.0010 | 0.000 |
| 42 | 0.012 | 0.0010 | 0.000 |
| 43 | 0.029 | 0.0009 | 0.000 |
| 44 | 0.011 | 0.0009 | 0.000 |

The volume went from 34.609 to 34.472 Å³ per atom. The total energy at rest is -12583.9671 eV per atom, which compares only with runs of the same build and settings. The space group is P1 and the point group 1. The primitive cell that it returned, averaged over that symmetry, has these vectors, as rows in Å. They fix the Cartesian axes x, y and z of every tensor below:

```
 6.5465   0.0333   0.0321
-3.1611  12.9664   0.2030
-0.1522  -2.0626  16.1888
```

| Atom | Fractional coordinates in the primitive cell |
| --- | --- |
| P1 | 0.34764 0.86134 0.08640 |
| P2 | 0.60513 0.27573 0.00557 |
| P3 | 0.39304 0.35786 0.07094 |
| P4 | 0.56022 0.78036 0.02034 |
| P5 | 0.84849 0.86006 0.08889 |
| P6 | 0.09932 0.27227 0.00824 |
| P7 | 0.89840 0.36880 0.06363 |
| P8 | 0.05398 0.76975 0.02803 |
| Tl1 | 0.37686 0.05480 0.83117 |
| Tl2 | 0.96218 0.53134 0.93907 |
| Tl3 | 0.13644 0.10233 0.63454 |
| Tl4 | 0.94810 0.61167 0.16858 |
| Tl5 | 0.40151 0.61932 0.63487 |
| Tl6 | 0.41818 0.58609 0.26743 |
| Tl7 | 0.43251 0.55635 0.83200 |
| Tl8 | 0.67140 0.09404 0.25537 |
| Po1 | -0.00414 0.34825 0.43235 |
| Po2 | 0.65196 0.59823 0.45563 |
| Po3 | 0.43292 0.32420 0.24291 |
| Po4 | 0.65236 0.31434 0.83698 |
| Po5 | 0.74872 0.38178 0.65636 |
| Po6 | 0.46985 0.06632 0.04338 |
| Po7 | 0.77067 0.84676 0.45379 |
| Po8 | 0.38800 0.10129 0.45641 |
| Po9 | 0.79872 0.83732 0.26108 |
| Po10 | 0.54589 0.82927 0.85244 |
| Po11 | 1.01715 0.84381 0.67043 |
| Po12 | 0.90462 0.60679 0.73247 |
| Po13 | 0.49109 0.33989 0.43473 |
| Po14 | 0.13827 0.59475 0.45091 |
| Po15 | 0.94432 0.34921 0.23927 |
| Po16 | 0.14806 0.30321 0.83819 |
| Po17 | 0.23337 0.35473 0.65298 |
| Po18 | 0.97216 0.06815 0.05755 |
| Po19 | 0.26989 0.84583 0.45258 |
| Po20 | 0.88166 0.09566 0.45854 |
| Po21 | 0.30260 0.84489 0.26152 |
| Po22 | 1.04091 0.82511 0.86185 |
| Po23 | 0.53245 0.87659 0.67012 |
| Po24 | 0.47901 0.56907 0.04458 |

On the 6×3×3 k-mesh, r²SCAN+rVV10 gives this structure no gap. The levels are filled as a metal's, with a Gaussian smearing of 0.1 eV, and the frequencies can depend on both that width and the mesh. The response to an electric field wasn't calculated, as that is done here only for gaps above 0.3 eV.

### Displaced cells and force constants

Each atom that symmetry doesn't relate to an earlier one was moved by 0.015 Å, in as many directions as its site's symmetry needs, and in both senses unless symmetry turns one into the other. That takes 240 cells, where there would be 240 without symmetry. Our DFT code returned these energies in eV (at zero smearing) and forces along x, y and z in eV/Å, with the shifts in Å:

```
at rest; energy -503358.683916
P1 0.00000 -0.00013 0.00068
P2 -0.00013 -0.00039 0.00031
P3 0.00005 -0.00029 0.00018
P4 0.00015 -0.00038 -0.00023
P5 0.00054 -0.00009 0.00039
P6 0.00003 -0.00020 0.00024
P7 0.00007 -0.00005 0.00008
P8 -0.00013 -0.00009 0.00013
Tl1 -0.00003 0.00016 0.00022
Tl2 -0.00003 0.00013 0.00014
Tl3 0.00004 0.00011 0.00018
Tl4 -0.00024 -0.00001 0.00002
Tl5 0.00018 -0.00012 -0.00019
Tl6 0.00001 -0.00003 -0.00018
Tl7 -0.00048 0.00011 -0.00022
Tl8 0.00034 -0.00014 -0.00005
Po1 -0.00002 -0.00004 -0.00003
Po2 0.00003 -0.00010 0.00002
Po3 -0.00010 -0.00004 -0.00030
Po4 0.00016 0.00014 -0.00036
Po5 -0.00040 -0.00027 0.00005
Po6 -0.00001 -0.00006 0.00032
Po7 -0.00010 -0.00001 0.00001
Po8 0.00006 -0.00021 -0.00013
Po9 -0.00008 0.00039 0.00004
Po10 -0.00012 0.00025 -0.00028
Po11 0.00015 -0.00030 0.00003
Po12 0.00000 0.00020 -0.00010
Po13 0.00000 0.00027 0.00004
Po14 0.00002 0.00002 0.00027
Po15 -0.00010 -0.00011 -0.00033
Po16 0.00005 0.00012 -0.00033
Po17 0.00025 0.00004 0.00010
Po18 -0.00007 0.00004 -0.00005
Po19 -0.00011 -0.00003 0.00000
Po20 -0.00010 0.00002 0.00000
Po21 0.00009 0.00021 -0.00007
Po22 0.00002 0.00002 -0.00011
Po23 0.00005 -0.00005 -0.00004
Po24 -0.00002 0.00089 -0.00038

P1 moved by 0.01500 0.00008 0.00007; energy -503358.682402
P1 -0.20767 -0.00699 0.01139
P2 -0.00128 0.00087 -0.00032
P3 -0.00019 0.00244 0.00024
P4 0.09182 -0.04066 -0.05054
P5 0.02353 0.00183 -0.00066
P6 0.00068 0.00034 -0.00029
P7 -0.00015 -0.00131 -0.00017
P8 0.08444 0.04747 0.04145
Tl1 -0.00021 0.00041 -0.00010
Tl2 -0.00013 0.00131 0.00053
Tl3 0.00003 -0.00006 0.00033
Tl4 0.00000 0.00167 -0.00069
Tl5 0.00022 -0.00028 -0.00018
Tl6 -0.00008 0.00013 -0.00034
Tl7 -0.00042 0.00005 -0.00031
Tl8 0.00041 -0.00030 -0.00004
Po1 0.00002 0.00008 -0.00002
Po2 -0.00001 0.00003 0.00005
Po3 -0.00002 -0.00003 0.00040
Po4 0.00050 0.00009 -0.00042
Po5 -0.00033 -0.00035 0.00008
Po6 0.00938 0.00146 0.00084
Po7 -0.00093 -0.00005 0.00060
Po8 0.00006 0.00001 -0.00005
Po9 -0.00226 0.00068 0.00081
Po10 0.00049 0.00116 -0.00589
Po11 0.00025 -0.00007 -0.00083
Po12 0.00015 0.00079 0.00005
Po13 -0.00014 0.00012 -0.00055
Po14 0.00006 -0.00026 0.00020
Po15 0.00010 -0.00024 0.00002
Po16 -0.00018 -0.00005 -0.00039
Po17 0.00024 -0.00005 0.00023
Po18 -0.00546 -0.00162 0.00033
Po19 -0.00082 0.00036 -0.00322
Po20 -0.00008 -0.00015 0.00001
Po21 0.00598 -0.00030 0.00004
Po22 0.00181 -0.00178 0.00654
Po23 -0.00031 -0.00071 0.00123
Po24 0.00052 -0.00606 -0.00031

P1 moved by -0.01500 -0.00008 -0.00007; energy -503358.682315
P1 0.20745 0.01302 -0.00358
P2 0.00103 -0.00166 0.00095
P3 0.00029 -0.00304 0.00015
P4 -0.08758 0.03712 0.04668
P5 -0.02245 -0.00213 0.00135
P6 -0.00062 -0.00075 0.00074
P7 0.00028 0.00118 0.00036
P8 -0.08842 -0.05091 -0.04410
Tl1 0.00015 -0.00008 0.00055
Tl2 0.00005 -0.00104 -0.00024
Tl3 0.00005 0.00028 0.00003
Tl4 -0.00049 -0.00169 0.00076
Tl5 0.00015 0.00004 -0.00020
Tl6 0.00010 -0.00018 -0.00001
Tl7 -0.00053 0.00019 -0.00015
Tl8 0.00026 0.00001 -0.00009
Po1 -0.00006 -0.00016 -0.00005
Po2 0.00006 -0.00022 -0.00001
Po3 -0.00018 -0.00004 -0.00098
Po4 -0.00016 0.00019 -0.00037
Po5 -0.00047 -0.00020 0.00007
Po6 -0.00938 -0.00163 -0.00020
Po7 0.00075 0.00002 -0.00054
Po8 0.00006 -0.00042 -0.00019
Po9 0.00216 0.00007 -0.00072
Po10 -0.00071 -0.00072 0.00536
Po11 0.00005 -0.00050 0.00086
Po12 -0.00015 -0.00041 -0.00025
Po13 0.00013 0.00040 0.00061
Po14 -0.00002 0.00030 0.00035
Po15 -0.00030 0.00004 -0.00068
Po16 0.00027 0.00028 -0.00027
Po17 0.00026 0.00012 -0.00003
Po18 0.00529 0.00178 -0.00046
Po19 0.00059 -0.00042 0.00323
Po20 -0.00012 0.00019 0.00000
Po21 -0.00585 0.00068 -0.00022
Po22 -0.00179 0.00181 -0.00677
Po23 0.00041 0.00063 -0.00137
Po24 -0.00055 0.00784 -0.00049

P1 moved by -0.00355 0.01457 0.00023; energy -503358.682731
P1 0.03931 -0.13836 -0.04795
P2 0.00169 0.00890 -0.00093
P3 0.00297 0.00178 -0.00219
P4 -0.05861 0.05786 0.04548
P5 -0.00700 -0.01119 -0.01235
P6 -0.00064 0.00031 0.00081
P7 0.00034 0.00191 -0.00148
P8 0.02804 0.04555 0.02771
Tl1 0.00000 0.00009 -0.00156
Tl2 0.00041 -0.00107 -0.00038
Tl3 -0.00005 -0.00014 0.00007
Tl4 0.00056 0.00122 0.00027
Tl5 0.00003 0.00028 -0.00054
Tl6 0.00000 -0.00016 -0.00008
Tl7 -0.00042 0.00025 -0.00048
Tl8 0.00116 -0.00032 0.00151
Po1 -0.00010 -0.00021 0.00010
Po2 0.00034 0.00022 0.00021
Po3 -0.00005 0.00035 -0.00011
Po4 -0.00048 0.00089 0.00334
Po5 -0.00027 0.00084 -0.00213
Po6 -0.00299 0.02418 -0.01039
Po7 0.00032 -0.00013 0.00082
Po8 -0.00001 -0.00096 -0.00020
Po9 0.00069 0.00146 -0.00158
Po10 0.00167 -0.00181 0.00667
Po11 0.00043 -0.00013 -0.00160
Po12 0.00007 0.00053 -0.00020
Po13 0.00014 0.00040 0.00001
Po14 -0.00009 0.00016 0.00098
Po15 -0.00023 -0.00057 -0.00035
Po16 -0.00008 0.00040 0.00009
Po17 0.00053 0.00001 -0.00016
Po18 0.00059 -0.00067 0.00011
Po19 0.00002 -0.00282 -0.00121
Po20 -0.00017 -0.00018 -0.00031
Po21 -0.00129 0.01062 -0.00763
Po22 -0.00147 -0.00275 0.00431
Po23 -0.00048 0.00133 -0.00259
Po24 -0.00485 0.00191 0.00397

P1 moved by 0.00355 -0.01457 -0.00023; energy -503358.682933
P1 -0.04170 0.13650 0.05243
P2 -0.00189 -0.00935 0.00155
P3 -0.00281 -0.00234 0.00250
P4 0.06152 -0.05917 -0.04802
P5 0.00808 0.01105 0.01313
P6 0.00072 -0.00078 -0.00035
P7 -0.00025 -0.00197 0.00165
P8 -0.02874 -0.04548 -0.02799
Tl1 -0.00006 0.00025 0.00198
Tl2 -0.00051 0.00136 0.00068
Tl3 0.00013 0.00036 0.00030
Tl4 -0.00105 -0.00125 -0.00023
Tl5 0.00033 -0.00053 0.00018
Tl6 0.00001 0.00010 -0.00027
Tl7 -0.00053 -0.00002 0.00005
Tl8 -0.00047 0.00003 -0.00163
Po1 0.00006 0.00013 -0.00017
Po2 -0.00028 -0.00043 -0.00016
Po3 -0.00014 -0.00043 -0.00046
Po4 0.00080 -0.00062 -0.00410
Po5 -0.00053 -0.00137 0.00227
Po6 0.00310 -0.02276 0.01050
Po7 -0.00051 0.00010 -0.00078
Po8 0.00012 0.00056 -0.00005
Po9 -0.00085 -0.00068 0.00163
Po10 -0.00189 0.00226 -0.00717
Po11 -0.00012 -0.00043 0.00162
Po12 -0.00006 -0.00016 -0.00001
Po13 -0.00015 0.00011 0.00005
Po14 0.00012 -0.00014 -0.00043
Po15 0.00003 0.00035 -0.00030
Po16 0.00018 -0.00019 -0.00075
Po17 -0.00004 0.00007 0.00035
Po18 -0.00078 0.00078 -0.00027
Po19 -0.00023 0.00275 0.00105
Po20 -0.00002 0.00023 0.00031
Po21 0.00142 -0.01008 0.00772
Po22 0.00151 0.00274 -0.00444
Po23 0.00058 -0.00137 0.00246
Po24 0.00491 -0.00020 -0.00477

P1 moved by -0.00014 -0.00190 0.01488; energy -503358.682949
P1 0.01116 -0.02805 -0.13512
P2 -0.00112 -0.00412 -0.00216
P3 -0.00071 -0.00378 -0.00047
P4 -0.04255 0.02557 0.05327
P5 0.00208 -0.01053 -0.01151
P6 0.00074 0.00033 0.00092
P7 0.00001 -0.00100 -0.00026
P8 0.03238 0.02944 0.04598
Tl1 0.00008 0.00064 0.00007
Tl2 -0.00029 0.00115 0.00098
Tl3 0.00012 0.00014 0.00027
Tl4 -0.00177 -0.00031 -0.00209
Tl5 0.00003 -0.00019 -0.00031
Tl6 0.00044 -0.00122 0.00003
Tl7 -0.00062 -0.00012 0.00005
Tl8 0.00091 0.00188 -0.00032
Po1 -0.00005 -0.00035 0.00018
Po2 0.00007 -0.00066 -0.00011
Po3 -0.00025 0.00009 -0.00091
Po4 -0.00001 0.00080 -0.00002
Po5 -0.00029 0.00035 -0.00055
Po6 0.00064 -0.01149 0.01455
Po7 -0.00156 -0.00017 -0.00033
Po8 0.00017 -0.00118 -0.00058
Po9 0.00141 0.00065 -0.00159
Po10 -0.00551 0.00371 0.00072
Po11 0.00025 -0.00110 0.00346
Po12 -0.00019 -0.00064 -0.00070
Po13 -0.00001 0.00096 0.00081
Po14 -0.00003 0.00091 0.00001
Po15 -0.00007 -0.00107 -0.00034
Po16 0.00022 -0.00003 -0.00037
Po17 0.00021 0.00021 -0.00005
Po18 -0.00061 -0.00245 0.00144
Po19 -0.00099 -0.00071 0.00889
Po20 -0.00006 0.00056 -0.00003
Po21 -0.00136 -0.00732 0.02166
Po22 0.00503 0.00205 0.00270
Po23 0.00005 -0.00166 0.00290
Po24 0.00205 0.00870 -0.00100

P1 moved by 0.00014 0.00190 -0.01488; energy -503358.682925
P1 -0.01171 0.02966 0.13466
P2 0.00083 0.00321 0.00277
P3 0.00080 0.00317 0.00089
P4 0.04412 -0.02735 -0.05378
P5 -0.00097 0.01032 0.01222
P6 -0.00066 -0.00074 -0.00046
P7 0.00014 0.00089 0.00046
P8 -0.03328 -0.03030 -0.04531
Tl1 -0.00012 -0.00031 0.00040
Tl2 0.00021 -0.00086 -0.00070
Tl3 -0.00003 0.00007 0.00010
Tl4 0.00125 0.00028 0.00211
Tl5 0.00034 -0.00005 -0.00005
Tl6 -0.00041 0.00114 -0.00037
Tl7 -0.00033 0.00035 -0.00050
Tl8 -0.00022 -0.00214 0.00020
Po1 0.00000 0.00026 -0.00023
Po2 -0.00002 0.00044 0.00015
Po3 0.00004 -0.00015 0.00031
Po4 0.00035 -0.00054 -0.00074
Po5 -0.00052 -0.00092 0.00069
Po6 -0.00060 0.01188 -0.01384
Po7 0.00133 0.00015 0.00034
Po8 -0.00005 0.00075 0.00031
Po9 -0.00152 0.00011 0.00162
Po10 0.00536 -0.00320 -0.00138
Po11 0.00003 0.00053 -0.00345
Po12 0.00020 0.00103 0.00049
Po13 0.00000 -0.00043 -0.00074
Po14 0.00007 -0.00085 0.00051
Po15 -0.00013 0.00086 -0.00034
Po16 -0.00013 0.00026 -0.00029
Po17 0.00029 -0.00014 0.00026
Po18 0.00045 0.00253 -0.00155
Po19 0.00073 0.00062 -0.00834
Po20 -0.00014 -0.00049 0.00003
Po21 0.00136 0.00729 -0.02058
Po22 -0.00510 -0.00202 -0.00300
Po23 0.00010 0.00156 -0.00299
Po24 -0.00205 -0.00689 0.00020

P2 moved by 0.01500 0.00008 0.00007; energy -503358.682417
P1 -0.00116 0.00152 -0.00016
P2 -0.20252 -0.01283 0.00453
P3 0.08672 -0.03857 -0.04424
P4 -0.00015 0.00231 -0.00067
P5 0.00106 0.00043 0.00026
P6 0.02244 0.00118 -0.00082
P7 0.08504 0.05041 0.04183
P8 -0.00020 -0.00111 -0.00020
Tl1 0.00009 -0.00011 0.00051
Tl2 0.00021 0.00206 -0.00131
Tl3 0.00006 -0.00006 0.00023
Tl4 -0.00041 0.00075 0.00030
Tl5 0.00015 0.00000 -0.00008
Tl6 0.00012 -0.00007 -0.00016
Tl7 -0.00038 0.00016 -0.00044
Tl8 0.00033 -0.00018 -0.00021
Po1 0.00036 0.00020 -0.00199
Po2 0.00005 -0.00025 0.00002
Po3 -0.00035 0.00078 -0.00632
Po4 0.00677 -0.00066 -0.00055
Po5 -0.00124 0.00173 -0.00146
Po6 0.00775 0.00118 0.00095
Po7 -0.00006 0.00007 0.00019
Po8 0.00004 0.00013 0.00003
Po9 -0.00022 0.00020 -0.00005
Po10 -0.00001 0.00000 0.00037
Po11 0.00011 0.00009 0.00005
Po12 0.00039 -0.00105 0.00030
Po13 -0.00044 -0.00002 0.00166
Po14 -0.00012 0.00053 0.00034
Po15 0.00118 -0.00132 0.00640
Po16 -0.00178 0.00032 0.00130
Po17 0.00003 -0.00006 0.00011
Po18 -0.00472 -0.00183 0.00054
Po19 -0.00007 -0.00045 -0.00039
Po20 -0.00014 -0.00025 -0.00006
Po21 0.00031 0.00045 0.00037
Po22 -0.00010 -0.00010 -0.00035
Po23 -0.00006 0.00046 -0.00038
Po24 0.00093 -0.00602 -0.00039

P2 moved by -0.01500 -0.00008 -0.00007; energy -503358.682375
P1 0.00116 -0.00171 0.00148
P2 0.20258 0.00581 -0.01022
P3 -0.09050 0.04079 0.04790
P4 0.00045 -0.00305 0.00018
P5 0.00002 -0.00060 0.00057
P6 -0.02240 -0.00150 0.00147
P7 -0.08130 -0.04729 -0.03883
P8 -0.00005 0.00097 0.00045
Tl1 -0.00014 0.00047 -0.00005
Tl2 -0.00029 -0.00180 0.00155
Tl3 0.00002 0.00027 0.00014
Tl4 -0.00009 -0.00077 -0.00027
Tl5 0.00022 -0.00024 -0.00028
Tl6 -0.00010 0.00001 -0.00019
Tl7 -0.00057 0.00006 -0.00002
Tl8 0.00035 -0.00009 0.00009
Po1 -0.00042 -0.00029 0.00195
Po2 -0.00001 0.00005 0.00002
Po3 0.00012 -0.00084 0.00567
Po4 -0.00642 0.00093 -0.00012
Po5 0.00046 -0.00225 0.00157
Po6 -0.00782 -0.00126 -0.00029
Po7 -0.00014 -0.00009 -0.00017
Po8 0.00007 -0.00055 -0.00030
Po9 0.00006 0.00058 0.00011
Po10 -0.00023 0.00050 -0.00096
Po11 0.00019 -0.00066 0.00003
Po12 -0.00038 0.00142 -0.00051
Po13 0.00044 0.00057 -0.00153
Po14 0.00017 -0.00047 0.00020
Po15 -0.00134 0.00108 -0.00707
Po16 0.00183 -0.00006 -0.00198
Po17 0.00044 0.00015 0.00005
Po18 0.00465 0.00184 -0.00063
Po19 -0.00015 0.00037 0.00036
Po20 -0.00006 0.00030 0.00006
Po21 -0.00014 -0.00001 -0.00048
Po22 0.00014 0.00011 0.00010
Po23 0.00016 -0.00055 0.00032
Po24 -0.00097 0.00779 -0.00032

P2 moved by -0.00355 0.01457 0.00023; energy -503358.682821
P1 0.00144 0.00875 -0.00153
P2 0.04109 -0.14331 -0.04981
P3 -0.06228 0.06078 0.04783
P4 0.00307 0.00230 -0.00224
P5 -0.00048 0.00072 0.00131
P6 -0.00719 -0.01290 -0.01216
P7 0.02757 0.04717 0.02672
P8 0.00052 0.00072 -0.00122
Tl1 0.00056 0.00089 0.00259
Tl2 0.00056 0.00160 -0.00004
Tl3 0.00004 -0.00011 0.00061
Tl4 0.00027 -0.00098 -0.00037
Tl5 0.00027 -0.00003 0.00021
Tl6 -0.00001 0.00018 -0.00060
Tl7 0.00014 0.00001 -0.00028
Tl8 0.00001 0.00005 -0.00112
Po1 0.00000 0.00033 -0.00269
Po2 0.00006 0.00025 0.00004
Po3 0.00205 -0.00160 0.00683
Po4 -0.00195 0.01158 -0.00842
Po5 0.00034 -0.00142 -0.00310
Po6 -0.00192 0.02242 -0.00808
Po7 0.00013 0.00021 0.00027
Po8 -0.00009 -0.00041 -0.00034
Po9 -0.00017 0.00056 -0.00005
Po10 -0.00015 0.00059 -0.00015
Po11 -0.00031 0.00047 0.00004
Po12 -0.00004 -0.00071 0.00026
Po13 -0.00068 0.00046 -0.00254
Po14 0.00005 0.00014 0.00037
Po15 -0.00050 -0.00146 0.00546
Po16 0.00065 0.00101 -0.00200
Po17 0.00075 0.00029 0.00077
Po18 0.00085 -0.00032 -0.00011
Po19 -0.00012 -0.00020 -0.00140
Po20 0.00008 -0.00027 0.00021
Po21 -0.00042 0.00091 0.00247
Po22 -0.00019 0.00041 -0.00103
Po23 0.00052 -0.00041 -0.00027
Po24 -0.00452 0.00132 0.00364

P2 moved by 0.00355 -0.01457 -0.00023; energy -503358.682760
P1 -0.00147 -0.00937 0.00293
P2 -0.03892 0.14371 0.04760
P3 0.05970 -0.06076 -0.04543
P4 -0.00283 -0.00308 0.00184
P5 0.00154 -0.00082 -0.00051
P6 0.00726 0.01250 0.01264
P7 -0.02696 -0.04753 -0.02603
P8 -0.00073 -0.00092 0.00149
Tl1 -0.00063 -0.00053 -0.00219
Tl2 -0.00062 -0.00129 0.00032
Tl3 0.00004 0.00032 -0.00026
Tl4 -0.00075 0.00094 0.00040
Tl5 0.00010 -0.00021 -0.00057
Tl6 0.00003 -0.00025 0.00024
Tl7 -0.00109 0.00022 -0.00018
Tl8 0.00068 -0.00033 0.00102
Po1 -0.00006 -0.00042 0.00266
Po2 -0.00001 -0.00045 0.00000
Po3 -0.00226 0.00155 -0.00743
Po4 0.00235 -0.01137 0.00732
Po5 -0.00116 0.00078 0.00340
Po6 0.00172 -0.02376 0.00914
Po7 -0.00033 -0.00024 -0.00025
Po8 0.00020 -0.00002 0.00008
Po9 0.00001 0.00023 0.00012
Po10 -0.00010 -0.00008 -0.00046
Po11 0.00060 -0.00103 0.00003
Po12 0.00004 0.00113 -0.00046
Po13 0.00068 0.00006 0.00264
Po14 -0.00001 -0.00009 0.00017
Po15 0.00030 0.00129 -0.00619
Po16 -0.00054 -0.00076 0.00133
Po17 -0.00028 -0.00022 -0.00057
Po18 -0.00095 0.00033 0.00002
Po19 -0.00010 0.00013 0.00142
Po20 -0.00028 0.00032 -0.00022
Po21 0.00060 -0.00047 -0.00261
Po22 0.00023 -0.00037 0.00078
Po23 -0.00041 0.00032 0.00022
Po24 0.00440 0.00054 -0.00436

P2 moved by -0.00014 -0.00190 0.01488; energy -503358.682900
P1 -0.00075 -0.00267 -0.00164
P2 0.01130 -0.02815 -0.12954
P3 -0.04324 0.02681 0.05120
P4 -0.00036 -0.00428 -0.00060
P5 0.00120 0.00051 0.00096
P6 0.00215 -0.01185 -0.00845
P7 0.03224 0.02977 0.04397
P8 -0.00056 -0.00078 0.00009
Tl1 0.00067 0.00293 0.00081
Tl2 -0.00173 -0.00022 -0.00184
Tl3 0.00001 0.00021 0.00015
Tl4 -0.00017 0.00042 0.00051
Tl5 0.00001 -0.00007 -0.00020
Tl6 -0.00009 -0.00073 -0.00002
Tl7 -0.00030 -0.00045 -0.00039
Tl8 0.00028 0.00018 -0.00011
Po1 -0.00041 -0.00085 0.00339
Po2 0.00002 -0.00018 0.00014
Po3 -0.00469 0.00292 0.00089
Po4 -0.00056 -0.00950 0.01974
Po5 -0.00097 -0.00683 0.00814
Po6 0.00039 -0.00899 0.01218
Po7 -0.00022 -0.00002 -0.00011
Po8 0.00014 -0.00020 0.00012
Po9 0.00008 0.00049 0.00023
Po10 -0.00021 0.00060 -0.00085
Po11 0.00016 -0.00032 0.00007
Po12 0.00027 0.00217 0.00040
Po13 0.00045 -0.00028 0.00267
Po14 0.00012 -0.00028 0.00004
Po15 0.00332 0.00315 -0.00003
Po16 0.00194 0.00068 -0.00250
Po17 -0.00203 -0.00024 -0.00017
Po18 -0.00045 -0.00260 0.00130
Po19 0.00012 0.00002 -0.00047
Po20 -0.00014 0.00019 0.00015
Po21 0.00004 0.00082 0.00015
Po22 0.00001 -0.00096 0.00020
Po23 0.00003 -0.00020 0.00045
Po24 0.00194 0.00881 -0.00098

P2 moved by 0.00014 0.00190 -0.01488; energy -503358.683032
P1 0.00077 0.00257 0.00303
P2 -0.01102 0.02518 0.13214
P3 0.04213 -0.02637 -0.05078
P4 0.00068 0.00354 0.00008
P5 -0.00014 -0.00068 -0.00015
P6 -0.00215 0.01148 0.00899
P7 -0.03147 -0.02921 -0.04414
P8 0.00030 0.00062 0.00012
Tl1 -0.00074 -0.00262 -0.00038
Tl2 0.00169 0.00050 0.00213
Tl3 0.00007 -0.00001 0.00021
Tl4 -0.00031 -0.00045 -0.00046
Tl5 0.00036 -0.00015 -0.00018
Tl6 0.00011 0.00065 -0.00033
Tl7 -0.00066 0.00070 -0.00006
Tl8 0.00040 -0.00045 -0.00001
Po1 0.00036 0.00078 -0.00339
Po2 0.00004 -0.00002 -0.00010
Po3 0.00442 -0.00298 -0.00138
Po4 0.00099 0.01030 -0.02192
Po5 0.00025 0.00652 -0.00848
Po6 -0.00046 0.00844 -0.01165
Po7 0.00002 -0.00002 0.00013
Po8 -0.00003 -0.00022 -0.00037
Po9 -0.00024 0.00030 -0.00016
Po10 -0.00004 -0.00010 0.00029
Po11 0.00015 -0.00024 0.00001
Po12 -0.00025 -0.00185 -0.00064
Po13 -0.00047 0.00084 -0.00258
Po14 -0.00008 0.00032 0.00051
Po15 -0.00345 -0.00335 -0.00060
Po16 -0.00190 -0.00043 0.00189
Po17 0.00255 0.00033 0.00034
Po18 0.00033 0.00267 -0.00138
Po19 -0.00035 -0.00008 0.00045
Po20 -0.00005 -0.00014 -0.00015
Po21 0.00013 -0.00039 -0.00027
Po22 0.00003 0.00098 -0.00044
Po23 0.00006 0.00012 -0.00052
Po24 -0.00202 -0.00706 0.00025

P3 moved by 0.01500 0.00008 0.00007; energy -503358.682352
P1 -0.00024 0.00279 0.00029
P2 0.09044 -0.04175 -0.04826
P3 -0.20751 0.00318 0.00412
P4 -0.00367 -0.00198 -0.00002
P5 0.00001 -0.00265 0.00097
P6 0.08305 0.03786 0.04410
P7 0.02173 0.00103 -0.00008
P8 0.00039 -0.00014 -0.00017
Tl1 -0.00005 0.00004 0.00008
Tl2 -0.00004 0.00024 0.00046
Tl3 0.00004 0.00030 0.00018
Tl4 -0.00110 0.00007 -0.00029
Tl5 0.00019 -0.00040 -0.00029
Tl6 0.00008 0.00033 -0.00009
Tl7 -0.00045 0.00014 -0.00057
Tl8 0.00045 -0.00018 -0.00002
Po1 -0.00002 0.00011 -0.00095
Po2 0.00001 -0.00006 0.00005
Po3 0.00592 -0.00057 0.00048
Po4 0.00080 0.00158 -0.00618
Po5 0.00001 -0.00098 0.00041
Po6 -0.00049 -0.00635 0.00107
Po7 -0.00006 -0.00006 0.00042
Po8 -0.00006 0.00007 -0.00021
Po9 0.00000 0.00016 -0.00033
Po10 0.00016 0.00029 -0.00049
Po11 0.00007 -0.00024 -0.00018
Po12 -0.00007 0.00053 -0.00003
Po13 -0.00102 -0.00032 0.00264
Po14 0.00008 0.00003 0.00040
Po15 -0.00155 -0.00019 -0.00195
Po16 0.00087 -0.00157 0.00611
Po17 -0.00014 0.00072 -0.00097
Po18 0.00091 0.00624 -0.00100
Po19 -0.00019 -0.00019 -0.00047
Po20 -0.00012 0.00011 0.00002
Po21 0.00005 0.00055 0.00042
Po22 -0.00009 0.00003 -0.00003
Po23 0.00015 0.00006 0.00019
Po24 0.01148 0.00121 0.00023

P3 moved by -0.01500 -0.00008 -0.00007; energy -503358.682368
P1 0.00023 -0.00306 0.00111
P2 -0.08678 0.03808 0.04559
P3 0.20745 0.00215 0.00290
P4 0.00398 0.00108 -0.00048
P5 0.00107 0.00248 -0.00015
P6 -0.08674 -0.04123 -0.04674
P7 -0.02158 -0.00116 0.00004
P8 -0.00065 -0.00005 0.00040
Tl1 -0.00001 0.00030 0.00035
Tl2 -0.00003 0.00002 -0.00018
Tl3 0.00003 -0.00009 0.00018
Tl4 0.00061 -0.00009 0.00034
Tl5 0.00017 0.00017 -0.00008
Tl6 -0.00005 -0.00041 -0.00028
Tl7 -0.00051 0.00009 0.00013
Tl8 0.00022 -0.00008 -0.00008
Po1 -0.00004 -0.00020 0.00090
Po2 0.00004 -0.00015 0.00000
Po3 -0.00602 0.00046 -0.00103
Po4 -0.00043 -0.00133 0.00547
Po5 -0.00082 0.00042 -0.00033
Po6 0.00050 0.00628 -0.00046
Po7 -0.00014 0.00003 -0.00042
Po8 0.00018 -0.00049 -0.00004
Po9 -0.00015 0.00063 0.00042
Po10 -0.00042 0.00021 -0.00012
Po11 0.00024 -0.00034 0.00026
Po12 0.00008 -0.00013 -0.00016
Po13 0.00102 0.00088 -0.00261
Po14 -0.00004 0.00001 0.00014
Po15 0.00127 -0.00004 0.00133
Po16 -0.00082 0.00178 -0.00675
Po17 0.00064 -0.00064 0.00112
Po18 -0.00108 -0.00614 0.00087
Po19 -0.00003 0.00013 0.00047
Po20 -0.00008 -0.00006 -0.00002
Po21 0.00013 -0.00012 -0.00056
Po22 0.00013 0.00000 -0.00023
Po23 -0.00005 -0.00015 -0.00024
Po24 -0.01152 0.00074 -0.00101

P3 moved by -0.00355 0.01457 0.00023; energy -503358.682752
P1 0.00276 0.00190 -0.00230
P2 -0.05950 0.06015 0.04349
P3 0.04936 -0.13848 -0.04840
P4 -0.00034 0.01803 -0.00096
P5 -0.00183 0.00277 -0.00297
P6 0.02218 0.04378 0.02303
P7 -0.00497 -0.01426 -0.01124
P8 -0.00048 -0.00055 -0.00052
Tl1 0.00000 0.00009 0.00012
Tl2 0.00055 -0.00093 -0.00170
Tl3 0.00007 -0.00009 0.00020
Tl4 0.00066 0.00021 0.00147
Tl5 0.00006 -0.00004 -0.00023
Tl6 0.00003 -0.00084 0.00208
Tl7 -0.00076 0.00026 -0.00203
Tl8 0.00035 -0.00004 0.00020
Po1 -0.00016 -0.00011 0.00080
Po2 -0.00001 -0.00029 -0.00060
Po3 -0.00228 0.01173 -0.00849
Po4 0.00091 -0.00225 0.00670
Po5 -0.00029 0.00184 -0.00210
Po6 -0.00662 0.00001 0.00505
Po7 0.00029 -0.00001 -0.00025
Po8 0.00009 -0.00021 0.00033
Po9 -0.00005 0.00083 0.00064
Po10 0.00017 0.00004 0.00258
Po11 0.00037 0.00041 0.00030
Po12 0.00011 -0.00128 -0.00005
Po13 0.00028 -0.00236 -0.00245
Po14 -0.00002 -0.00006 -0.00010
Po15 0.00006 0.00076 -0.00117
Po16 -0.00236 -0.00056 0.00492
Po17 0.00091 0.00113 -0.00237
Po18 0.00443 -0.00212 0.00474
Po19 -0.00041 -0.00008 0.00001
Po20 -0.00017 0.00024 -0.00032
Po21 -0.00032 0.00014 0.00000
Po22 0.00015 -0.00024 0.00001
Po23 -0.00039 0.00070 -0.00167
Po24 -0.00283 0.01981 -0.00670

P3 moved by 0.00355 -0.01457 -0.00023; energy -503358.682886
P1 -0.00269 -0.00216 0.00361
P2 0.06198 -0.06159 -0.04493
P3 -0.05184 0.13612 0.05138
P4 0.00064 -0.01837 0.00052
P5 0.00284 -0.00293 0.00370
P6 -0.02225 -0.04373 -0.02282
P7 0.00506 0.01403 0.01139
P8 0.00021 0.00039 0.00077
Tl1 -0.00006 0.00025 0.00033
Tl2 -0.00061 0.00117 0.00191
Tl3 0.00001 0.00030 0.00016
Tl4 -0.00113 -0.00022 -0.00139
Tl5 0.00031 -0.00020 -0.00014
Tl6 0.00000 0.00073 -0.00238
Tl7 -0.00019 -0.00002 0.00152
Tl8 0.00032 -0.00021 -0.00033
Po1 0.00010 0.00002 -0.00086
Po2 0.00005 0.00009 0.00064
Po3 0.00215 -0.01170 0.00828
Po4 -0.00057 0.00252 -0.00739
Po5 -0.00051 -0.00238 0.00221
Po6 0.00679 -0.00017 -0.00444
Po7 -0.00050 -0.00001 0.00026
Po8 0.00003 -0.00023 -0.00058
Po9 -0.00010 -0.00004 -0.00055
Po10 -0.00043 0.00045 -0.00318
Po11 -0.00007 -0.00099 -0.00021
Po12 -0.00011 0.00165 -0.00015
Po13 -0.00030 0.00289 0.00238
Po14 0.00007 0.00010 0.00063
Po15 -0.00027 -0.00097 0.00050
Po16 0.00242 0.00077 -0.00547
Po17 -0.00041 -0.00102 0.00252
Po18 -0.00469 0.00220 -0.00485
Po19 0.00018 0.00003 -0.00001
Po20 -0.00002 -0.00019 0.00033
Po21 0.00049 0.00027 -0.00013
Po22 -0.00010 0.00027 -0.00027
Po23 0.00050 -0.00077 0.00160
Po24 0.00270 -0.01635 0.00551

P3 moved by -0.00014 -0.00190 0.01488; energy -503358.683020
P1 -0.00030 -0.00289 0.00013
P2 -0.04144 0.02839 0.05168
P3 0.00312 -0.02985 -0.12997
P4 0.00051 -0.00294 -0.00157
P5 0.00034 -0.00316 0.00002
P6 0.03437 0.02478 0.04813
P7 -0.00008 -0.01220 -0.00966
P8 -0.00033 -0.00199 0.00058
Tl1 0.00005 0.00002 0.00032
Tl2 -0.00036 -0.00048 0.00214
Tl3 0.00033 0.00003 0.00012
Tl4 -0.00063 0.00011 -0.00115
Tl5 0.00023 0.00007 -0.00006
Tl6 -0.00051 0.00258 -0.00027
Tl7 -0.00023 0.00008 -0.00001
Tl8 0.00082 -0.00106 -0.00004
Po1 0.00163 -0.00038 -0.00118
Po2 0.00037 -0.00036 -0.00010
Po3 0.00061 -0.00985 0.01621
Po4 -0.00435 0.00350 0.00010
Po5 -0.00047 -0.00197 0.00389
Po6 0.00338 0.00606 -0.00106
Po7 0.00016 0.00010 0.00076
Po8 -0.00012 0.00021 0.00011
Po9 -0.00029 -0.00009 -0.00063
Po10 -0.00013 0.00081 0.00080
Po11 -0.00016 -0.00027 -0.00082
Po12 0.00016 0.00055 0.00009
Po13 0.00092 -0.00114 0.00984
Po14 -0.00021 0.00076 0.00035
Po15 -0.00125 0.00051 -0.00154
Po16 0.00560 0.00338 0.00099
Po17 0.00010 -0.00168 0.00300
Po18 -0.00186 0.00740 -0.00211
Po19 -0.00047 -0.00016 0.00054
Po20 -0.00019 -0.00034 -0.00003
Po21 0.00039 -0.00052 -0.00038
Po22 -0.00012 0.00008 0.00058
Po23 0.00024 0.00027 -0.00112
Po24 0.00017 -0.00837 0.01138

P3 moved by 0.00014 0.00190 -0.01488; energy -503358.682944
P1 0.00027 0.00261 0.00129
P2 0.04232 -0.03015 -0.05100
P3 -0.00341 0.03163 0.12878
P4 -0.00019 0.00196 0.00104
P5 0.00076 0.00296 0.00083
P6 -0.03527 -0.02616 -0.04753
P7 0.00025 0.01209 0.00982
P8 0.00007 0.00182 -0.00033
Tl1 -0.00011 0.00032 0.00011
Tl2 0.00029 0.00075 -0.00189
Tl3 -0.00025 0.00017 0.00026
Tl4 0.00013 -0.00013 0.00118
Tl5 0.00013 -0.00030 -0.00031
Tl6 0.00052 -0.00259 -0.00008
Tl7 -0.00072 0.00015 -0.00043
Tl8 -0.00013 0.00077 -0.00007
Po1 -0.00165 0.00029 0.00112
Po2 -0.00032 0.00016 0.00013
Po3 -0.00058 0.00914 -0.01571
Po4 0.00477 -0.00326 -0.00087
Po5 -0.00031 0.00144 -0.00385
Po6 -0.00336 -0.00614 0.00166
Po7 -0.00038 -0.00013 -0.00074
Po8 0.00023 -0.00064 -0.00038
Po9 0.00013 0.00087 0.00070
Po10 -0.00012 -0.00032 -0.00140
Po11 0.00047 -0.00031 0.00090
Po12 -0.00015 -0.00017 -0.00029
Po13 -0.00088 0.00172 -0.00927
Po14 0.00025 -0.00068 0.00020
Po15 0.00100 -0.00075 0.00080
Po16 -0.00561 -0.00314 -0.00177
Po17 0.00035 0.00176 -0.00283
Po18 0.00169 -0.00728 0.00195
Po19 0.00025 0.00011 -0.00053
Po20 -0.00001 0.00038 0.00002
Po21 -0.00020 0.00092 0.00022
Po22 0.00016 -0.00006 -0.00083
Po23 -0.00014 -0.00039 0.00107
Po24 -0.00024 0.01055 -0.01194

P4 moved by 0.01500 0.00008 0.00007; energy -503358.682355
P1 0.08773 -0.03740 -0.04505
P2 -0.00042 0.00259 0.00012
P3 -0.00378 -0.00157 0.00032
P4 -0.20761 -0.00085 -0.00712
P5 0.08848 0.03717 0.05165
P6 -0.00075 -0.00317 0.00097
P7 0.00093 0.00028 -0.00001
P8 0.01966 0.00040 0.00028
Tl1 -0.00004 0.00022 0.00027
Tl2 -0.00105 0.00010 0.00017
Tl3 0.00015 0.00011 0.00023
Tl4 -0.00013 -0.00045 0.00002
Tl5 0.00012 -0.00027 -0.00015
Tl6 0.00020 -0.00012 -0.00022
Tl7 -0.00044 0.00025 -0.00011
Tl8 0.00026 -0.00019 -0.00016
Po1 -0.00003 -0.00029 -0.00018
Po2 0.00006 -0.00029 0.00002
Po3 0.00025 -0.00013 -0.00058
Po4 0.00009 0.00019 0.00032
Po5 -0.00034 -0.00001 -0.00049
Po6 0.00034 -0.00758 0.00071
Po7 -0.00046 0.00018 -0.00064
Po8 0.00004 -0.00039 -0.00009
Po9 0.00052 -0.00025 0.00504
Po10 0.00654 0.00115 0.00023
Po11 -0.00027 -0.00024 -0.00047
Po12 -0.00009 0.00023 -0.00016
Po13 0.00005 0.00045 0.00029
Po14 0.00015 0.00035 0.00030
Po15 -0.00040 0.00006 -0.00035
Po16 0.00007 0.00008 -0.00073
Po17 0.00021 -0.00018 0.00042
Po18 0.00087 0.00716 -0.00096
Po19 -0.00017 -0.00023 0.00072
Po20 -0.00012 0.00020 0.00006
Po21 0.00057 0.00122 -0.00494
Po22 -0.00134 0.00048 -0.00170
Po23 -0.00115 -0.00121 0.00235
Po24 0.01130 0.00192 -0.00030

P4 moved by -0.01500 -0.00008 -0.00007; energy -503358.682357
P1 -0.09165 0.04001 0.04976
P2 0.00018 -0.00335 0.00046
P3 0.00387 0.00113 0.00007
P4 0.20806 -0.00554 -0.00042
P5 -0.08370 -0.03462 -0.04739
P6 0.00080 0.00278 -0.00054
P7 -0.00078 -0.00039 0.00021
P8 -0.01991 -0.00055 0.00024
Tl1 -0.00003 0.00011 0.00017
Tl2 0.00097 0.00016 0.00010
Tl3 -0.00007 0.00011 0.00013
Tl4 -0.00036 0.00044 0.00000
Tl5 0.00025 0.00002 -0.00021
Tl6 -0.00018 0.00005 -0.00015
Tl7 -0.00051 -0.00002 -0.00032
Tl8 0.00042 -0.00008 0.00006
Po1 -0.00001 0.00021 0.00011
Po2 -0.00001 0.00009 0.00002
Po3 -0.00045 0.00007 0.00002
Po4 0.00025 0.00009 -0.00107
Po5 -0.00047 -0.00054 0.00063
Po6 -0.00039 0.00745 -0.00002
Po7 0.00025 -0.00020 0.00072
Po8 0.00008 -0.00002 -0.00016
Po9 -0.00063 0.00104 -0.00506
Po10 -0.00684 -0.00063 -0.00077
Po11 0.00060 -0.00034 0.00052
Po12 0.00010 0.00015 -0.00004
Po13 -0.00006 0.00008 -0.00024
Po14 -0.00011 -0.00031 0.00024
Po15 0.00020 -0.00028 -0.00030
Po16 0.00002 0.00015 0.00005
Po17 0.00029 0.00024 -0.00022
Po18 -0.00100 -0.00711 0.00088
Po19 -0.00005 0.00017 -0.00067
Po20 -0.00008 -0.00015 -0.00005
Po21 -0.00044 -0.00080 0.00472
Po22 0.00145 -0.00042 0.00143
Po23 0.00125 0.00110 -0.00239
Po24 -0.01129 -0.00031 -0.00045

P4 moved by -0.00355 0.01457 0.00023; energy -503358.682814
P1 -0.06157 0.05867 0.04564
P2 0.00251 0.00225 -0.00301
P3 -0.00063 0.01763 -0.00003
P4 0.05386 -0.13429 -0.04947
P5 0.01900 0.03826 0.02296
P6 -0.00178 0.00327 -0.00355
P7 -0.00011 -0.00076 -0.00067
P8 -0.00467 -0.01285 -0.01140
Tl1 0.00022 0.00018 0.00034
Tl2 -0.00034 0.00056 0.00124
Tl3 0.00000 0.00029 0.00048
Tl4 -0.00106 -0.00106 -0.00150
Tl5 0.00013 -0.00021 -0.00002
Tl6 -0.00011 0.00023 -0.00152
Tl7 -0.00054 -0.00017 0.00264
Tl8 0.00046 0.00005 -0.00035
Po1 0.00014 0.00016 0.00017
Po2 0.00034 -0.00025 0.00024
Po3 0.00017 0.00053 0.00243
Po4 0.00029 0.00012 -0.00051
Po5 -0.00074 -0.00009 0.00055
Po6 -0.00734 0.00132 0.00586
Po7 0.00053 0.00003 -0.00235
Po8 -0.00004 0.00013 -0.00015
Po9 -0.00207 -0.00008 0.00452
Po10 -0.00173 0.01111 -0.00837
Po11 0.00018 0.00024 0.00141
Po12 0.00041 -0.00018 -0.00026
Po13 -0.00029 0.00001 -0.00159
Po14 -0.00033 -0.00051 0.00040
Po15 -0.00005 -0.00018 0.00009
Po16 -0.00013 0.00017 0.00052
Po17 0.00064 -0.00013 -0.00086
Po18 0.00480 -0.00184 0.00529
Po19 -0.00003 0.00029 -0.00301
Po20 0.00001 0.00024 -0.00001
Po21 0.00051 -0.00087 0.00699
Po22 0.00039 0.00002 -0.00093
Po23 -0.00021 -0.00117 -0.00427
Po24 -0.00080 0.01886 -0.00786

P4 moved by 0.00355 -0.01457 -0.00023; energy -503358.682854
P1 0.05895 -0.05836 -0.04232
P2 -0.00283 -0.00304 0.00369
P3 0.00071 -0.01866 0.00037
P4 -0.05089 0.13553 0.04662
P5 -0.01802 -0.03902 -0.02210
P6 0.00190 -0.00369 0.00407
P7 0.00026 0.00063 0.00087
P8 0.00445 0.01280 0.01175
Tl1 -0.00029 0.00014 0.00011
Tl2 0.00028 -0.00031 -0.00101
Tl3 0.00008 -0.00007 -0.00013
Tl4 0.00060 0.00107 0.00159
Tl5 0.00024 -0.00004 -0.00036
Tl6 0.00014 -0.00031 0.00121
Tl7 -0.00042 0.00042 -0.00316
Tl8 0.00022 -0.00032 0.00022
Po1 -0.00018 -0.00025 -0.00025
Po2 -0.00031 0.00004 -0.00020
Po3 -0.00036 -0.00059 -0.00299
Po4 0.00005 0.00019 -0.00026
Po5 -0.00005 -0.00047 -0.00041
Po6 0.00714 -0.00132 -0.00516
Po7 -0.00075 -0.00007 0.00241
Po8 0.00016 -0.00055 -0.00010
Po9 0.00195 0.00088 -0.00454
Po10 0.00143 -0.01065 0.00741
Po11 0.00015 -0.00081 -0.00133
Po12 -0.00041 0.00055 0.00007
Po13 0.00028 0.00051 0.00165
Po14 0.00038 0.00056 0.00012
Po15 -0.00015 -0.00003 -0.00074
Po16 0.00021 0.00007 -0.00120
Po17 -0.00016 0.00021 0.00108
Po18 -0.00484 0.00199 -0.00539
Po19 -0.00018 -0.00036 0.00305
Po20 -0.00020 -0.00020 0.00002
Po21 -0.00037 0.00130 -0.00718
Po22 -0.00033 0.00004 0.00069
Po23 0.00032 0.00106 0.00433
Po24 0.00085 -0.01887 0.00755

P4 moved by -0.00014 -0.00190 0.01488; energy -503358.682866
P1 -0.04512 0.02937 0.05454
P2 -0.00086 -0.00301 0.00011
P3 0.00052 -0.00317 -0.00116
P4 -0.00072 -0.03177 -0.13738
P5 0.04296 0.02700 0.05562
P6 -0.00049 -0.00336 -0.00012
P7 -0.00010 -0.00238 0.00063
P8 -0.00048 -0.01180 -0.00940
Tl1 0.00016 -0.00057 0.00064
Tl2 -0.00004 0.00004 -0.00071
Tl3 0.00004 0.00018 0.00001
Tl4 0.00004 -0.00023 0.00181
Tl5 0.00012 -0.00091 -0.00024
Tl6 -0.00005 0.00038 -0.00033
Tl7 -0.00017 0.00292 -0.00015
Tl8 0.00036 -0.00044 0.00023
Po1 0.00007 -0.00019 -0.00060
Po2 0.00014 -0.00004 0.00040
Po3 -0.00012 0.00087 0.00034
Po4 0.00083 0.00007 -0.00132
Po5 -0.00071 -0.00059 0.00103
Po6 0.00382 0.00713 -0.00133
Po7 -0.00053 -0.00040 0.00418
Po8 -0.00001 -0.00080 0.00001
Po9 0.00506 0.00322 -0.00081
Po10 0.00011 -0.00796 0.01520
Po11 0.00122 -0.00077 -0.00019
Po12 -0.00038 0.00020 -0.00041
Po13 -0.00016 0.00022 -0.00090
Po14 -0.00010 0.00039 0.00059
Po15 -0.00004 0.00011 0.00011
Po16 -0.00021 0.00012 -0.00077
Po17 0.00041 -0.00043 0.00049
Po18 -0.00189 0.00788 -0.00150
Po19 -0.00022 -0.00086 0.00493
Po20 -0.00006 -0.00026 -0.00007
Po21 -0.00293 0.00319 -0.00270
Po22 -0.00161 0.00095 -0.00223
Po23 0.00152 -0.00472 0.01019
Po24 -0.00036 -0.00961 0.01131

P4 moved by 0.00014 0.00190 -0.01488; energy -503358.682971
P1 0.04393 -0.02861 -0.05314
P2 0.00063 0.00228 0.00046
P3 -0.00043 0.00280 0.00159
P4 0.00099 0.02835 0.13808
P5 -0.04056 -0.02599 -0.05460
P6 0.00053 0.00299 0.00053
P7 0.00024 0.00226 -0.00045
P8 0.00022 0.01162 0.00966
Tl1 -0.00024 0.00093 -0.00021
Tl2 -0.00004 0.00023 0.00099
Tl3 0.00004 0.00003 0.00034
Tl4 -0.00053 0.00021 -0.00175
Tl5 0.00024 0.00067 -0.00015
Tl6 0.00008 -0.00044 -0.00004
Tl7 -0.00079 -0.00275 -0.00030
Tl8 0.00032 0.00015 -0.00033
Po1 -0.00010 0.00009 0.00053
Po2 -0.00008 -0.00016 -0.00036
Po3 -0.00008 -0.00093 -0.00089
Po4 -0.00051 0.00021 0.00060
Po5 -0.00009 0.00005 -0.00092
Po6 -0.00386 -0.00730 0.00200
Po7 0.00035 0.00039 -0.00410
Po8 0.00012 0.00036 -0.00026
Po9 -0.00510 -0.00243 0.00096
Po10 -0.00052 0.00904 -0.01683
Po11 -0.00092 0.00022 0.00023
Po12 0.00040 0.00017 0.00023
Po13 0.00015 0.00031 0.00094
Po14 0.00013 -0.00033 -0.00005
Po15 -0.00015 -0.00032 -0.00077
Po16 0.00030 0.00011 0.00012
Po17 0.00009 0.00050 -0.00030
Po18 0.00176 -0.00788 0.00144
Po19 -0.00001 0.00081 -0.00479
Po20 -0.00013 0.00030 0.00008
Po21 0.00301 -0.00274 0.00253
Po22 0.00174 -0.00094 0.00208
Po23 -0.00146 0.00473 -0.01080
Po24 0.00035 0.01098 -0.01229

P5 moved by 0.01500 0.00008 0.00007; energy -503358.682429
P1 0.02299 -0.00247 0.00194
P2 0.00039 -0.00131 0.00088
P3 -0.00046 -0.00283 -0.00036
P4 0.08437 0.03788 0.04644
P5 -0.20215 0.00702 0.00016
P6 -0.00035 0.00140 0.00031
P7 0.00007 0.00070 -0.00006
P8 0.08708 -0.04658 -0.04447
Tl1 0.00000 0.00023 0.00040
Tl2 -0.00007 -0.00104 -0.00048
Tl3 0.00004 0.00029 0.00022
Tl4 0.00008 -0.00148 0.00091
Tl5 0.00018 -0.00007 -0.00015
Tl6 -0.00002 0.00009 -0.00008
Tl7 -0.00044 0.00000 -0.00013
Tl8 0.00031 -0.00024 0.00002
Po1 -0.00019 -0.00012 0.00003
Po2 -0.00002 -0.00036 0.00001
Po3 -0.00012 -0.00009 -0.00085
Po4 -0.00007 0.00024 -0.00022
Po5 -0.00037 -0.00014 0.00016
Po6 -0.00528 -0.00026 -0.00024
Po7 -0.00103 0.00019 -0.00200
Po8 0.00005 -0.00028 -0.00028
Po9 0.00665 0.00054 -0.00207
Po10 0.00075 -0.00120 0.00518
Po11 -0.00010 -0.00027 0.00144
Po12 0.00002 -0.00085 -0.00031
Po13 0.00006 0.00039 0.00048
Po14 -0.00001 0.00015 0.00019
Po15 -0.00025 0.00001 -0.00059
Po16 0.00032 0.00022 0.00007
Po17 0.00030 0.00038 -0.00027
Po18 0.00899 -0.00022 0.00010
Po19 -0.00086 -0.00019 0.00098
Po20 -0.00006 0.00047 0.00013
Po21 -0.00187 -0.00003 0.00149
Po22 0.00081 0.00146 -0.00757
Po23 0.00005 0.00055 -0.00125
Po24 0.00024 0.00782 -0.00010

P5 moved by -0.01500 -0.00008 -0.00007; energy -503358.682363
P1 -0.02301 0.00213 -0.00076
P2 -0.00065 0.00051 -0.00026
P3 0.00059 0.00222 0.00076
P4 -0.08779 -0.04137 -0.05034
P5 0.20333 -0.00121 0.00721
P6 0.00039 -0.00187 0.00019
P7 0.00009 -0.00083 0.00024
P8 -0.08371 0.04340 0.04179
Tl1 -0.00007 0.00011 0.00005
Tl2 0.00000 0.00131 0.00076
Tl3 0.00004 -0.00008 0.00013
Tl4 -0.00058 0.00147 -0.00084
Tl5 0.00018 -0.00017 -0.00023
Tl6 0.00004 -0.00015 -0.00027
Tl7 -0.00051 0.00024 -0.00032
Tl8 0.00037 -0.00005 -0.00014
Po1 0.00014 0.00003 -0.00011
Po2 0.00007 0.00016 0.00004
Po3 -0.00008 0.00003 0.00027
Po4 0.00041 0.00005 -0.00050
Po5 -0.00043 -0.00040 -0.00005
Po6 0.00519 0.00023 0.00084
Po7 0.00083 -0.00021 0.00202
Po8 0.00006 -0.00015 0.00003
Po9 -0.00684 0.00019 0.00209
Po10 -0.00103 0.00167 -0.00572
Po11 0.00041 -0.00030 -0.00143
Po12 -0.00001 0.00123 0.00011
Po13 -0.00007 0.00014 -0.00042
Po14 0.00005 -0.00009 0.00035
Po15 0.00005 -0.00021 -0.00007
Po16 -0.00022 0.00002 -0.00079
Po17 0.00019 -0.00032 0.00051
Po18 -0.00907 0.00022 -0.00022
Po19 0.00065 0.00012 -0.00094
Po20 -0.00014 -0.00042 -0.00011
Po21 0.00212 0.00043 -0.00160
Po22 -0.00074 -0.00145 0.00735
Po23 0.00006 -0.00064 0.00113
Po24 -0.00030 -0.00600 -0.00072

P5 moved by -0.00355 0.01457 0.00023; energy -503358.682702
P1 -0.00343 -0.01026 -0.01143
P2 0.00023 0.00067 0.00089
P3 -0.00234 0.00255 -0.00246
P4 0.01506 0.03764 0.02141
P5 0.05175 -0.14370 -0.04348
P6 0.00224 0.01189 -0.00197
P7 0.00042 0.00075 -0.00170
P8 -0.06732 0.06531 0.04724
Tl1 0.00010 -0.00024 0.00010
Tl2 -0.00097 -0.00075 0.00003
Tl3 0.00019 0.00004 0.00014
Tl4 -0.00100 0.00262 -0.00083
Tl5 0.00023 0.00002 -0.00049
Tl6 -0.00003 -0.00009 -0.00020
Tl7 -0.00053 0.00019 -0.00056
Tl8 -0.00059 -0.00056 0.00117
Po1 -0.00001 0.00001 0.00018
Po2 0.00015 -0.00004 0.00054
Po3 -0.00004 0.00018 -0.00009
Po4 0.00086 0.00074 0.00014
Po5 -0.00059 0.00006 -0.00021
Po6 -0.00015 -0.00071 0.00054
Po7 0.00021 -0.00267 -0.00074
Po8 0.00005 -0.00058 -0.00019
Po9 -0.00068 0.01178 -0.00968
Po10 -0.00108 -0.00194 0.00475
Po11 0.00007 -0.00019 -0.00228
Po12 -0.00006 0.00053 0.00022
Po13 -0.00002 0.00019 -0.00017
Po14 -0.00025 0.00035 0.00037
Po15 0.00022 -0.00057 -0.00009
Po16 -0.00062 0.00052 0.00296
Po17 0.00062 0.00041 -0.00205
Po18 -0.00024 0.02697 -0.00896
Po19 0.00026 0.00007 0.00037
Po20 -0.00001 -0.00063 -0.00019
Po21 0.00074 0.00117 -0.00148
Po22 0.00172 -0.00278 0.00710
Po23 -0.00034 0.00100 -0.00294
Po24 0.00522 0.00002 0.00413

P5 moved by 0.00355 -0.01457 -0.00023; energy -503358.682841
P1 0.00342 0.00999 0.01273
P2 -0.00050 -0.00155 -0.00027
P3 0.00238 -0.00311 0.00276
P4 -0.01477 -0.03792 -0.02214
P5 -0.05408 0.14222 0.04719
P6 -0.00213 -0.01191 0.00236
P7 -0.00021 -0.00085 0.00185
P8 0.07036 -0.06668 -0.04935
Tl1 -0.00016 0.00058 0.00035
Tl2 0.00091 0.00107 0.00029
Tl3 -0.00010 0.00017 0.00023
Tl4 0.00051 -0.00270 0.00090
Tl5 0.00014 -0.00025 0.00013
Tl6 0.00006 0.00004 -0.00014
Tl7 -0.00043 0.00004 0.00011
Tl8 0.00125 0.00027 -0.00129
Po1 -0.00003 -0.00011 -0.00024
Po2 -0.00010 -0.00019 -0.00049
Po3 -0.00015 -0.00026 -0.00047
Po4 -0.00055 -0.00046 -0.00086
Po5 -0.00022 -0.00059 0.00033
Po6 0.00009 0.00067 0.00010
Po7 -0.00040 0.00263 0.00062
Po8 0.00007 0.00015 -0.00007
Po9 0.00048 -0.01089 0.00999
Po10 0.00083 0.00239 -0.00521
Po11 0.00024 -0.00037 0.00228
Po12 0.00007 -0.00017 -0.00041
Po13 0.00002 0.00035 0.00024
Po14 0.00029 -0.00029 0.00017
Po15 -0.00041 0.00034 -0.00055
Po16 0.00073 -0.00029 -0.00364
Po17 -0.00012 -0.00032 0.00225
Po18 0.00028 -0.02522 0.00851
Po19 -0.00047 -0.00013 -0.00033
Po20 -0.00019 0.00069 0.00020
Po21 -0.00056 -0.00074 0.00132
Po22 -0.00166 0.00280 -0.00732
Po23 0.00044 -0.00107 0.00282
Po24 -0.00531 0.00168 -0.00489

P5 moved by -0.00014 -0.00190 0.01488; energy -503358.682914
P1 -0.00137 -0.01178 -0.01139
P2 -0.00036 0.00038 0.00087
P3 0.00096 -0.00384 -0.00024
P4 0.04286 0.02661 0.05496
P5 -0.00047 -0.02521 -0.14069
P6 0.00009 -0.00400 -0.00192
P7 -0.00036 -0.00062 0.00016
P8 -0.03318 0.02805 0.04521
Tl1 -0.00014 0.00021 0.00013
Tl2 0.00003 0.00145 0.00083
Tl3 -0.00005 0.00020 0.00015
Tl4 0.00079 -0.00108 -0.00164
Tl5 0.00030 -0.00045 -0.00020
Tl6 -0.00053 -0.00117 -0.00005
Tl7 -0.00041 -0.00040 -0.00003
Tl8 -0.00002 0.00151 -0.00029
Po1 -0.00006 0.00053 0.00033
Po2 0.00014 0.00041 -0.00035
Po3 -0.00023 -0.00012 -0.00093
Po4 0.00008 0.00013 -0.00032
Po5 -0.00022 -0.00031 -0.00009
Po6 0.00030 -0.00328 0.00293
Po7 -0.00093 -0.00096 0.00934
Po8 0.00016 0.00055 -0.00042
Po9 -0.00216 -0.00838 0.02526
Po10 0.00376 0.00413 -0.00005
Po11 0.00032 -0.00101 0.00206
Po12 -0.00006 -0.00001 -0.00066
Po13 0.00011 0.00010 0.00072
Po14 0.00008 -0.00092 0.00001
Po15 0.00002 -0.00043 -0.00029
Po16 0.00015 0.00042 -0.00026
Po17 0.00024 0.00025 -0.00010
Po18 -0.00115 -0.00981 0.01161
Po19 -0.00131 -0.00020 -0.00055
Po20 -0.00007 -0.00056 -0.00025
Po21 0.00109 0.00068 -0.00149
Po22 -0.00573 0.00276 0.00480
Po23 -0.00020 -0.00181 0.00369
Po24 -0.00246 0.00795 -0.00078

P5 moved by 0.00014 0.00190 -0.01488; energy -503358.682879
P1 0.00131 0.01147 0.01270
P2 0.00010 -0.00117 -0.00026
P3 -0.00084 0.00322 0.00066
P4 -0.04382 -0.02840 -0.05555
P5 0.00213 0.02742 0.13969
P6 -0.00005 0.00341 0.00238
P7 0.00050 0.00052 0.00004
P8 0.03386 -0.02914 -0.04481
Tl1 0.00008 0.00012 0.00031
Tl2 -0.00009 -0.00114 -0.00055
Tl3 0.00013 0.00001 0.00021
Tl4 -0.00126 0.00106 0.00166
Tl5 0.00006 0.00021 -0.00016
Tl6 0.00055 0.00109 -0.00030
Tl7 -0.00055 0.00064 -0.00042
Tl8 0.00068 -0.00177 0.00017
Po1 0.00003 -0.00061 -0.00039
Po2 -0.00009 -0.00060 0.00038
Po3 0.00003 0.00005 0.00032
Po4 0.00024 0.00015 -0.00040
Po5 -0.00058 -0.00024 0.00021
Po6 -0.00031 0.00317 -0.00233
Po7 0.00069 0.00093 -0.00876
Po8 -0.00005 -0.00095 0.00016
Po9 0.00178 0.00857 -0.02375
Po10 -0.00410 -0.00365 -0.00055
Po11 0.00000 0.00042 -0.00203
Po12 0.00007 0.00041 0.00045
Po13 -0.00012 0.00043 -0.00064
Po14 -0.00005 0.00095 0.00053
Po15 -0.00023 0.00022 -0.00038
Po16 -0.00005 -0.00019 -0.00043
Po17 0.00026 -0.00019 0.00032
Po18 0.00105 0.01027 -0.01150
Po19 0.00107 0.00014 0.00056
Po20 -0.00012 0.00060 0.00025
Po21 -0.00087 -0.00030 0.00128
Po22 0.00588 -0.00276 -0.00516
Po23 0.00030 0.00172 -0.00385
Po24 0.00238 -0.00613 -0.00003

P6 moved by 0.01500 0.00008 0.00007; energy -503358.682352
P1 0.00065 -0.00067 0.00133
P2 0.02231 -0.00245 0.00236
P3 0.08684 0.04449 0.04356
P4 -0.00063 -0.00244 -0.00106
P5 0.00016 0.00215 0.00071
P6 -0.20037 0.00148 -0.00364
P7 0.08229 -0.04778 -0.03795
P8 -0.00005 0.00085 0.00012
Tl1 -0.00018 0.00008 0.00030
Tl2 0.00041 -0.00151 0.00101
Tl3 0.00007 0.00023 0.00009
Tl4 -0.00020 -0.00081 -0.00037
Tl5 0.00009 -0.00021 -0.00035
Tl6 -0.00002 -0.00009 -0.00009
Tl7 -0.00045 0.00032 -0.00031
Tl8 0.00028 -0.00014 0.00009
Po1 -0.00051 -0.00027 0.00132
Po2 -0.00001 -0.00003 0.00004
Po3 0.00112 -0.00084 0.00454
Po4 -0.00168 -0.00038 0.00179
Po5 -0.00027 -0.00022 0.00012
Po6 -0.00483 -0.00105 -0.00037
Po7 -0.00006 0.00002 -0.00044
Po8 0.00008 -0.00039 -0.00005
Po9 0.00015 0.00058 0.00047
Po10 -0.00008 0.00050 -0.00074
Po11 0.00007 -0.00042 -0.00004
Po12 0.00019 0.00062 0.00006
Po13 0.00021 0.00046 -0.00080
Po14 0.00009 -0.00043 0.00015
Po15 -0.00012 0.00046 -0.00640
Po16 0.00708 0.00096 -0.00360
Po17 -0.00130 0.00059 -0.00132
Po18 0.00817 -0.00091 -0.00068
Po19 -0.00003 0.00026 0.00007
Po20 -0.00006 0.00019 0.00007
Po21 -0.00002 0.00006 -0.00014
Po22 -0.00024 -0.00005 -0.00030
Po23 -0.00001 -0.00038 0.00040
Po24 0.00087 0.00717 0.00012

P6 moved by -0.01500 -0.00008 -0.00007; energy -503358.682477
P1 -0.00064 0.00044 0.00004
P2 -0.02253 0.00181 -0.00164
P3 -0.08296 -0.04208 -0.04006
P4 0.00092 0.00171 0.00055
P5 0.00092 -0.00225 0.00007
P6 0.20022 -0.00834 -0.00178
P7 -0.08568 0.05092 0.04078
P8 -0.00022 -0.00100 0.00012
Tl1 0.00011 0.00024 0.00014
Tl2 -0.00048 0.00178 -0.00076
Tl3 0.00001 -0.00004 0.00027
Tl4 -0.00030 0.00080 0.00040
Tl5 0.00028 -0.00001 -0.00002
Tl6 0.00004 0.00004 -0.00026
Tl7 -0.00051 -0.00008 -0.00014
Tl8 0.00040 -0.00014 -0.00021
Po1 0.00047 0.00018 -0.00132
Po2 0.00005 -0.00018 0.00001
Po3 -0.00129 0.00077 -0.00519
Po4 0.00193 0.00068 -0.00250
Po5 -0.00055 -0.00030 -0.00006
Po6 0.00491 0.00082 0.00105
Po7 -0.00015 -0.00005 0.00043
Po8 0.00004 -0.00004 -0.00021
Po9 -0.00031 0.00021 -0.00037
Po10 -0.00016 0.00000 0.00016
Po11 0.00024 -0.00015 0.00012
Po12 -0.00018 -0.00025 -0.00025
Po13 -0.00022 0.00010 0.00092
Po14 -0.00005 0.00049 0.00039
Po15 -0.00009 -0.00067 0.00571
Po16 -0.00698 -0.00070 0.00296
Po17 0.00179 -0.00053 0.00152
Po18 -0.00839 0.00100 0.00056
Po19 -0.00019 -0.00032 -0.00006
Po20 -0.00014 -0.00014 -0.00007
Po21 0.00019 0.00036 -0.00001
Po22 0.00029 0.00008 0.00005
Po23 0.00011 0.00028 -0.00046
Po24 -0.00088 -0.00541 -0.00082

P6 moved by -0.00355 0.01457 0.00023; energy -503358.682821
P1 0.00037 0.00071 0.00116
P2 -0.00404 -0.01228 -0.01330
P3 0.01875 0.04240 0.02338
P4 -0.00252 0.00285 -0.00281
P5 0.00214 0.01150 -0.00179
P6 0.05505 -0.14691 -0.04617
P7 -0.07394 0.07416 0.04761
P8 0.00024 0.00072 -0.00115
Tl1 -0.00004 -0.00007 0.00052
Tl2 -0.00150 0.00234 -0.00033
Tl3 0.00003 0.00015 0.00009
Tl4 -0.00063 -0.00076 -0.00043
Tl5 0.00014 -0.00024 0.00040
Tl6 0.00002 0.00016 -0.00048
Tl7 -0.00101 -0.00034 -0.00063
Tl8 0.00082 -0.00033 -0.00068
Po1 -0.00015 0.00036 -0.00228
Po2 -0.00012 -0.00003 0.00003
Po3 -0.00070 -0.00131 0.00550
Po4 0.00144 0.00208 -0.00239
Po5 -0.00063 -0.00155 0.00081
Po6 0.00022 -0.00078 0.00040
Po7 -0.00015 -0.00013 -0.00205
Po8 0.00012 -0.00051 -0.00006
Po9 -0.00068 0.00171 0.00300
Po10 -0.00007 0.00078 0.00015
Po11 0.00036 -0.00023 0.00067
Po12 0.00046 0.00036 0.00062
Po13 -0.00040 0.00036 -0.00226
Po14 0.00024 0.00069 0.00024
Po15 0.00214 -0.00170 0.00792
Po16 -0.00150 0.01013 -0.00667
Po17 0.00140 -0.00085 -0.00373
Po18 -0.00106 0.01786 -0.00835
Po19 -0.00004 -0.00011 0.00014
Po20 -0.00005 -0.00027 0.00014
Po21 0.00040 0.00023 -0.00013
Po22 0.00019 -0.00014 -0.00043
Po23 -0.00038 0.00000 -0.00031
Po24 0.00509 -0.00103 0.00371

P6 moved by 0.00355 -0.01457 -0.00023; energy -503358.682665
P1 -0.00035 -0.00088 0.00021
P2 0.00376 0.01146 0.01394
P3 -0.01853 -0.04336 -0.02262
P4 0.00288 -0.00365 0.00241
P5 -0.00112 -0.01203 0.00254
P6 -0.05129 0.14669 0.04341
P7 0.07043 -0.07257 -0.04507
P8 -0.00055 -0.00092 0.00140
Tl1 -0.00002 0.00040 -0.00008
Tl2 0.00140 -0.00200 0.00060
Tl3 0.00005 0.00002 0.00028
Tl4 0.00013 0.00072 0.00043
Tl5 0.00022 0.00003 -0.00076
Tl6 0.00001 -0.00022 0.00012
Tl7 0.00005 0.00059 0.00019
Tl8 -0.00016 0.00005 0.00056
Po1 0.00012 -0.00046 0.00222
Po2 0.00017 -0.00018 0.00002
Po3 0.00050 0.00126 -0.00619
Po4 -0.00110 -0.00179 0.00165
Po5 -0.00019 0.00101 -0.00070
Po6 -0.00019 0.00064 0.00031
Po7 -0.00006 0.00010 0.00207
Po8 0.00000 0.00009 -0.00018
Po9 0.00051 -0.00091 -0.00291
Po10 -0.00018 -0.00027 -0.00074
Po11 -0.00003 -0.00035 -0.00062
Po12 -0.00044 0.00000 -0.00079
Po13 0.00039 0.00017 0.00239
Po14 -0.00020 -0.00063 0.00030
Po15 -0.00235 0.00149 -0.00854
Po16 0.00166 -0.00997 0.00567
Po17 -0.00094 0.00088 0.00409
Po18 0.00075 -0.01895 0.00878
Po19 -0.00019 0.00005 -0.00013
Po20 -0.00015 0.00031 -0.00013
Po21 -0.00021 0.00019 -0.00002
Po22 -0.00015 0.00020 0.00020
Po23 0.00047 -0.00009 0.00024
Po24 -0.00508 0.00290 -0.00447

P6 moved by -0.00014 -0.00190 0.01488; energy -503358.682898
P1 -0.00059 0.00025 0.00134
P2 -0.00151 -0.01151 -0.00832
P3 0.03935 0.02632 0.04806
P4 0.00130 -0.00440 -0.00068
P5 0.00043 -0.00380 -0.00176
P6 0.00088 -0.02592 -0.12568
P7 -0.03101 0.02919 0.04137
P8 -0.00005 -0.00132 0.00005
Tl1 -0.00059 0.00085 0.00001
Tl2 0.00137 0.00050 -0.00140
Tl3 0.00011 -0.00077 0.00015
Tl4 0.00011 0.00030 0.00066
Tl5 0.00030 0.00105 -0.00012
Tl6 0.00001 -0.00051 -0.00001
Tl7 -0.00065 -0.00036 0.00076
Tl8 0.00037 0.00002 -0.00014
Po1 -0.00003 -0.00059 0.00235
Po2 -0.00007 -0.00027 -0.00021
Po3 0.00277 0.00322 -0.00198
Po4 0.00178 0.00046 -0.00183
Po5 -0.00243 -0.00066 -0.00055
Po6 0.00009 -0.00176 0.00171
Po7 -0.00026 0.00000 0.00012
Po8 0.00017 0.00012 -0.00002
Po9 0.00007 0.00083 -0.00028
Po10 0.00007 0.00040 -0.00083
Po11 0.00041 -0.00018 0.00009
Po12 -0.00044 -0.00019 -0.00048
Po13 0.00005 -0.00078 0.00449
Po14 0.00010 0.00004 0.00020
Po15 -0.00531 0.00325 0.00192
Po16 -0.00097 -0.00754 0.01916
Po17 -0.00135 -0.00463 0.00930
Po18 -0.00131 -0.00940 0.01293
Po19 -0.00001 -0.00009 -0.00007
Po20 -0.00022 0.00016 0.00008
Po21 0.00006 0.00029 -0.00005
Po22 -0.00011 -0.00015 0.00031
Po23 0.00022 -0.00068 0.00041
Po24 -0.00311 0.00823 -0.00098

P6 moved by 0.00014 0.00190 -0.01488; energy -503358.683090
P1 0.00059 -0.00050 0.00004
P2 0.00133 0.01079 0.00906
P3 -0.03839 -0.02615 -0.04786
P4 -0.00101 0.00367 0.00016
P5 0.00066 0.00375 0.00257
P6 -0.00128 0.02383 0.12834
P7 0.03056 -0.02865 -0.04161
P8 -0.00020 0.00114 0.00017
Tl1 0.00053 -0.00053 0.00042
Tl2 -0.00147 -0.00024 0.00169
Tl3 -0.00003 0.00097 0.00020
Tl4 -0.00060 -0.00035 -0.00062
Tl5 0.00006 -0.00130 -0.00027
Tl6 0.00002 0.00044 -0.00034
Tl7 -0.00030 0.00062 -0.00123
Tl8 0.00031 -0.00029 0.00003
Po1 -0.00003 0.00052 -0.00241
Po2 0.00012 0.00006 0.00025
Po3 -0.00287 -0.00329 0.00139
Po4 -0.00149 -0.00018 0.00116
Po5 0.00165 0.00011 0.00063
Po6 -0.00012 0.00165 -0.00107
Po7 0.00006 -0.00003 -0.00013
Po8 -0.00006 -0.00054 -0.00022
Po9 -0.00022 -0.00004 0.00038
Po10 -0.00032 0.00008 0.00027
Po11 -0.00011 -0.00038 -0.00003
Po12 0.00045 0.00057 0.00031
Po13 -0.00005 0.00133 -0.00434
Po14 -0.00006 0.00002 0.00035
Po15 0.00502 -0.00347 -0.00243
Po16 0.00121 0.00826 -0.02128
Po17 0.00191 0.00490 -0.00959
Po18 0.00110 0.00889 -0.01306
Po19 -0.00022 0.00003 0.00008
Po20 0.00003 -0.00011 -0.00007
Po21 0.00011 0.00012 -0.00010
Po22 0.00016 0.00018 -0.00054
Po23 -0.00012 0.00059 -0.00049
Po24 0.00309 -0.00650 0.00025

P7 moved by 0.01500 0.00008 0.00007; energy -503358.682424
P1 -0.00022 0.00012 0.00064
P2 0.08125 0.04615 0.03829
P3 0.02171 -0.00043 0.00008
P4 0.00101 -0.00038 -0.00041
P5 0.00053 0.00024 0.00000
P6 0.08581 -0.05452 -0.03771
P7 -0.19644 0.00618 -0.00139
P8 -0.00085 -0.00009 0.00028
Tl1 0.00000 0.00030 0.00013
Tl2 0.00006 0.00052 0.00033
Tl3 0.00000 0.00003 0.00010
Tl4 0.00009 0.00014 0.00010
Tl5 0.00026 -0.00003 -0.00027
Tl6 -0.00020 -0.00019 0.00001
Tl7 -0.00030 0.00033 -0.00011
Tl8 0.00034 -0.00021 0.00009
Po1 -0.00142 -0.00066 0.00368
Po2 -0.00003 -0.00015 -0.00012
Po3 -0.00146 -0.00007 -0.00128
Po4 0.00113 0.00015 0.00574
Po5 -0.00091 0.00025 -0.00137
Po6 0.00053 0.00264 0.00070
Po7 -0.00024 -0.00014 -0.00023
Po8 0.00018 -0.00035 -0.00014
Po9 -0.00016 0.00035 0.00038
Po10 -0.00010 0.00033 -0.00029
Po11 0.00038 -0.00024 0.00043
Po12 -0.00055 -0.00008 -0.00061
Po13 0.00028 0.00044 -0.00044
Po14 0.00006 -0.00050 0.00001
Po15 0.00525 0.00108 -0.00104
Po16 0.00161 0.00108 -0.00569
Po17 0.00058 -0.00062 0.00098
Po18 0.00133 -0.00298 -0.00001
Po19 -0.00010 0.00022 0.00026
Po20 -0.00011 0.00021 0.00015
Po21 0.00022 0.00005 -0.00049
Po22 0.00007 0.00004 -0.00001
Po23 0.00000 -0.00036 -0.00008
Po24 0.00038 0.00116 -0.00061

P7 moved by -0.01500 -0.00008 -0.00007; energy -503358.682458
P1 0.00022 -0.00038 0.00072
P2 -0.08510 -0.05013 -0.04056
P3 -0.02161 -0.00040 0.00023
P4 -0.00071 -0.00040 -0.00008
P5 0.00055 -0.00041 0.00079
P6 -0.08217 0.05078 0.03555
P7 0.19664 0.00059 0.00712
P8 0.00059 -0.00009 -0.00003
Tl1 -0.00006 0.00004 0.00030
Tl2 -0.00014 -0.00033 -0.00001
Tl3 0.00008 0.00017 0.00026
Tl4 -0.00058 -0.00016 -0.00006
Tl5 0.00010 -0.00020 -0.00009
Tl6 0.00022 0.00011 -0.00036
Tl7 -0.00065 -0.00009 -0.00035
Tl8 0.00033 -0.00005 -0.00019
Po1 0.00138 0.00059 -0.00375
Po2 0.00007 -0.00006 0.00017
Po3 0.00118 -0.00001 0.00068
Po4 -0.00084 0.00008 -0.00645
Po5 0.00012 -0.00077 0.00144
Po6 -0.00058 -0.00273 -0.00007
Po7 0.00004 0.00010 0.00024
Po8 -0.00007 -0.00006 -0.00011
Po9 0.00001 0.00043 -0.00031
Po10 -0.00015 0.00016 -0.00028
Po11 -0.00007 -0.00032 -0.00036
Po12 0.00056 0.00042 0.00044
Po13 -0.00031 0.00009 0.00054
Po14 -0.00002 0.00056 0.00055
Po15 -0.00537 -0.00134 0.00043
Po16 -0.00150 -0.00086 0.00505
Po17 -0.00010 0.00071 -0.00082
Po18 -0.00145 0.00308 -0.00011
Po19 -0.00013 -0.00030 -0.00025
Po20 -0.00009 -0.00016 -0.00014
Po21 -0.00005 0.00037 0.00034
Po22 -0.00003 0.00000 -0.00024
Po23 0.00011 0.00028 0.00001
Po24 -0.00043 0.00070 -0.00017

P7 moved by -0.00355 0.01457 0.00023; energy -503358.682920
P1 -0.00116 0.00145 -0.00006
P2 0.02771 0.04729 0.02837
P3 -0.00386 -0.01409 -0.01357
P4 0.00028 -0.00094 -0.00253
P5 0.00128 0.00080 0.00005
P6 -0.06720 0.07311 0.04415
P7 0.04852 -0.12780 -0.05547
P8 0.00011 0.00034 -0.00049
Tl1 0.00005 0.00050 -0.00004
Tl2 0.00059 0.00640 -0.00837
Tl3 0.00003 0.00061 0.00000
Tl4 -0.00123 0.00318 0.00335
Tl5 0.00028 -0.00039 -0.00028
Tl6 0.00001 -0.00081 -0.00006
Tl7 -0.00080 -0.00043 -0.00004
Tl8 0.00023 -0.00024 0.00030
Po1 0.00005 -0.00248 -0.00168
Po2 0.00003 -0.00032 -0.00018
Po3 -0.00005 0.00109 -0.00168
Po4 -0.00213 -0.00172 0.00483
Po5 0.00023 0.00201 -0.00212
Po6 0.00399 -0.00113 0.00460
Po7 -0.00039 -0.00033 -0.00044
Po8 0.00008 0.00020 -0.00005
Po9 -0.00018 0.00142 0.00056
Po10 -0.00009 0.00031 0.00013
Po11 -0.00006 -0.00178 0.00052
Po12 0.00023 0.00163 -0.00117
Po13 -0.00009 0.00040 0.00115
Po14 -0.00022 -0.00062 0.00001
Po15 -0.00142 0.00930 -0.00742
Po16 0.00000 -0.00202 0.00632
Po17 0.00058 0.00083 -0.00197
Po18 -0.00549 0.00167 0.00353
Po19 0.00036 -0.00019 -0.00097
Po20 -0.00015 0.00060 0.00028
Po21 0.00007 0.00129 0.00095
Po22 -0.00015 -0.00023 -0.00083
Po23 0.00009 -0.00006 0.00007
Po24 -0.00013 0.00114 0.00031

P7 moved by 0.00355 -0.01457 -0.00023; energy -503358.682847
P1 0.00118 -0.00169 0.00139
P2 -0.02822 -0.04769 -0.02816
P3 0.00399 0.01359 0.01404
P4 0.00001 0.00024 0.00207
P5 -0.00020 -0.00096 0.00071
P6 0.07084 -0.07521 -0.04610
P7 -0.05178 0.12874 0.05858
P8 -0.00037 -0.00056 0.00072
Tl1 -0.00011 -0.00017 0.00048
Tl2 -0.00065 -0.00588 0.00824
Tl3 0.00005 -0.00041 0.00037
Tl4 0.00072 -0.00309 -0.00321
Tl5 0.00008 0.00017 -0.00007
Tl6 0.00002 0.00074 -0.00029
Tl7 -0.00016 0.00066 -0.00041
Tl8 0.00045 -0.00003 -0.00041
Po1 -0.00009 0.00239 0.00145
Po2 0.00001 0.00012 0.00022
Po3 -0.00018 -0.00117 0.00108
Po4 0.00246 0.00198 -0.00554
Po5 -0.00104 -0.00255 0.00223
Po6 -0.00410 0.00093 -0.00396
Po7 0.00019 0.00030 0.00044
Po8 0.00003 -0.00062 -0.00021
Po9 0.00003 -0.00064 -0.00046
Po10 -0.00016 0.00018 -0.00072
Po11 0.00037 0.00119 -0.00045
Po12 -0.00021 -0.00123 0.00103
Po13 0.00005 0.00013 -0.00109
Po14 0.00026 0.00070 0.00053
Po15 0.00130 -0.00944 0.00708
Po16 0.00011 0.00222 -0.00701
Po17 -0.00009 -0.00074 0.00216
Po18 0.00548 -0.00171 -0.00367
Po19 -0.00059 0.00011 0.00097
Po20 -0.00005 -0.00056 -0.00029
Po21 0.00010 -0.00086 -0.00108
Po22 0.00020 0.00028 0.00058
Po23 0.00001 -0.00001 -0.00013
Po24 0.00008 0.00054 -0.00106

P7 moved by -0.00014 -0.00190 0.01488; energy -503358.683102
P1 -0.00009 -0.00199 0.00021
P2 0.03214 0.02701 0.04430
P3 -0.00025 -0.00992 -0.00931
P4 -0.00001 -0.00113 0.00050
P5 0.00030 -0.00205 0.00028
P6 -0.03360 0.02905 0.04199
P7 -0.00189 -0.04002 -0.11178
P8 -0.00009 -0.00064 0.00126
Tl1 -0.00021 -0.00041 0.00023
Tl2 -0.00029 -0.00608 0.00880
Tl3 -0.00014 -0.00020 -0.00036
Tl4 -0.00075 0.00094 -0.00131
Tl5 -0.00005 -0.00009 -0.00045
Tl6 0.00039 0.00069 -0.00021
Tl7 -0.00014 0.00050 -0.00019
Tl8 0.00012 -0.00130 0.00055
Po1 0.00038 -0.00129 0.01150
Po2 0.00032 0.00003 0.00003
Po3 -0.00143 0.00002 -0.00105
Po4 0.00591 0.00448 0.00189
Po5 0.00005 -0.00201 0.00125
Po6 -0.00110 0.00464 -0.00086
Po7 -0.00012 0.00038 0.00024
Po8 0.00018 -0.00068 -0.00011
Po9 -0.00035 0.00055 -0.00026
Po10 -0.00009 0.00013 -0.00009
Po11 0.00043 0.00149 -0.00028
Po12 -0.00025 -0.00139 0.00013
Po13 0.00198 0.00026 -0.00050
Po14 -0.00021 -0.00138 -0.00004
Po15 -0.00014 -0.00911 0.01066
Po16 -0.00396 0.00473 0.00012
Po17 0.00015 -0.00199 0.00401
Po18 0.00251 0.00482 -0.00154
Po19 -0.00010 0.00068 0.00042
Po20 -0.00004 0.00036 0.00039
Po21 0.00040 0.00087 -0.00030
Po22 0.00012 0.00014 0.00038
Po23 -0.00014 -0.00027 -0.00017
Po24 0.00005 0.00017 -0.00027

P7 moved by 0.00014 0.00190 -0.01488; energy -503358.683151
P1 0.00009 0.00174 0.00116
P2 -0.03321 -0.02857 -0.04340
P3 0.00036 0.00927 0.00952
P4 0.00031 0.00036 -0.00098
P5 0.00078 0.00190 0.00052
P6 0.03426 -0.02999 -0.04108
P7 0.00209 0.04147 0.11053
P8 -0.00016 0.00047 -0.00100
Tl1 0.00015 0.00073 0.00021
Tl2 0.00021 0.00675 -0.00885
Tl3 0.00022 0.00041 0.00073
Tl4 0.00027 -0.00105 0.00129
Tl5 0.00041 -0.00014 0.00008
Tl6 -0.00035 -0.00073 -0.00015
Tl7 -0.00081 -0.00027 -0.00026
Tl8 0.00055 0.00099 -0.00064
Po1 -0.00039 0.00119 -0.01113
Po2 -0.00027 -0.00023 0.00001
Po3 0.00118 -0.00010 0.00042
Po4 -0.00571 -0.00420 -0.00277
Po5 -0.00089 0.00146 -0.00112
Po6 0.00108 -0.00473 0.00149
Po7 -0.00009 -0.00039 -0.00023
Po8 -0.00007 0.00024 -0.00015
Po9 0.00018 0.00025 0.00034
Po10 -0.00016 0.00036 -0.00047
Po11 -0.00012 -0.00206 0.00034
Po12 0.00026 0.00173 -0.00031
Po13 -0.00195 0.00028 0.00056
Po14 0.00024 0.00144 0.00059
Po15 0.00012 0.00837 -0.01022
Po16 0.00418 -0.00450 -0.00090
Po17 0.00034 0.00206 -0.00384
Po18 -0.00266 -0.00474 0.00142
Po19 -0.00013 -0.00074 -0.00041
Po20 -0.00015 -0.00030 -0.00038
Po21 -0.00021 -0.00042 0.00015
Po22 -0.00008 -0.00009 -0.00061
Po23 0.00024 0.00017 0.00009
Po24 -0.00009 0.00161 -0.00049

P8 moved by 0.01500 0.00008 0.00007; energy -503358.682414
P1 0.08828 0.05157 0.04284
P2 -0.00021 0.00024 -0.00005
P3 0.00057 -0.00051 -0.00005
P4 0.01993 -0.00027 -0.00046
P5 0.08409 -0.04740 -0.03698
P6 0.00011 0.00022 0.00036
P7 -0.00065 0.00002 0.00013
P8 -0.19790 -0.00517 -0.00531
Tl1 -0.00003 -0.00007 0.00050
Tl2 0.00015 -0.00022 0.00003
Tl3 -0.00001 0.00035 0.00016
Tl4 -0.00034 0.00046 0.00002
Tl5 0.00026 -0.00014 -0.00012
Tl6 0.00004 -0.00003 -0.00009
Tl7 -0.00052 0.00018 -0.00019
Tl8 0.00027 -0.00009 -0.00006
Po1 0.00008 0.00016 0.00003
Po2 0.00003 0.00008 -0.00018
Po3 -0.00015 0.00006 -0.00028
Po4 0.00003 -0.00007 -0.00080
Po5 -0.00052 -0.00027 0.00020
Po6 0.00118 0.00287 0.00104
Po7 -0.00014 -0.00005 0.00054
Po8 0.00010 0.00018 -0.00008
Po9 0.00094 0.00088 -0.00434
Po10 -0.00183 0.00018 -0.00117
Po11 -0.00166 -0.00057 0.00112
Po12 0.00015 0.00009 -0.00013
Po13 -0.00001 0.00008 0.00003
Po14 -0.00012 -0.00044 0.00046
Po15 -0.00012 -0.00017 -0.00040
Po16 0.00011 -0.00005 -0.00010
Po17 0.00023 0.00008 0.00005
Po18 0.00145 -0.00343 -0.00071
Po19 -0.00039 0.00021 -0.00076
Po20 -0.00008 -0.00012 0.00001
Po21 0.00047 -0.00001 0.00458
Po22 0.00570 -0.00050 0.00166
Po23 -0.00010 0.00004 -0.00065
Po24 0.00060 0.00161 -0.00076

P8 moved by -0.01500 -0.00008 -0.00007; energy -503358.682451
P1 -0.08458 -0.04856 -0.03855
P2 -0.00004 -0.00102 0.00067
P3 -0.00047 -0.00005 0.00043
P4 -0.01965 -0.00030 0.00009
P5 -0.08670 0.05033 0.04076
P6 -0.00006 -0.00063 0.00011
P7 0.00078 -0.00012 0.00005
P8 0.19762 -0.00165 -0.00044
Tl1 -0.00004 0.00038 -0.00007
Tl2 -0.00023 0.00050 0.00025
Tl3 0.00009 -0.00013 0.00020
Tl4 -0.00014 -0.00045 -0.00003
Tl5 0.00010 -0.00010 -0.00024
Tl6 -0.00001 -0.00004 -0.00026
Tl7 -0.00042 0.00005 -0.00026
Tl8 0.00041 -0.00019 -0.00005
Po1 -0.00012 -0.00025 -0.00009
Po2 0.00001 -0.00029 0.00022
Po3 -0.00005 -0.00013 -0.00032
Po4 0.00031 0.00038 0.00007
Po5 -0.00029 -0.00029 -0.00007
Po6 -0.00116 -0.00299 -0.00038
Po7 -0.00005 0.00003 -0.00047
Po8 0.00001 -0.00060 -0.00018
Po9 -0.00112 -0.00011 0.00434
Po10 0.00163 0.00033 0.00062
Po11 0.00197 0.00000 -0.00112
Po12 -0.00014 0.00029 -0.00008
Po13 0.00000 0.00045 0.00005
Po14 0.00016 0.00048 0.00008
Po15 -0.00007 -0.00002 -0.00027
Po16 -0.00002 0.00030 -0.00056
Po17 0.00026 0.00000 0.00016
Po18 -0.00162 0.00349 0.00062
Po19 0.00016 -0.00027 0.00085
Po20 -0.00012 0.00018 -0.00001
Po21 -0.00026 0.00045 -0.00479
Po22 -0.00568 0.00055 -0.00183
Po23 0.00021 -0.00010 0.00054
Po24 -0.00066 0.00010 0.00002

P8 moved by -0.00355 0.01457 0.00023; energy -503358.682957
P1 0.02771 0.04502 0.02901
P2 -0.00113 0.00001 -0.00022
P3 -0.00011 -0.00072 -0.00168
P4 -0.00394 -0.01309 -0.01344
P5 -0.06618 0.06749 0.04617
P6 0.00091 0.00074 -0.00086
P7 0.00024 0.00040 -0.00040
P8 0.04738 -0.12263 -0.06310
Tl1 -0.00030 -0.00020 0.00052
Tl2 -0.00107 0.00735 0.00417
Tl3 0.00005 -0.00024 0.00073
Tl4 0.00078 0.00105 -0.00429
Tl5 0.00020 -0.00033 0.00023
Tl6 -0.00013 -0.00046 0.00013
Tl7 -0.00031 -0.00019 -0.00042
Tl8 0.00034 0.00035 -0.00070
Po1 -0.00002 0.00028 0.00057
Po2 -0.00015 -0.00046 -0.00033
Po3 -0.00008 0.00006 -0.00016
Po4 0.00015 0.00176 0.00079
Po5 0.00005 0.00016 -0.00075
Po6 0.00456 0.00004 0.00492
Po7 0.00028 0.00015 -0.00285
Po8 0.00014 0.00013 -0.00017
Po9 0.00006 -0.00143 0.00766
Po10 -0.00018 0.00118 -0.00097
Po11 0.00029 -0.00158 -0.00531
Po12 -0.00030 -0.00124 -0.00178
Po13 0.00001 0.00032 0.00033
Po14 0.00021 -0.00020 -0.00024
Po15 -0.00045 0.00062 -0.00083
Po16 -0.00001 0.00097 0.00029
Po17 0.00001 0.00051 -0.00032
Po18 -0.00621 0.00193 0.00517
Po19 -0.00009 0.00007 -0.00177
Po20 -0.00015 0.00042 0.00001
Po21 -0.00140 -0.00082 0.00442
Po22 -0.00102 0.01240 -0.00613
Po23 0.00001 -0.00059 0.00095
Po24 -0.00017 0.00074 0.00070

P8 moved by 0.00355 -0.01457 -0.00023; energy -503358.682915
P1 -0.02742 -0.04561 -0.02728
P2 0.00086 -0.00080 0.00087
P3 0.00022 0.00009 0.00204
P4 0.00424 0.01229 0.01292
P5 0.06409 -0.06643 -0.04310
P6 -0.00085 -0.00113 0.00134
P7 -0.00010 -0.00046 0.00055
P8 -0.04468 0.12164 0.06094
Tl1 0.00025 0.00054 -0.00008
Tl2 0.00100 -0.00730 -0.00407
Tl3 0.00003 0.00047 -0.00037
Tl4 -0.00130 -0.00114 0.00450
Tl5 0.00016 0.00009 -0.00061
Tl6 0.00016 0.00039 -0.00049
Tl7 -0.00064 0.00042 -0.00005
Tl8 0.00034 -0.00063 0.00058
Po1 -0.00003 -0.00037 -0.00065
Po2 0.00020 0.00024 0.00038
Po3 -0.00013 -0.00012 -0.00042
Po4 0.00017 -0.00147 -0.00152
Po5 -0.00085 -0.00071 0.00090
Po6 -0.00446 -0.00010 -0.00426
Po7 -0.00048 -0.00018 0.00291
Po8 -0.00003 -0.00055 -0.00007
Po9 -0.00023 0.00222 -0.00762
Po10 -0.00004 -0.00067 0.00038
Po11 0.00003 0.00096 0.00555
Po12 0.00031 0.00159 0.00155
Po13 -0.00001 0.00021 -0.00027
Po14 -0.00018 0.00025 0.00080
Po15 0.00026 -0.00083 0.00018
Po16 0.00011 -0.00073 -0.00097
Po17 0.00049 -0.00043 0.00053
Po18 0.00588 -0.00175 -0.00520
Po19 -0.00014 -0.00014 0.00182
Po20 -0.00005 -0.00037 0.00001
Po21 0.00159 0.00125 -0.00464
Po22 0.00099 -0.01236 0.00548
Po23 0.00010 0.00050 -0.00101
Po24 0.00013 0.00112 -0.00148

P8 moved by -0.00014 -0.00190 0.01488; energy -503358.683135
P1 0.03542 0.03032 0.04623
P2 -0.00030 -0.00193 0.00018
P3 -0.00023 -0.00096 0.00081
P4 0.00001 -0.01036 -0.00948
P5 -0.03817 0.03164 0.04563
P6 -0.00008 -0.00164 0.00015
P7 0.00023 -0.00071 0.00120
P8 0.00042 -0.04722 -0.10786
Tl1 0.00003 -0.00068 0.00101
Tl2 -0.00095 0.00174 -0.00041
Tl3 -0.00002 0.00145 -0.00040
Tl4 -0.00107 -0.00241 0.00459
Tl5 0.00023 -0.00042 -0.00057
Tl6 0.00011 0.00030 -0.00041
Tl7 -0.00026 0.00026 -0.00051
Tl8 0.00053 -0.00060 0.00025
Po1 -0.00012 0.00004 -0.00041
Po2 0.00014 -0.00013 0.00060
Po3 0.00016 -0.00042 -0.00012
Po4 0.00093 0.00157 -0.00067
Po5 -0.00045 -0.00125 0.00039
Po6 -0.00136 0.00480 -0.00154
Po7 0.00023 -0.00098 0.00532
Po8 -0.00010 -0.00038 -0.00004
Po9 -0.00352 0.00445 -0.00257
Po10 -0.00098 0.00078 -0.00193
Po11 0.00018 -0.00219 0.01175
Po12 -0.00022 -0.00109 0.00058
Po13 0.00005 0.00025 -0.00018
Po14 -0.00017 -0.00034 0.00103
Po15 0.00022 -0.00182 0.00017
Po16 0.00005 0.00064 -0.00047
Po17 0.00009 0.00021 0.00042
Po18 0.00187 0.00397 -0.00063
Po19 -0.00050 -0.00066 0.00304
Po20 0.00000 -0.00021 -0.00012
Po21 0.00521 0.00438 -0.00088
Po22 0.00006 -0.01037 0.00622
Po23 0.00158 0.00011 0.00019
Po24 0.00076 -0.00014 -0.00050

P8 moved by 0.00014 0.00190 -0.01488; energy -503358.683166
P1 -0.03460 -0.02981 -0.04515
P2 0.00006 0.00114 0.00043
P3 0.00034 0.00038 -0.00042
P4 0.00026 0.00963 0.00915
P5 0.03833 -0.03104 -0.04500
P6 0.00014 0.00123 0.00033
P7 -0.00009 0.00060 -0.00103
P8 -0.00041 0.04490 0.10943
Tl1 -0.00010 0.00104 -0.00060
Tl2 0.00090 -0.00138 0.00069
Tl3 0.00010 -0.00126 0.00076
Tl4 0.00054 0.00218 -0.00428
Tl5 0.00014 0.00018 0.00019
Tl6 -0.00008 -0.00036 0.00005
Tl7 -0.00070 -0.00003 0.00007
Tl8 0.00014 0.00032 -0.00035
Po1 0.00008 -0.00013 0.00034
Po2 -0.00009 -0.00007 -0.00055
Po3 -0.00036 0.00034 -0.00049
Po4 -0.00063 -0.00136 -0.00004
Po5 -0.00036 0.00074 -0.00027
Po6 0.00134 -0.00494 0.00217
Po7 -0.00042 0.00095 -0.00525
Po8 0.00021 -0.00004 -0.00022
Po9 0.00325 -0.00365 0.00270
Po10 0.00076 -0.00028 0.00139
Po11 0.00011 0.00170 -0.01222
Po12 0.00024 0.00146 -0.00083
Po13 -0.00005 0.00028 0.00025
Po14 0.00021 0.00039 -0.00048
Po15 -0.00041 0.00160 -0.00083
Po16 0.00005 -0.00042 -0.00019
Po17 0.00041 -0.00013 -0.00023
Po18 -0.00200 -0.00393 0.00052
Po19 0.00029 0.00061 -0.00305
Po20 -0.00020 0.00026 0.00012
Po21 -0.00493 -0.00395 0.00086
Po22 -0.00017 0.01110 -0.00743
Po23 -0.00150 -0.00022 -0.00025
Po24 -0.00080 0.00194 -0.00025

Tl1 moved by 0.01500 0.00008 0.00007; energy -503358.683858
P1 -0.00017 -0.00014 0.00078
P2 -0.00001 0.00024 0.00112
P3 0.00003 -0.00027 0.00027
P4 0.00014 -0.00011 0.00000
P5 0.00057 0.00005 0.00030
P6 -0.00011 -0.00023 -0.00033
P7 0.00010 0.00005 -0.00009
P8 -0.00012 -0.00037 0.00015
Tl1 -0.00927 -0.00318 -0.00188
Tl2 0.00024 0.00013 0.00026
Tl3 0.00063 -0.00091 0.00212
Tl4 -0.00021 0.00011 -0.00001
Tl5 0.00025 -0.00077 -0.00045
Tl6 0.00001 -0.00004 -0.00013
Tl7 -0.00078 -0.00099 -0.00025
Tl8 0.00048 -0.00019 0.00015
Po1 0.00001 -0.00006 -0.00024
Po2 -0.00007 -0.00012 0.00003
Po3 -0.00005 -0.00001 -0.00021
Po4 0.00069 0.00420 -0.00019
Po5 -0.00046 -0.00060 -0.00063
Po6 0.00011 -0.00054 0.00211
Po7 -0.00005 0.00013 -0.00001
Po8 0.00010 -0.00008 -0.00048
Po9 -0.00013 0.00040 -0.00002
Po10 0.00279 -0.00454 0.00095
Po11 0.00075 -0.00002 0.00225
Po12 0.00033 0.00185 0.00072
Po13 -0.00009 0.00024 -0.00011
Po14 0.00011 0.00000 0.00037
Po15 -0.00011 -0.00015 -0.00010
Po16 0.00093 -0.00088 -0.00045
Po17 0.00021 0.00035 0.00010
Po18 0.00016 0.00003 0.00018
Po19 -0.00015 0.00000 0.00002
Po20 -0.00026 0.00020 -0.00059
Po21 0.00009 0.00014 -0.00008
Po22 0.00212 0.00629 -0.00173
Po23 0.00131 -0.00075 -0.00319
Po24 -0.00012 0.00051 -0.00064

Tl1 moved by -0.01500 -0.00008 -0.00007; energy -503358.683835
P1 0.00019 -0.00010 0.00058
P2 -0.00023 -0.00104 -0.00050
P3 0.00008 -0.00031 0.00010
P4 0.00015 -0.00064 -0.00046
P5 0.00050 -0.00023 0.00048
P6 0.00017 -0.00016 0.00081
P7 0.00004 -0.00014 0.00025
P8 -0.00014 0.00019 0.00010
Tl1 0.00913 0.00373 0.00236
Tl2 -0.00032 0.00012 0.00001
Tl3 -0.00055 0.00114 -0.00180
Tl4 -0.00028 -0.00012 0.00005
Tl5 0.00011 0.00054 0.00008
Tl6 0.00002 -0.00002 -0.00022
Tl7 -0.00017 0.00123 -0.00020
Tl8 0.00019 -0.00008 -0.00026
Po1 -0.00005 -0.00003 0.00017
Po2 0.00012 -0.00009 0.00001
Po3 -0.00015 -0.00007 -0.00038
Po4 -0.00038 -0.00385 -0.00051
Po5 -0.00035 0.00008 0.00074
Po6 -0.00013 0.00041 -0.00147
Po7 -0.00015 -0.00016 0.00003
Po8 0.00001 -0.00035 0.00024
Po9 -0.00003 0.00038 0.00009
Po10 -0.00298 0.00488 -0.00149
Po11 -0.00045 -0.00057 -0.00219
Po12 -0.00032 -0.00146 -0.00092
Po13 0.00008 0.00029 0.00019
Po14 -0.00008 0.00005 0.00017
Po15 -0.00009 -0.00007 -0.00057
Po16 -0.00085 0.00114 -0.00020
Po17 0.00029 -0.00029 0.00009
Po18 -0.00030 0.00005 -0.00030
Po19 -0.00007 -0.00006 -0.00001
Po20 0.00006 -0.00016 0.00060
Po21 0.00009 0.00027 -0.00007
Po22 -0.00206 -0.00637 0.00153
Po23 -0.00118 0.00060 0.00306
Po24 0.00008 0.00128 -0.00012

Tl1 moved by -0.00355 0.01457 0.00023; energy -503358.683745
P1 0.00028 -0.00017 0.00111
P2 -0.00045 0.00008 0.00295
P3 -0.00007 -0.00040 0.00000
P4 0.00020 -0.00039 -0.00100
P5 0.00059 -0.00051 0.00041
P6 -0.00002 -0.00046 0.00102
P7 0.00019 0.00030 -0.00040
P8 -0.00034 -0.00043 -0.00076
Tl1 -0.00122 -0.02595 -0.00034
Tl2 0.00022 0.00144 0.00140
Tl3 -0.00042 0.00018 -0.00189
Tl4 -0.00022 0.00028 0.00023
Tl5 0.00033 0.00096 -0.00009
Tl6 0.00002 0.00002 0.00001
Tl7 -0.00001 0.00338 -0.00072
Tl8 0.00027 -0.00021 -0.00018
Po1 0.00000 0.00018 -0.00031
Po2 0.00009 -0.00002 -0.00013
Po3 -0.00004 -0.00021 -0.00002
Po4 0.00402 0.00710 -0.00158
Po5 -0.00078 -0.00218 -0.00073
Po6 -0.00029 -0.00054 -0.00201
Po7 -0.00012 -0.00031 0.00006
Po8 0.00001 -0.00036 0.00020
Po9 -0.00010 0.00056 0.00009
Po10 -0.00583 0.00666 -0.00176
Po11 0.00061 -0.00052 0.00185
Po12 -0.00043 0.00253 0.00199
Po13 -0.00005 0.00037 -0.00009
Po14 -0.00004 0.00011 0.00014
Po15 -0.00003 -0.00047 0.00020
Po16 -0.00085 -0.00045 -0.00046
Po17 0.00067 -0.00048 0.00014
Po18 -0.00012 -0.00048 -0.00024
Po19 -0.00009 -0.00022 0.00013
Po20 0.00035 -0.00020 0.00112
Po21 0.00004 0.00040 -0.00023
Po22 0.00495 0.00689 -0.00337
Po23 -0.00104 0.00210 0.00393
Po24 -0.00028 0.00146 -0.00061

Tl1 moved by 0.00355 -0.01457 -0.00023; energy -503358.683706
P1 -0.00027 -0.00006 0.00024
P2 0.00019 -0.00088 -0.00229
P3 0.00018 -0.00017 0.00037
P4 0.00009 -0.00036 0.00055
P5 0.00048 0.00035 0.00038
P6 0.00007 0.00005 -0.00053
P7 -0.00004 -0.00039 0.00055
P8 0.00008 0.00024 0.00103
Tl1 0.00092 0.02684 0.00077
Tl2 -0.00029 -0.00117 -0.00111
Tl3 0.00051 0.00000 0.00225
Tl4 -0.00027 -0.00029 -0.00018
Tl5 0.00004 -0.00119 -0.00030
Tl6 0.00000 -0.00009 -0.00036
Tl7 -0.00095 -0.00314 0.00026
Tl8 0.00040 -0.00006 0.00005
Po1 -0.00004 -0.00026 0.00024
Po2 -0.00004 -0.00018 0.00018
Po3 -0.00016 0.00013 -0.00057
Po4 -0.00353 -0.00640 0.00089
Po5 -0.00002 0.00163 0.00080
Po6 0.00027 0.00039 0.00263
Po7 -0.00008 0.00029 -0.00004
Po8 0.00010 -0.00006 -0.00045
Po9 -0.00005 0.00020 -0.00002
Po10 0.00591 -0.00666 0.00126
Po11 -0.00032 -0.00008 -0.00185
Po12 0.00044 -0.00212 -0.00217
Po13 0.00005 0.00016 0.00016
Po14 0.00007 -0.00006 0.00040
Po15 -0.00017 0.00026 -0.00086
Po16 0.00088 0.00074 -0.00018
Po17 -0.00018 0.00057 0.00004
Po18 -0.00002 0.00055 0.00015
Po19 -0.00014 0.00016 -0.00012
Po20 -0.00054 0.00025 -0.00111
Po21 0.00014 0.00001 0.00008
Po22 -0.00515 -0.00724 0.00321
Po23 0.00120 -0.00226 -0.00416
Po24 0.00024 0.00032 -0.00016

Tl1 moved by -0.00014 -0.00190 0.01488; energy -503358.683777
P1 -0.00034 -0.00200 0.00021
P2 0.00018 0.00203 0.00086
P3 -0.00006 -0.00041 0.00029
P4 0.00019 -0.00026 0.00030
P5 0.00071 -0.00012 0.00030
P6 0.00012 0.00016 -0.00001
P7 -0.00003 -0.00038 0.00013
P8 0.00018 0.00032 0.00110
Tl1 -0.00161 0.00291 -0.01360
Tl2 0.00000 0.00009 -0.00022
Tl3 0.00161 -0.00204 0.00407
Tl4 -0.00023 0.00015 -0.00002
Tl5 0.00028 0.00103 -0.00024
Tl6 -0.00002 0.00005 -0.00007
Tl7 -0.00063 -0.00054 -0.00006
Tl8 0.00076 -0.00044 0.00171
Po1 -0.00005 -0.00007 -0.00026
Po2 0.00018 -0.00010 0.00007
Po3 0.00005 -0.00004 -0.00009
Po4 0.00001 -0.00028 -0.00106
Po5 -0.00046 0.00022 0.00018
Po6 0.00139 -0.00060 0.01040
Po7 -0.00010 0.00008 0.00020
Po8 0.00008 -0.00016 -0.00101
Po9 -0.00008 0.00064 0.00027
Po10 0.00021 0.00044 -0.00200
Po11 0.00069 0.00019 0.00091
Po12 -0.00015 -0.00017 -0.00094
Po13 0.00003 0.00025 -0.00010
Po14 -0.00013 0.00005 0.00032
Po15 -0.00001 -0.00031 0.00003
Po16 -0.00005 0.00042 -0.00033
Po17 0.00036 0.00017 0.00023
Po18 -0.00017 0.00012 -0.00068
Po19 -0.00006 0.00004 0.00001
Po20 -0.00078 0.00039 -0.00203
Po21 0.00002 0.00027 0.00043
Po22 -0.00137 -0.00196 -0.00047
Po23 -0.00071 -0.00104 0.00141
Po24 0.00000 0.00091 -0.00018

Tl1 moved by 0.00014 0.00190 -0.01488; energy -503358.683845
P1 0.00034 0.00174 0.00114
P2 -0.00042 -0.00278 -0.00023
P3 0.00017 -0.00017 0.00008
P4 0.00011 -0.00049 -0.00076
P5 0.00037 -0.00005 0.00049
P6 -0.00006 -0.00057 0.00047
P7 0.00017 0.00028 0.00004
P8 -0.00044 -0.00051 -0.00084
Tl1 0.00144 -0.00253 0.01357
Tl2 -0.00007 0.00016 0.00048
Tl3 -0.00158 0.00229 -0.00381
Tl4 -0.00026 -0.00016 0.00006
Tl5 0.00008 -0.00126 -0.00013
Tl6 0.00004 -0.00011 -0.00028
Tl7 -0.00033 0.00075 -0.00038
Tl8 -0.00008 0.00016 -0.00183
Po1 0.00001 -0.00002 0.00020
Po2 -0.00012 -0.00011 -0.00002
Po3 -0.00025 -0.00003 -0.00051
Po4 0.00030 0.00054 0.00034
Po5 -0.00035 -0.00075 -0.00006
Po6 -0.00127 0.00041 -0.00908
Po7 -0.00010 -0.00011 -0.00019
Po8 0.00003 -0.00027 0.00076
Po9 -0.00008 0.00014 -0.00020
Po10 -0.00047 0.00012 0.00144
Po11 -0.00040 -0.00081 -0.00088
Po12 0.00016 0.00057 0.00074
Po13 -0.00004 0.00028 0.00018
Po14 0.00016 0.00000 0.00022
Po15 -0.00019 0.00009 -0.00070
Po16 0.00014 -0.00014 -0.00031
Po17 0.00014 -0.00011 -0.00004
Po18 0.00002 -0.00005 0.00057
Po19 -0.00017 -0.00011 0.00000
Po20 0.00059 -0.00034 0.00205
Po21 0.00015 0.00015 -0.00057
Po22 0.00143 0.00203 0.00021
Po23 0.00088 0.00086 -0.00158
Po24 -0.00004 0.00087 -0.00058

Tl2 moved by 0.01500 0.00008 0.00007; energy -503358.683829
P1 -0.00008 0.00032 0.00050
P2 0.00013 0.00032 -0.00134
P3 0.00005 0.00026 -0.00005
P4 -0.00086 -0.00091 -0.00032
P5 0.00050 -0.00107 0.00034
P6 0.00047 -0.00160 0.00149
P7 0.00018 0.00066 -0.00011
P8 0.00008 -0.00106 -0.00093
Tl1 0.00024 0.00051 0.00029
Tl2 -0.01462 -0.00371 -0.00079
Tl3 0.00004 0.00006 -0.00002
Tl4 -0.00021 -0.00020 -0.00025
Tl5 0.00012 0.00000 -0.00025
Tl6 -0.00005 0.00005 -0.00040
Tl7 0.00810 0.00155 -0.00299
Tl8 0.00036 -0.00010 -0.00006
Po1 -0.00012 -0.00006 -0.00021
Po2 0.00004 -0.00013 0.00024
Po3 -0.00002 -0.00003 -0.00034
Po4 0.00155 0.00551 0.00370
Po5 -0.00033 -0.00044 -0.00008
Po6 0.00021 -0.00016 0.00049
Po7 -0.00015 -0.00008 -0.00006
Po8 0.00002 -0.00025 0.00001
Po9 -0.00021 0.00040 0.00024
Po10 0.00001 0.00017 -0.00012
Po11 0.00003 -0.00126 0.00044
Po12 -0.00047 -0.00021 0.00027
Po13 0.00002 0.00035 0.00004
Po14 0.00006 0.00009 0.00032
Po15 -0.00005 -0.00005 -0.00012
Po16 0.00094 -0.00111 -0.00156
Po17 0.00003 0.00018 0.00033
Po18 0.00016 0.00061 -0.00043
Po19 -0.00007 -0.00007 -0.00001
Po20 -0.00009 0.00003 0.00009
Po21 -0.00005 0.00005 -0.00014
Po22 -0.00005 0.00016 -0.00001
Po23 -0.00023 0.00003 -0.00015
Po24 0.00430 0.00122 0.00204

Tl2 moved by -0.01500 -0.00008 -0.00007; energy -503358.683784
P1 0.00008 -0.00057 0.00086
P2 -0.00039 -0.00108 0.00195
P3 0.00006 -0.00090 0.00043
P4 0.00115 0.00020 -0.00015
P5 0.00058 0.00089 0.00045
P6 -0.00041 0.00119 -0.00101
P7 -0.00003 -0.00066 0.00021
P8 -0.00032 0.00082 0.00116
Tl1 -0.00031 -0.00017 0.00014
Tl2 0.01439 0.00402 0.00122
Tl3 0.00004 0.00016 0.00038
Tl4 -0.00026 0.00018 0.00027
Tl5 0.00025 -0.00023 -0.00013
Tl6 0.00008 -0.00012 0.00007
Tl7 -0.00892 -0.00126 0.00231
Tl8 0.00032 -0.00017 -0.00004
Po1 0.00008 -0.00002 0.00015
Po2 0.00001 -0.00008 -0.00020
Po3 -0.00018 -0.00004 -0.00026
Po4 -0.00123 -0.00535 -0.00447
Po5 -0.00048 -0.00009 0.00019
Po6 -0.00023 0.00004 0.00015
Po7 -0.00005 0.00005 0.00008
Po8 0.00009 -0.00017 -0.00026
Po9 0.00005 0.00039 -0.00016
Po10 -0.00026 0.00031 -0.00046
Po11 0.00028 0.00064 -0.00037
Po12 0.00047 0.00065 -0.00046
Po13 -0.00003 0.00018 0.00003
Po14 -0.00002 -0.00004 0.00022
Po15 -0.00014 -0.00018 -0.00057
Po16 -0.00084 0.00129 0.00089
Po17 0.00046 -0.00011 -0.00013
Po18 -0.00031 -0.00053 0.00032
Po19 -0.00015 0.00001 0.00002
Po20 -0.00011 0.00001 -0.00008
Po21 0.00022 0.00036 -0.00001
Po22 0.00009 -0.00013 -0.00021
Po23 0.00034 -0.00012 0.00008
Po24 -0.00436 0.00058 -0.00254

Tl2 moved by -0.00355 0.01457 0.00023; energy -503358.683610
P1 0.00118 -0.00118 0.00162
P2 0.00165 0.00132 0.00059
P3 0.00018 -0.00145 -0.00045
P4 0.00036 0.00019 -0.00026
P5 -0.00061 -0.00106 0.00153
P6 -0.00167 0.00186 0.00051
P7 0.00045 0.00583 -0.00507
P8 -0.00059 0.00755 0.00292
Tl1 -0.00010 0.00142 0.00032
Tl2 -0.00014 -0.02794 0.00081
Tl3 -0.00001 0.00037 0.00055
Tl4 -0.00014 -0.00124 0.00174
Tl5 0.00011 -0.00048 -0.00051
Tl6 0.00000 -0.00033 0.00028
Tl7 -0.00149 -0.00209 -0.00150
Tl8 0.00036 0.00015 0.00004
Po1 -0.00009 -0.00009 0.00198
Po2 -0.00007 -0.00030 0.00003
Po3 -0.00011 0.00031 -0.00036
Po4 0.00556 0.00919 0.00598
Po5 -0.00051 -0.00020 -0.00067
Po6 -0.00051 0.00162 -0.00050
Po7 -0.00006 0.00027 -0.00007
Po8 0.00014 -0.00010 -0.00024
Po9 -0.00004 0.00005 0.00023
Po10 0.00015 0.00024 -0.00057
Po11 0.00043 0.00126 -0.00007
Po12 -0.00120 -0.00229 -0.00286
Po13 0.00030 0.00014 0.00009
Po14 0.00011 -0.00029 0.00030
Po15 -0.00084 -0.00002 -0.00447
Po16 -0.00160 0.00231 0.00151
Po17 0.00015 -0.00026 -0.00003
Po18 0.00077 0.00169 -0.00062
Po19 -0.00018 0.00014 0.00001
Po20 -0.00013 0.00021 -0.00008
Po21 -0.00007 -0.00028 0.00006
Po22 -0.00046 0.00258 -0.00089
Po23 -0.00001 -0.00053 0.00001
Po24 -0.00128 0.00143 -0.00180

Tl2 moved by 0.00355 -0.01457 -0.00023; energy -503358.683810
P1 -0.00116 0.00094 -0.00025
P2 -0.00192 -0.00215 0.00006
P3 -0.00006 0.00090 0.00084
P4 -0.00006 -0.00096 -0.00020
P5 0.00167 0.00090 -0.00073
P6 0.00173 -0.00233 0.00000
P7 -0.00032 -0.00624 0.00556
P8 0.00031 -0.00744 -0.00247
Tl1 0.00004 -0.00107 0.00010
Tl2 0.00026 0.02872 -0.00077
Tl3 0.00009 -0.00016 -0.00020
Tl4 -0.00035 0.00120 -0.00173
Tl5 0.00026 0.00025 0.00014
Tl6 0.00002 0.00027 -0.00064
Tl7 0.00048 0.00230 0.00111
Tl8 0.00032 -0.00043 -0.00015
Po1 0.00004 0.00001 -0.00205
Po2 0.00013 0.00009 0.00002
Po3 -0.00009 -0.00039 -0.00023
Po4 -0.00545 -0.00923 -0.00693
Po5 -0.00029 -0.00032 0.00079
Po6 0.00049 -0.00174 0.00113
Po7 -0.00014 -0.00029 0.00009
Po8 -0.00003 -0.00033 -0.00001
Po9 -0.00011 0.00072 -0.00015
Po10 -0.00040 0.00026 0.00000
Po11 -0.00012 -0.00186 0.00014
Po12 0.00122 0.00271 0.00260
Po13 -0.00031 0.00040 -0.00002
Po14 -0.00008 0.00034 0.00024
Po15 0.00065 -0.00021 0.00383
Po16 0.00180 -0.00222 -0.00225
Po17 0.00035 0.00034 0.00021
Po18 -0.00091 -0.00161 0.00051
Po19 -0.00005 -0.00021 0.00000
Po20 -0.00007 -0.00016 0.00009
Po21 0.00025 0.00069 -0.00020
Po22 0.00049 -0.00249 0.00063
Po23 0.00010 0.00043 -0.00009
Po24 0.00122 0.00038 0.00105

Tl2 moved by -0.00014 -0.00190 0.01488; energy -503358.683729
P1 0.00023 -0.00045 0.00135
P2 -0.00176 -0.00112 -0.00172
P3 0.00036 -0.00195 0.00207
P4 0.00020 0.00073 -0.00092
P5 0.00007 -0.00020 0.00090
P6 0.00111 -0.00063 -0.00142
P7 0.00019 -0.00970 0.00871
P8 -0.00022 0.00317 -0.00019
Tl1 0.00009 0.00130 0.00002
Tl2 -0.00029 0.00509 -0.02416
Tl3 0.00003 0.00065 0.00046
Tl4 -0.00061 0.00207 0.00656
Tl5 0.00014 -0.00015 0.00032
Tl6 -0.00002 -0.00019 0.00067
Tl7 -0.00324 -0.00109 0.00079
Tl8 0.00025 -0.00012 -0.00001
Po1 -0.00014 0.00000 -0.00121
Po2 0.00011 -0.00010 -0.00022
Po3 -0.00022 0.00024 -0.00010
Po4 0.00311 0.00510 0.00122
Po5 -0.00029 0.00042 0.00033
Po6 0.00040 0.00028 0.00072
Po7 -0.00017 -0.00003 -0.00011
Po8 0.00020 -0.00017 -0.00036
Po9 0.00010 -0.00023 0.00010
Po10 -0.00016 0.00051 -0.00068
Po11 0.00035 -0.00301 0.00191
Po12 0.00055 -0.00006 0.00334
Po13 0.00002 0.00021 0.00007
Po14 -0.00005 0.00009 -0.00021
Po15 0.00022 0.00065 0.00188
Po16 0.00021 0.00024 -0.00060
Po17 0.00034 -0.00115 0.00002
Po18 -0.00049 0.00018 0.00005
Po19 -0.00006 -0.00012 -0.00006
Po20 -0.00019 -0.00002 -0.00009
Po21 0.00003 -0.00029 -0.00014
Po22 0.00002 -0.00114 -0.00130
Po23 0.00001 -0.00002 0.00017
Po24 -0.00042 0.00101 0.00191

Tl2 moved by 0.00014 0.00190 -0.01488; energy -503358.683732
P1 -0.00023 0.00023 0.00000
P2 0.00154 0.00038 0.00236
P3 -0.00025 0.00138 -0.00169
P4 0.00010 -0.00149 0.00046
P5 0.00101 0.00006 -0.00011
P6 -0.00107 0.00027 0.00189
P7 -0.00004 0.00907 -0.00819
P8 -0.00005 -0.00333 0.00045
Tl1 -0.00015 -0.00098 0.00041
Tl2 0.00027 -0.00453 0.02411
Tl3 0.00004 -0.00044 -0.00010
Tl4 0.00010 -0.00204 -0.00638
Tl5 0.00023 -0.00009 -0.00070
Tl6 0.00004 0.00013 -0.00103
Tl7 0.00234 0.00132 -0.00121
Tl8 0.00042 -0.00015 -0.00009
Po1 0.00010 -0.00008 0.00116
Po2 -0.00006 -0.00010 0.00028
Po3 0.00002 -0.00032 -0.00050
Po4 -0.00282 -0.00486 -0.00192
Po5 -0.00052 -0.00097 -0.00024
Po6 -0.00041 -0.00043 -0.00008
Po7 -0.00003 0.00001 0.00013
Po8 -0.00008 -0.00025 0.00010
Po9 -0.00025 0.00099 -0.00004
Po10 -0.00009 -0.00002 0.00012
Po11 -0.00004 0.00246 -0.00185
Po12 -0.00058 0.00056 -0.00381
Po13 -0.00002 0.00033 0.00000
Po14 0.00009 -0.00005 0.00077
Po15 -0.00042 -0.00088 -0.00257
Po16 -0.00011 0.00000 -0.00006
Po17 0.00015 0.00123 0.00017
Po18 0.00032 -0.00013 -0.00015
Po19 -0.00017 0.00005 0.00006
Po20 -0.00001 0.00007 0.00009
Po21 0.00015 0.00070 -0.00001
Po22 0.00003 0.00118 0.00108
Po23 0.00009 -0.00007 -0.00025
Po24 0.00035 0.00079 -0.00262

Tl3 moved by 0.01500 0.00008 0.00007; energy -503358.683825
P1 -0.00001 -0.00022 0.00074
P2 -0.00011 -0.00038 0.00029
P3 0.00006 -0.00026 0.00048
P4 0.00026 -0.00039 -0.00024
P5 0.00054 0.00006 0.00032
P6 0.00006 -0.00021 0.00030
P7 0.00003 -0.00007 -0.00010
P8 -0.00018 -0.00009 0.00008
Tl1 0.00055 -0.00021 0.00180
Tl2 -0.00003 0.00008 0.00013
Tl3 -0.00975 0.00189 -0.00231
Tl4 -0.00029 0.00000 0.00004
Tl5 0.00035 0.00000 -0.00019
Tl6 0.00000 0.00001 -0.00015
Tl7 -0.00031 0.00011 -0.00030
Tl8 0.00116 -0.00014 0.00017
Po1 -0.00008 -0.00126 -0.00020
Po2 -0.00017 -0.00151 -0.00015
Po3 -0.00023 -0.00017 -0.00086
Po4 0.00010 -0.00011 -0.00024
Po5 0.00012 -0.00007 0.00005
Po6 -0.00006 0.00017 -0.00001
Po7 -0.00016 0.00215 -0.00038
Po8 0.00408 0.00039 -0.00716
Po9 -0.00017 0.00003 0.00040
Po10 -0.00002 0.00009 -0.00028
Po11 -0.00017 -0.00030 -0.00039
Po12 -0.00059 0.00010 -0.00013
Po13 0.00017 0.00201 0.00046
Po14 -0.00004 0.00065 0.00039
Po15 -0.00008 -0.00020 0.00006
Po16 0.00019 0.00003 -0.00069
Po17 -0.00015 -0.00120 0.00015
Po18 -0.00011 -0.00005 -0.00012
Po19 -0.00011 -0.00126 0.00047
Po20 0.00461 -0.00108 0.00832
Po21 0.00010 0.00051 -0.00025
Po22 -0.00002 0.00003 -0.00010
Po23 0.00050 -0.00005 0.00003
Po24 0.00000 0.00093 -0.00036

Tl3 moved by -0.01500 -0.00008 -0.00007; energy -503358.683858
P1 0.00002 -0.00003 0.00062
P2 -0.00014 -0.00040 0.00034
P3 0.00005 -0.00032 -0.00011
P4 0.00004 -0.00037 -0.00024
P5 0.00054 -0.00024 0.00047
P6 -0.00001 -0.00019 0.00017
P7 0.00011 -0.00003 0.00027
P8 -0.00008 -0.00010 0.00019
Tl1 -0.00062 0.00053 -0.00135
Tl2 -0.00003 0.00017 0.00014
Tl3 0.00986 -0.00172 0.00319
Tl4 -0.00020 -0.00001 0.00000
Tl5 0.00001 -0.00025 -0.00018
Tl6 0.00003 -0.00007 -0.00020
Tl7 -0.00065 0.00011 -0.00015
Tl8 -0.00048 -0.00014 -0.00028
Po1 0.00005 0.00117 0.00013
Po2 0.00023 0.00130 0.00019
Po3 0.00003 0.00010 0.00025
Po4 0.00022 0.00039 -0.00047
Po5 -0.00093 -0.00045 0.00006
Po6 0.00004 -0.00029 0.00065
Po7 -0.00003 -0.00218 0.00040
Po8 -0.00394 -0.00079 0.00669
Po9 0.00001 0.00076 -0.00033
Po10 -0.00022 0.00040 -0.00026
Po11 0.00048 -0.00020 0.00044
Po12 0.00060 0.00029 -0.00007
Po13 -0.00018 -0.00147 -0.00038
Po14 0.00007 -0.00060 0.00015
Po15 -0.00012 -0.00001 -0.00072
Po16 -0.00010 0.00022 0.00003
Po17 0.00067 0.00119 0.00003
Po18 -0.00004 0.00014 0.00002
Po19 -0.00012 0.00119 -0.00045
Po20 -0.00487 0.00118 -0.00860
Po21 0.00007 -0.00009 0.00009
Po22 0.00006 0.00001 -0.00014
Po23 -0.00039 -0.00004 -0.00010
Po24 -0.00004 0.00085 -0.00040

Tl3 moved by -0.00355 0.01457 0.00023; energy -503358.683697
P1 -0.00015 -0.00039 0.00066
P2 -0.00029 -0.00064 0.00039
P3 0.00025 -0.00044 0.00003
P4 0.00012 -0.00019 -0.00014
P5 0.00071 -0.00015 0.00051
P6 0.00016 -0.00009 -0.00063
P7 0.00001 0.00045 -0.00012
P8 0.00011 -0.00040 0.00140
Tl1 -0.00112 0.00012 -0.00224
Tl2 -0.00009 0.00039 0.00071
Tl3 0.00430 -0.03788 0.00313
Tl4 -0.00017 0.00025 -0.00001
Tl5 0.00020 0.00189 -0.00050
Tl6 -0.00001 -0.00003 -0.00002
Tl7 -0.00026 0.00123 0.00084
Tl8 0.00009 0.00000 -0.00036
Po1 -0.00031 0.00017 -0.00090
Po2 -0.00009 0.00027 0.00021
Po3 -0.00019 0.00021 -0.00013
Po4 0.00047 0.00024 -0.00074
Po5 -0.00073 -0.00218 -0.00035
Po6 0.00022 -0.00044 0.00099
Po7 0.00040 -0.00014 0.00124
Po8 -0.00046 0.00085 0.00034
Po9 -0.00021 0.00075 0.00015
Po10 -0.00026 -0.00048 -0.00072
Po11 0.00031 0.00789 0.00080
Po12 0.00054 0.00391 -0.00033
Po13 0.00030 0.00000 -0.00120
Po14 0.00027 0.00004 0.00044
Po15 0.00005 -0.00022 -0.00027
Po16 -0.00085 0.00027 0.00305
Po17 -0.00105 0.02298 0.00093
Po18 -0.00012 -0.00054 -0.00029
Po19 -0.00047 0.00060 0.00047
Po20 -0.00165 0.00128 -0.00342
Po21 0.00010 0.00029 0.00025
Po22 -0.00032 0.00013 -0.00278
Po23 0.00030 -0.00098 -0.00022
Po24 -0.00009 0.00099 -0.00112

Tl3 moved by 0.00355 -0.01457 -0.00023; energy -503358.683572
P1 0.00017 0.00015 0.00070
P2 0.00004 -0.00014 0.00024
P3 -0.00013 -0.00013 0.00034
P4 0.00018 -0.00057 -0.00033
P5 0.00036 -0.00002 0.00029
P6 -0.00010 -0.00031 0.00108
P7 0.00013 -0.00055 0.00028
P8 -0.00038 0.00022 -0.00118
Tl1 0.00107 0.00023 0.00267
Tl2 0.00002 -0.00013 -0.00043
Tl3 -0.00412 0.03723 -0.00302
Tl4 -0.00032 -0.00027 0.00006
Tl5 0.00016 -0.00213 0.00012
Tl6 0.00004 -0.00004 -0.00033
Tl7 -0.00069 -0.00099 -0.00129
Tl8 0.00059 -0.00028 0.00030
Po1 0.00026 -0.00027 0.00081
Po2 0.00014 -0.00047 -0.00017
Po3 -0.00002 -0.00029 -0.00046
Po4 -0.00014 0.00004 0.00003
Po5 -0.00008 0.00166 0.00044
Po6 -0.00024 0.00032 -0.00037
Po7 -0.00061 0.00012 -0.00124
Po8 0.00057 -0.00126 -0.00056
Po9 0.00005 0.00002 -0.00007
Po10 0.00001 0.00098 0.00015
Po11 -0.00003 -0.00900 -0.00068
Po12 -0.00053 -0.00354 0.00013
Po13 -0.00030 0.00052 0.00125
Po14 -0.00024 0.00001 0.00011
Po15 -0.00024 0.00001 -0.00039
Po16 0.00093 -0.00004 -0.00364
Po17 0.00151 -0.02153 -0.00061
Po18 -0.00002 0.00062 0.00019
Po19 0.00024 -0.00066 -0.00047
Po20 0.00143 -0.00122 0.00340
Po21 0.00007 0.00013 -0.00039
Po22 0.00037 -0.00012 0.00261
Po23 -0.00020 0.00089 0.00015
Po24 0.00004 0.00079 0.00035

Tl3 moved by -0.00014 -0.00190 0.01488; energy -503358.683618
P1 0.00017 -0.00017 0.00076
P2 -0.00006 0.00010 0.00033
P3 0.00003 -0.00025 0.00012
P4 0.00020 -0.00008 -0.00036
P5 0.00056 -0.00012 0.00035
P6 -0.00008 -0.00034 0.00031
P7 0.00001 -0.00031 -0.00046
P8 -0.00018 0.00051 -0.00055
Tl1 0.00207 -0.00154 0.00427
Tl2 -0.00023 0.00043 0.00039
Tl3 -0.00270 0.00792 -0.03370
Tl4 -0.00017 0.00012 0.00074
Tl5 0.00033 -0.00041 -0.00074
Tl6 0.00008 0.00001 -0.00002
Tl7 -0.00033 0.00045 -0.00066
Tl8 0.00036 -0.00072 0.00265
Po1 0.00002 -0.00118 -0.00076
Po2 0.00024 -0.00038 -0.00003
Po3 0.00003 0.00023 0.00093
Po4 0.00016 -0.00085 -0.00052
Po5 -0.00051 0.00040 0.00033
Po6 -0.00045 -0.00011 -0.00118
Po7 0.00040 0.00233 -0.00085
Po8 -0.00730 -0.00182 0.01351
Po9 -0.00010 -0.00026 0.00115
Po10 -0.00007 0.00043 0.00002
Po11 0.00005 -0.00371 -0.00095
Po12 -0.00013 -0.00201 -0.00041
Po13 -0.00021 -0.00135 -0.00053
Po14 -0.00031 0.00025 0.00046
Po15 0.00002 0.00023 0.00087
Po16 -0.00043 0.00030 0.00031
Po17 0.00056 0.00172 -0.00073
Po18 -0.00002 -0.00024 -0.00019
Po19 -0.00053 0.00093 -0.00101
Po20 0.00873 -0.00218 0.01578
Po21 -0.00006 -0.00048 0.00089
Po22 0.00010 0.00006 0.00060
Po23 -0.00009 0.00141 -0.00048
Po24 -0.00013 0.00069 -0.00057

Tl3 moved by 0.00014 0.00190 -0.01488; energy -503358.683681
P1 -0.00017 -0.00009 0.00061
P2 -0.00019 -0.00088 0.00030
P3 0.00008 -0.00033 0.00024
P4 0.00010 -0.00068 -0.00010
P5 0.00052 -0.00006 0.00044
P6 0.00014 -0.00007 0.00018
P7 0.00014 0.00022 0.00063
P8 -0.00008 -0.00071 0.00080
Tl1 -0.00205 0.00182 -0.00373
Tl2 0.00016 -0.00016 -0.00011
Tl3 0.00278 -0.00781 0.03555
Tl4 -0.00032 -0.00014 -0.00070
Tl5 0.00003 0.00017 0.00036
Tl6 -0.00005 -0.00008 -0.00033
Tl7 -0.00062 -0.00021 0.00020
Tl8 0.00033 0.00044 -0.00274
Po1 -0.00008 0.00108 0.00069
Po2 -0.00019 0.00017 0.00009
Po3 -0.00023 -0.00030 -0.00154
Po4 0.00016 0.00113 -0.00020
Po5 -0.00030 -0.00093 -0.00022
Po6 0.00043 0.00000 0.00180
Po7 -0.00061 -0.00238 0.00088
Po8 0.00789 0.00148 -0.01446
Po9 -0.00005 0.00104 -0.00110
Po10 -0.00018 0.00007 -0.00059
Po11 0.00026 0.00319 0.00097
Po12 0.00013 0.00239 0.00021
Po13 0.00021 0.00190 0.00060
Po14 0.00035 -0.00020 0.00009
Po15 -0.00022 -0.00044 -0.00154
Po16 0.00052 -0.00004 -0.00097
Po17 -0.00006 -0.00178 0.00089
Po18 -0.00012 0.00032 0.00009
Po19 0.00030 -0.00099 0.00103
Po20 -0.00947 0.00234 -0.01658
Po21 0.00023 0.00091 -0.00106
Po22 -0.00006 -0.00002 -0.00083
Po23 0.00019 -0.00149 0.00041
Po24 0.00009 0.00110 -0.00019

Tl4 moved by 0.01500 0.00008 0.00007; energy -503358.683811
P1 0.00025 0.00078 -0.00074
P2 -0.00028 0.00009 0.00044
P3 -0.00081 0.00041 -0.00011
P4 0.00026 -0.00121 -0.00005
P5 0.00087 -0.00079 0.00133
P6 0.00007 -0.00060 0.00054
P7 0.00041 -0.00092 -0.00054
P8 -0.00024 0.00094 -0.00055
Tl1 0.00001 0.00020 0.00024
Tl2 0.00000 0.00025 -0.00014
Tl3 -0.00001 0.00017 0.00026
Tl4 -0.01408 0.00138 -0.00384
Tl5 0.00013 -0.00015 0.00001
Tl6 0.00876 -0.00084 0.00122
Tl7 -0.00066 0.00004 0.00030
Tl8 0.00074 -0.00035 0.00002
Po1 0.00001 -0.00019 0.00031
Po2 -0.00039 -0.00009 -0.00078
Po3 -0.00022 0.00092 -0.00047
Po4 -0.00003 -0.00011 -0.00048
Po5 -0.00039 -0.00021 0.00012
Po6 0.00015 -0.00020 0.00049
Po7 -0.00015 0.00048 -0.00045
Po8 0.00010 -0.00033 -0.00028
Po9 0.00132 -0.00325 -0.00188
Po10 -0.00023 0.00024 -0.00019
Po11 0.00007 -0.00035 -0.00003
Po12 0.00010 0.00030 -0.00018
Po13 -0.00001 0.00020 0.00017
Po14 -0.00036 0.00005 0.00038
Po15 -0.00030 -0.00117 -0.00029
Po16 -0.00007 0.00019 -0.00028
Po17 0.00024 -0.00010 -0.00013
Po18 -0.00005 -0.00008 -0.00041
Po19 -0.00015 -0.00020 0.00055
Po20 -0.00014 0.00016 0.00011
Po21 0.00073 0.00271 0.00176
Po22 0.00011 0.00007 -0.00016
Po23 0.00012 0.00002 -0.00008
Po24 0.00410 0.00153 0.00385

Tl4 moved by -0.01500 -0.00008 -0.00007; energy -503358.683811
P1 -0.00025 -0.00105 0.00209
P2 0.00003 -0.00087 0.00018
P3 0.00091 -0.00103 0.00049
P4 0.00003 0.00048 -0.00042
P5 0.00022 0.00061 -0.00054
P6 -0.00002 0.00019 -0.00008
P7 -0.00027 0.00084 0.00071
P8 -0.00004 -0.00114 0.00080
Tl1 -0.00007 0.00013 0.00019
Tl2 -0.00006 0.00000 0.00046
Tl3 0.00009 0.00004 0.00009
Tl4 0.01381 -0.00147 0.00383
Tl5 0.00023 -0.00008 -0.00039
Tl6 -0.00865 0.00070 -0.00133
Tl7 -0.00030 0.00019 -0.00077
Tl8 -0.00006 0.00007 -0.00013
Po1 -0.00005 0.00010 -0.00038
Po2 0.00044 -0.00011 0.00080
Po3 0.00002 -0.00098 -0.00012
Po4 0.00035 0.00039 -0.00024
Po5 -0.00042 -0.00033 -0.00001
Po6 -0.00017 0.00009 0.00015
Po7 -0.00006 -0.00050 0.00047
Po8 0.00001 -0.00009 0.00003
Po9 -0.00150 0.00414 0.00198
Po10 -0.00002 0.00025 -0.00037
Po11 0.00024 -0.00024 0.00008
Po12 -0.00009 0.00011 -0.00002
Po13 0.00000 0.00033 -0.00010
Po14 0.00040 0.00000 0.00014
Po15 0.00011 0.00094 -0.00037
Po16 0.00016 0.00005 -0.00037
Po17 0.00025 0.00017 0.00032
Po18 -0.00009 0.00017 0.00031
Po19 -0.00008 0.00014 -0.00055
Po20 -0.00006 -0.00011 -0.00010
Po21 -0.00054 -0.00222 -0.00186
Po22 -0.00006 -0.00003 -0.00003
Po23 -0.00002 -0.00012 0.00000
Po24 -0.00443 0.00024 -0.00486

Tl4 moved by -0.00355 0.01457 0.00023; energy -503358.683758
P1 0.00155 0.00130 0.00090
P2 0.00065 -0.00129 0.00062
P3 0.00032 -0.00020 0.00038
P4 -0.00031 -0.00139 -0.00063
P5 -0.00097 0.00243 -0.00064
P6 -0.00076 -0.00106 0.00037
P7 0.00012 0.00330 0.00154
P8 0.00036 0.00091 -0.00184
Tl1 0.00007 0.00047 0.00040
Tl2 -0.00023 -0.00115 0.00219
Tl3 0.00005 0.00035 0.00033
Tl4 0.00452 -0.02008 -0.00108
Tl5 0.00019 -0.00025 -0.00032
Tl6 -0.00250 -0.00280 -0.00227
Tl7 -0.00046 0.00001 0.00014
Tl8 0.00054 0.00215 -0.00045
Po1 -0.00003 0.00009 -0.00010
Po2 0.00023 -0.00076 0.00072
Po3 0.00006 -0.00032 -0.00054
Po4 0.00008 -0.00025 -0.00003
Po5 -0.00039 0.00019 0.00013
Po6 -0.00028 0.00125 0.00003
Po7 -0.00002 -0.00065 0.00070
Po8 0.00011 0.00056 -0.00016
Po9 -0.00312 0.00676 0.00380
Po10 -0.00006 0.00065 -0.00043
Po11 0.00028 -0.00052 0.00168
Po12 -0.00004 -0.00048 -0.00012
Po13 -0.00013 0.00020 0.00007
Po14 0.00013 -0.00114 0.00047
Po15 -0.00150 0.00332 -0.00222
Po16 0.00022 -0.00028 -0.00016
Po17 0.00025 0.00012 0.00003
Po18 0.00050 0.00164 -0.00014
Po19 -0.00038 -0.00020 0.00049
Po20 -0.00011 0.00076 -0.00027
Po21 0.00254 0.00483 0.00257
Po22 -0.00044 0.00052 -0.00364
Po23 0.00000 -0.00019 0.00005
Po24 -0.00106 0.00119 -0.00251

Tl4 moved by 0.00355 -0.01457 -0.00023; energy -503358.683767
P1 -0.00155 -0.00153 0.00043
P2 -0.00092 0.00051 0.00000
P3 -0.00022 -0.00037 -0.00002
P4 0.00060 0.00059 0.00015
P5 0.00205 -0.00254 0.00139
P6 0.00083 0.00064 0.00011
P7 0.00003 -0.00353 -0.00148
P8 -0.00059 -0.00093 0.00189
Tl1 -0.00013 -0.00014 0.00003
Tl2 0.00017 0.00145 -0.00187
Tl3 0.00003 -0.00013 0.00002
Tl4 -0.00495 0.01960 0.00110
Tl5 0.00017 0.00002 -0.00005
Tl6 0.00254 0.00278 0.00190
Tl7 -0.00050 0.00022 -0.00057
Tl8 0.00013 -0.00245 0.00035
Po1 -0.00001 -0.00017 0.00004
Po2 -0.00017 0.00056 -0.00068
Po3 -0.00026 0.00024 -0.00007
Po4 0.00024 0.00053 -0.00069
Po5 -0.00042 -0.00073 -0.00002
Po6 0.00027 -0.00137 0.00061
Po7 -0.00018 0.00062 -0.00068
Po8 0.00000 -0.00098 -0.00009
Po9 0.00276 -0.00566 -0.00353
Po10 -0.00018 -0.00016 -0.00013
Po11 0.00003 -0.00008 -0.00162
Po12 0.00005 0.00089 -0.00008
Po13 0.00013 0.00033 0.00000
Po14 -0.00010 0.00119 0.00008
Po15 0.00136 -0.00374 0.00163
Po16 -0.00013 0.00052 -0.00050
Po17 0.00024 -0.00006 0.00016
Po18 -0.00065 -0.00154 0.00005
Po19 0.00015 0.00013 -0.00048
Po20 -0.00009 -0.00072 0.00028
Po21 -0.00225 -0.00423 -0.00260
Po22 0.00048 -0.00046 0.00342
Po23 0.00010 0.00009 -0.00012
Po24 0.00098 0.00058 0.00171

Tl4 moved by -0.00014 -0.00190 0.01488; energy -503358.683844
P1 -0.00092 -0.00025 -0.00139
P2 0.00006 -0.00063 0.00071
P3 -0.00026 0.00107 -0.00082
P4 0.00021 -0.00182 0.00138
P5 0.00160 -0.00103 -0.00124
P6 -0.00025 -0.00062 0.00077
P7 0.00012 0.00291 -0.00095
P8 -0.00016 -0.00465 0.00414
Tl1 -0.00008 0.00032 0.00018
Tl2 -0.00030 0.00186 0.00649
Tl3 0.00005 0.00003 0.00086
Tl4 -0.00402 0.00061 -0.01344
Tl5 0.00026 -0.00011 0.00103
Tl6 0.00202 -0.00131 0.00078
Tl7 -0.00049 -0.00025 0.00086
Tl8 0.00034 0.00035 -0.00046
Po1 0.00009 -0.00013 0.00091
Po2 -0.00011 -0.00032 -0.00129
Po3 -0.00025 0.00062 -0.00092
Po4 -0.00014 -0.00072 -0.00046
Po5 -0.00036 -0.00035 0.00010
Po6 0.00027 -0.00023 0.00087
Po7 -0.00027 0.00006 0.00094
Po8 0.00022 -0.00018 -0.00054
Po9 -0.00153 0.00303 0.00056
Po10 -0.00016 0.00025 0.00005
Po11 -0.00002 -0.00041 -0.00144
Po12 0.00013 0.00113 -0.00064
Po13 0.00008 0.00028 0.00057
Po14 -0.00005 -0.00002 -0.00110
Po15 0.00023 -0.00217 -0.00096
Po16 -0.00001 -0.00017 -0.00020
Po17 0.00025 -0.00015 -0.00004
Po18 -0.00043 -0.00007 0.00031
Po19 -0.00006 0.00004 0.00075
Po20 -0.00017 0.00009 -0.00049
Po21 0.00044 0.00160 -0.00047
Po22 0.00030 -0.00019 0.00284
Po23 0.00016 0.00001 -0.00018
Po24 0.00320 0.00153 0.00198

Tl4 moved by 0.00014 0.00190 -0.01488; energy -503358.683782
P1 0.00092 -0.00003 0.00276
P2 -0.00032 -0.00017 -0.00009
P3 0.00037 -0.00166 0.00119
P4 0.00008 0.00107 -0.00187
P5 -0.00052 0.00084 0.00203
P6 0.00031 0.00020 -0.00031
P7 0.00003 -0.00304 0.00113
P8 -0.00010 0.00477 -0.00412
Tl1 0.00001 0.00000 0.00025
Tl2 0.00025 -0.00166 -0.00638
Tl3 0.00003 0.00018 -0.00051
Tl4 0.00356 -0.00082 0.01396
Tl5 0.00011 -0.00012 -0.00140
Tl6 -0.00196 0.00125 -0.00117
Tl7 -0.00046 0.00048 -0.00130
Tl8 0.00034 -0.00063 0.00036
Po1 -0.00013 0.00004 -0.00098
Po2 0.00017 0.00012 0.00133
Po3 0.00006 -0.00070 0.00032
Po4 0.00047 0.00102 -0.00025
Po5 -0.00044 -0.00019 0.00001
Po6 -0.00029 0.00013 -0.00024
Po7 0.00006 -0.00008 -0.00093
Po8 -0.00011 -0.00024 0.00029
Po9 0.00135 -0.00220 -0.00047
Po10 -0.00009 0.00024 -0.00061
Po11 0.00033 -0.00018 0.00149
Po12 -0.00012 -0.00073 0.00044
Po13 -0.00009 0.00026 -0.00050
Po14 0.00008 0.00007 0.00163
Po15 -0.00041 0.00189 0.00030
Po16 0.00010 0.00042 -0.00045
Po17 0.00025 0.00022 0.00023
Po18 0.00029 0.00017 -0.00041
Po19 -0.00017 -0.00009 -0.00074
Po20 -0.00003 -0.00004 0.00050
Po21 -0.00027 -0.00117 0.00032
Po22 -0.00026 0.00023 -0.00306
Po23 -0.00006 -0.00010 0.00010
Po24 -0.00333 0.00024 -0.00281

Tl5 moved by 0.01500 0.00008 0.00007; energy -503358.683848
P1 0.00004 -0.00027 0.00050
P2 -0.00016 -0.00030 0.00014
P3 0.00007 -0.00042 0.00022
P4 0.00009 -0.00045 -0.00031
P5 0.00053 -0.00004 0.00053
P6 -0.00007 -0.00027 0.00036
P7 0.00015 0.00008 -0.00013
P8 -0.00005 -0.00006 0.00018
Tl1 0.00003 0.00033 0.00035
Tl2 -0.00009 0.00003 0.00009
Tl3 0.00021 0.00017 0.00033
Tl4 -0.00029 -0.00001 0.00010
Tl5 -0.01229 -0.00007 0.00041
Tl6 -0.00116 0.00007 -0.00044
Tl7 -0.00118 -0.00014 0.00094
Tl8 0.00035 -0.00004 -0.00008
Po1 -0.00015 0.00163 -0.00032
Po2 0.00238 0.00006 -0.00427
Po3 -0.00016 -0.00002 -0.00029
Po4 0.00020 -0.00022 -0.00008
Po5 -0.00010 -0.00102 -0.00010
Po6 0.00004 -0.00003 0.00031
Po7 -0.00016 0.00231 0.00040
Po8 0.00012 0.00059 -0.00033
Po9 0.00013 0.00023 -0.00047
Po10 -0.00002 0.00021 -0.00012
Po11 0.00088 -0.00059 0.00027
Po12 0.00822 0.00092 -0.00044
Po13 -0.00005 -0.00139 0.00012
Po14 0.00262 -0.00032 0.00375
Po15 0.00002 -0.00036 -0.00027
Po16 0.00017 0.00004 -0.00068
Po17 -0.00005 0.00078 0.00018
Po18 -0.00012 0.00009 0.00004
Po19 -0.00012 -0.00150 -0.00019
Po20 -0.00014 -0.00121 0.00009
Po21 0.00010 0.00026 0.00037
Po22 -0.00046 -0.00014 -0.00043
Po23 0.00055 0.00007 -0.00048
Po24 -0.00005 0.00097 -0.00019

Tl5 moved by -0.01500 -0.00008 -0.00007; energy -503358.683793
P1 -0.00003 0.00002 0.00085
P2 -0.00009 -0.00047 0.00048
P3 0.00004 -0.00016 0.00014
P4 0.00021 -0.00031 -0.00016
P5 0.00054 -0.00013 0.00027
P6 0.00012 -0.00014 0.00012
P7 -0.00001 -0.00017 0.00030
P8 -0.00021 -0.00013 0.00008
Tl1 -0.00010 -0.00001 0.00009
Tl2 0.00003 0.00022 0.00020
Tl3 -0.00013 0.00003 0.00003
Tl4 -0.00020 0.00000 -0.00006
Tl5 0.01273 -0.00013 -0.00064
Tl6 0.00118 -0.00014 0.00008
Tl7 0.00019 0.00037 -0.00143
Tl8 0.00032 -0.00023 -0.00002
Po1 0.00010 -0.00172 0.00025
Po2 -0.00224 -0.00026 0.00415
Po3 -0.00004 -0.00005 -0.00031
Po4 0.00013 0.00050 -0.00063
Po5 -0.00071 0.00045 0.00021
Po6 -0.00005 -0.00009 0.00032
Po7 -0.00005 -0.00233 -0.00038
Po8 0.00000 -0.00102 0.00007
Po9 -0.00028 0.00055 0.00054
Po10 -0.00022 0.00029 -0.00044
Po11 -0.00057 0.00013 -0.00023
Po12 -0.00828 -0.00063 0.00044
Po13 0.00005 0.00191 -0.00005
Po14 -0.00267 0.00037 -0.00337
Po15 -0.00022 0.00014 -0.00039
Po16 -0.00007 0.00021 0.00001
Po17 0.00056 -0.00060 0.00002
Po18 -0.00003 0.00000 -0.00014
Po19 -0.00011 0.00144 0.00020
Po20 -0.00005 0.00125 -0.00008
Po21 0.00007 0.00015 -0.00052
Po22 0.00051 0.00019 0.00024
Po23 -0.00044 -0.00032 0.00040
Po24 0.00000 0.00081 -0.00056

Tl5 moved by -0.00355 0.01457 0.00023; energy -503358.683658
P1 -0.00016 0.00027 0.00069
P2 0.00000 -0.00029 0.00040
P3 -0.00022 -0.00025 0.00036
P4 0.00002 -0.00046 -0.00101
P5 0.00059 0.00006 0.00006
P6 -0.00005 -0.00035 0.00133
P7 0.00013 -0.00034 0.00012
P8 -0.00017 -0.00031 -0.00021
Tl1 -0.00070 0.00103 0.00142
Tl2 0.00010 -0.00019 0.00009
Tl3 0.00011 0.00212 0.00011
Tl4 -0.00026 -0.00015 0.00001
Tl5 0.00332 -0.03022 0.00197
Tl6 0.00024 0.00002 -0.00012
Tl7 -0.00083 -0.00047 -0.00565
Tl8 0.00040 -0.00014 0.00002
Po1 0.00028 -0.00027 0.00061
Po2 -0.00021 -0.00004 0.00079
Po3 0.00004 -0.00003 -0.00038
Po4 0.00005 0.00031 -0.00028
Po5 -0.00072 0.00158 0.00007
Po6 -0.00026 0.00001 -0.00012
Po7 0.00042 -0.00015 -0.00116
Po8 0.00016 -0.00014 -0.00018
Po9 -0.00026 0.00045 0.00013
Po10 0.00030 0.00056 0.00256
Po11 -0.00045 0.00081 0.00006
Po12 -0.00214 -0.00121 -0.00006
Po13 -0.00035 0.00058 0.00074
Po14 -0.00096 0.00050 -0.00109
Po15 -0.00021 0.00016 -0.00020
Po16 0.00073 0.00009 -0.00306
Po17 0.00082 0.00751 0.00171
Po18 0.00000 0.00078 0.00015
Po19 -0.00060 0.00075 -0.00091
Po20 -0.00020 0.00019 0.00006
Po21 0.00025 0.00020 -0.00026
Po22 0.00032 -0.00023 0.00005
Po23 0.00045 0.01678 0.00139
Po24 0.00005 0.00047 -0.00012

Tl5 moved by 0.00355 -0.01457 -0.00023; energy -503358.683727
P1 0.00017 -0.00052 0.00067
P2 -0.00025 -0.00049 0.00022
P3 0.00034 -0.00033 0.00001
P4 0.00027 -0.00029 0.00053
P5 0.00049 -0.00022 0.00073
P6 0.00011 -0.00005 -0.00088
P7 0.00001 0.00025 0.00004
P8 -0.00009 0.00012 0.00046
Tl1 0.00063 -0.00069 -0.00098
Tl2 -0.00016 0.00045 0.00019
Tl3 -0.00004 -0.00192 0.00024
Tl4 -0.00023 0.00014 0.00004
Tl5 -0.00295 0.02943 -0.00264
Tl6 -0.00022 -0.00009 -0.00020
Tl7 -0.00014 0.00074 0.00523
Tl8 0.00028 -0.00013 -0.00012
Po1 -0.00033 0.00019 -0.00070
Po2 0.00027 -0.00017 -0.00069
Po3 -0.00024 -0.00005 -0.00021
Po4 0.00028 -0.00003 -0.00043
Po5 -0.00007 -0.00213 0.00004
Po6 0.00024 -0.00013 0.00075
Po7 -0.00062 0.00012 0.00117
Po8 -0.00005 -0.00029 -0.00007
Po9 0.00011 0.00033 -0.00005
Po10 -0.00054 -0.00008 -0.00309
Po11 0.00074 -0.00135 -0.00001
Po12 0.00219 0.00161 -0.00017
Po13 0.00035 -0.00005 -0.00069
Po14 0.00097 -0.00045 0.00165
Po15 0.00002 -0.00038 -0.00045
Po16 -0.00065 0.00013 0.00246
Po17 -0.00037 -0.00796 -0.00153
Po18 -0.00015 -0.00071 -0.00025
Po19 0.00036 -0.00081 0.00090
Po20 0.00001 -0.00015 -0.00005
Po21 -0.00007 0.00022 0.00011
Po22 -0.00027 0.00026 -0.00027
Po23 -0.00030 -0.01583 -0.00126
Po24 -0.00009 0.00130 -0.00066

Tl5 moved by -0.00014 -0.00190 0.01488; energy -503358.683652
P1 0.00004 -0.00053 0.00051
P2 -0.00004 0.00002 0.00035
P3 -0.00001 -0.00036 0.00028
P4 0.00019 -0.00018 -0.00015
P5 0.00057 -0.00041 0.00037
P6 -0.00013 0.00037 0.00023
P7 -0.00003 -0.00014 -0.00019
P8 -0.00007 0.00037 -0.00015
Tl1 -0.00021 0.00009 0.00000
Tl2 -0.00011 -0.00018 0.00061
Tl3 0.00002 -0.00047 -0.00041
Tl4 -0.00005 -0.00009 0.00122
Tl5 0.00093 0.00697 -0.03745
Tl6 0.00015 -0.00057 0.00385
Tl7 0.00074 -0.00518 0.01128
Tl8 0.00033 -0.00008 0.00028
Po1 0.00006 0.00152 -0.00135
Po2 -0.00737 0.00000 0.01083
Po3 0.00009 -0.00077 0.00089
Po4 0.00027 0.00011 -0.00064
Po5 -0.00041 -0.00124 -0.00090
Po6 -0.00003 -0.00021 0.00025
Po7 -0.00044 -0.00244 -0.00063
Po8 0.00014 -0.00028 -0.00003
Po9 0.00008 0.00101 0.00127
Po10 0.00017 0.00036 0.00108
Po11 -0.00001 0.00126 -0.00070
Po12 -0.00068 0.00000 0.00204
Po13 -0.00025 0.00141 -0.00096
Po14 0.00685 -0.00093 0.01131
Po15 -0.00036 -0.00086 0.00085
Po16 0.00005 0.00057 -0.00070
Po17 -0.00049 -0.00293 -0.00018
Po18 0.00004 -0.00016 -0.00020
Po19 0.00025 -0.00088 -0.00073
Po20 -0.00012 0.00042 0.00007
Po21 -0.00024 0.00069 0.00124
Po22 0.00007 0.00080 0.00022
Po23 0.00006 0.00190 -0.00107
Po24 -0.00005 0.00104 -0.00254

Tl5 moved by 0.00014 0.00190 -0.01488; energy -503358.683602
P1 -0.00003 0.00029 0.00085
P2 -0.00021 -0.00080 0.00027
P3 0.00012 -0.00022 0.00010
P4 0.00011 -0.00057 -0.00031
P5 0.00050 0.00024 0.00042
P6 0.00018 -0.00078 0.00024
P7 0.00017 0.00004 0.00036
P8 -0.00019 -0.00057 0.00041
Tl1 0.00015 0.00024 0.00042
Tl2 0.00004 0.00044 -0.00034
Tl3 0.00006 0.00069 0.00077
Tl4 -0.00044 0.00008 -0.00118
Tl5 -0.00064 -0.00700 0.03784
Tl6 -0.00013 0.00050 -0.00422
Tl7 -0.00163 0.00521 -0.01132
Tl8 0.00035 -0.00019 -0.00039
Po1 -0.00011 -0.00164 0.00129
Po2 0.00784 -0.00022 -0.01131
Po3 -0.00029 0.00070 -0.00151
Po4 0.00007 0.00017 -0.00008
Po5 -0.00040 0.00071 0.00102
Po6 0.00002 0.00009 0.00039
Po7 0.00024 0.00244 0.00066
Po8 -0.00004 -0.00017 -0.00022
Po9 -0.00024 -0.00023 -0.00122
Po10 -0.00042 0.00015 -0.00165
Po11 0.00032 -0.00184 0.00077
Po12 0.00068 0.00038 -0.00219
Po13 0.00026 -0.00087 0.00105
Po14 -0.00720 0.00100 -0.01134
Po15 0.00016 0.00065 -0.00153
Po16 0.00005 -0.00033 0.00005
Po17 0.00099 0.00305 0.00033
Po18 -0.00019 0.00024 0.00009
Po19 -0.00048 0.00083 0.00075
Po20 -0.00008 -0.00036 -0.00007
Po21 0.00042 -0.00027 -0.00141
Po22 -0.00002 -0.00076 -0.00045
Po23 0.00003 -0.00210 0.00096
Po24 0.00001 0.00075 0.00176

Tl6 moved by 0.01500 0.00008 0.00007; energy -503358.683793
P1 -0.00009 -0.00016 0.00110
P2 -0.00002 -0.00039 0.00021
P3 0.00013 -0.00024 -0.00031
P4 0.00035 -0.00047 -0.00031
P5 0.00051 -0.00013 -0.00016
P6 0.00000 -0.00020 0.00023
P7 -0.00014 -0.00011 0.00045
P8 -0.00010 -0.00025 0.00022
Tl1 -0.00003 0.00018 0.00018
Tl2 -0.00010 0.00011 0.00011
Tl3 0.00002 0.00008 0.00024
Tl4 0.00839 -0.00049 0.00194
Tl5 -0.00098 -0.00017 -0.00005
Tl6 -0.01677 0.00225 -0.00177
Tl7 -0.00045 0.00012 -0.00018
Tl8 0.00041 0.00026 -0.00019
Po1 0.00004 0.00129 -0.00062
Po2 0.00336 -0.00077 0.00609
Po3 0.00017 -0.00298 -0.00059
Po4 0.00009 0.00011 -0.00035
Po5 -0.00038 -0.00037 0.00008
Po6 0.00000 -0.00009 0.00047
Po7 -0.00026 0.00117 0.00058
Po8 0.00009 0.00016 -0.00033
Po9 0.00131 0.00272 0.00018
Po10 -0.00002 0.00027 -0.00030
Po11 0.00019 -0.00035 0.00005
Po12 0.00027 0.00025 -0.00008
Po13 -0.00023 -0.00096 0.00040
Po14 0.00310 0.00016 -0.00389
Po15 0.00082 0.00173 0.00002
Po16 0.00015 0.00012 -0.00039
Po17 0.00020 0.00005 0.00022
Po18 -0.00015 0.00016 0.00009
Po19 -0.00005 -0.00080 -0.00053
Po20 -0.00001 -0.00074 -0.00006
Po21 0.00091 -0.00285 -0.00040
Po22 -0.00003 0.00006 -0.00017
Po23 0.00002 -0.00002 -0.00001
Po24 -0.00072 0.00127 -0.00208

Tl6 moved by -0.01500 -0.00008 -0.00007; energy -503358.683786
P1 0.00010 -0.00009 0.00026
P2 -0.00024 -0.00040 0.00042
P3 -0.00001 -0.00033 0.00069
P4 -0.00004 -0.00029 -0.00016
P5 0.00056 -0.00004 0.00095
P6 0.00006 -0.00020 0.00025
P7 0.00028 0.00002 -0.00029
P8 -0.00016 0.00004 0.00006
Tl1 -0.00003 0.00015 0.00025
Tl2 0.00003 0.00015 0.00017
Tl3 0.00005 0.00014 0.00011
Tl4 -0.00901 0.00057 -0.00210
Tl5 0.00136 -0.00007 -0.00033
Tl6 0.01689 -0.00240 0.00135
Tl7 -0.00051 0.00010 -0.00025
Tl8 0.00027 -0.00053 0.00009
Po1 -0.00008 -0.00140 0.00057
Po2 -0.00329 0.00055 -0.00588
Po3 -0.00038 0.00286 -0.00001
Po4 0.00023 0.00018 -0.00036
Po5 -0.00043 -0.00016 0.00003
Po6 -0.00001 -0.00003 0.00016
Po7 0.00005 -0.00120 -0.00057
Po8 0.00002 -0.00059 0.00008
Po9 -0.00141 -0.00187 -0.00012
Po10 -0.00023 0.00023 -0.00026
Po11 0.00012 -0.00024 0.00002
Po12 -0.00026 0.00015 -0.00012
Po13 0.00023 0.00149 -0.00034
Po14 -0.00310 -0.00011 0.00453
Po15 -0.00103 -0.00200 -0.00068
Po16 -0.00006 0.00012 -0.00026
Po17 0.00029 0.00002 -0.00003
Po18 0.00000 -0.00008 -0.00020
Po19 -0.00017 0.00075 0.00055
Po20 -0.00019 0.00080 0.00006
Po21 -0.00072 0.00328 0.00026
Po22 0.00007 -0.00003 -0.00007
Po23 0.00008 -0.00007 -0.00006
Po24 0.00068 0.00052 0.00131

Tl6 moved by -0.00355 0.01457 0.00023; energy -503358.683771
P1 0.00018 -0.00020 -0.00059
P2 -0.00019 -0.00018 -0.00031
P3 0.00039 -0.00100 0.00274
P4 0.00002 -0.00014 0.00021
P5 0.00067 -0.00009 -0.00059
P6 -0.00002 -0.00002 -0.00020
P7 -0.00002 -0.00085 0.00059
P8 -0.00013 -0.00049 0.00037
Tl1 -0.00004 0.00021 0.00030
Tl2 0.00006 -0.00013 -0.00003
Tl3 0.00008 0.00013 0.00021
Tl4 -0.00302 -0.00288 -0.00208
Tl5 0.00056 -0.00002 -0.00068
Tl6 0.00629 -0.01850 0.00000
Tl7 -0.00051 0.00010 -0.00061
Tl8 0.00002 0.00295 -0.00042
Po1 0.00010 0.00029 -0.00035
Po2 -0.00125 -0.00117 -0.00143
Po3 -0.00256 0.00931 0.00032
Po4 0.00023 -0.00005 -0.00003
Po5 -0.00035 0.00013 -0.00015
Po6 0.00008 0.00053 0.00039
Po7 0.00022 -0.00029 0.00109
Po8 0.00011 0.00102 -0.00015
Po9 0.00149 0.00376 0.00078
Po10 -0.00015 0.00038 -0.00033
Po11 0.00018 -0.00017 0.00002
Po12 -0.00012 -0.00022 -0.00003
Po13 -0.00033 0.00105 -0.00144
Po14 -0.00057 -0.00155 0.00097
Po15 0.00059 0.00162 -0.00012
Po16 -0.00006 -0.00007 -0.00020
Po17 0.00024 0.00004 0.00006
Po18 0.00006 0.00068 0.00007
Po19 -0.00050 0.00030 0.00117
Po20 -0.00010 0.00118 -0.00010
Po21 -0.00196 0.00401 0.00104
Po22 0.00005 0.00017 -0.00038
Po23 0.00002 -0.00021 -0.00014
Po24 0.00028 0.00034 0.00010

Tl6 moved by 0.00355 -0.01457 -0.00023; energy -503358.683766
P1 -0.00017 -0.00006 0.00193
P2 -0.00006 -0.00060 0.00094
P3 -0.00028 0.00043 -0.00239
P4 0.00028 -0.00062 -0.00068
P5 0.00041 -0.00008 0.00137
P6 0.00008 -0.00038 0.00068
P7 0.00016 0.00076 -0.00042
P8 -0.00013 0.00030 -0.00012
Tl1 -0.00002 0.00011 0.00012
Tl2 -0.00013 0.00039 0.00031
Tl3 0.00000 0.00008 0.00015
Tl4 0.00251 0.00282 0.00213
Tl5 -0.00019 -0.00022 0.00027
Tl6 -0.00634 0.01875 -0.00037
Tl7 -0.00044 0.00013 0.00016
Tl8 0.00066 -0.00321 0.00032
Po1 -0.00014 -0.00037 0.00029
Po2 0.00131 0.00098 0.00151
Po3 0.00255 -0.01009 -0.00100
Po4 0.00009 0.00034 -0.00069
Po5 -0.00045 -0.00067 0.00026
Po6 -0.00009 -0.00065 0.00025
Po7 -0.00042 0.00025 -0.00107
Po8 0.00000 -0.00145 -0.00010
Po9 -0.00156 -0.00280 -0.00071
Po10 -0.00010 0.00011 -0.00023
Po11 0.00013 -0.00043 0.00005
Po12 0.00013 0.00062 -0.00016
Po13 0.00033 -0.00051 0.00153
Po14 0.00059 0.00159 -0.00040
Po15 -0.00082 -0.00189 -0.00055
Po16 0.00016 0.00031 -0.00046
Po17 0.00026 0.00003 0.00013
Po18 -0.00021 -0.00060 -0.00017
Po19 0.00027 -0.00037 -0.00114
Po20 -0.00009 -0.00112 0.00011
Po21 0.00201 -0.00331 -0.00118
Po22 -0.00001 -0.00013 0.00015
Po23 0.00008 0.00012 0.00006
Po24 -0.00033 0.00145 -0.00080

Tl6 moved by -0.00014 -0.00190 0.01488; energy -503358.683713
P1 -0.00018 -0.00006 0.00104
P2 -0.00011 -0.00084 0.00050
P3 0.00009 0.00208 0.00007
P4 0.00013 -0.00180 -0.00061
P5 0.00061 -0.00009 0.00067
P6 0.00013 -0.00051 0.00042
P7 0.00028 0.00022 0.00000
P8 -0.00005 0.00031 -0.00010
Tl1 0.00002 0.00035 0.00033
Tl2 -0.00028 0.00056 0.00105
Tl3 0.00006 0.00026 0.00035
Tl4 0.00104 -0.00144 0.00099
Tl5 -0.00010 -0.00022 0.00391
Tl6 -0.00161 0.00262 -0.02858
Tl7 -0.00050 -0.00029 0.00177
Tl8 0.00029 -0.00076 -0.00021
Po1 -0.00018 -0.00147 0.00067
Po2 0.00553 -0.00145 0.01074
Po3 -0.00049 -0.00017 -0.00141
Po4 -0.00011 -0.00026 -0.00001
Po5 -0.00034 -0.00041 -0.00006
Po6 0.00013 -0.00007 0.00014
Po7 0.00005 0.00282 0.00053
Po8 -0.00006 -0.00015 0.00026
Po9 -0.00033 0.00100 -0.00092
Po10 -0.00010 0.00022 0.00045
Po11 0.00012 -0.00022 -0.00033
Po12 0.00030 0.00059 -0.00054
Po13 0.00011 -0.00168 0.00101
Po14 -0.00354 -0.00007 0.00606
Po15 -0.00098 -0.00020 -0.00146
Po16 0.00012 -0.00002 -0.00031
Po17 0.00013 -0.00026 -0.00010
Po18 -0.00013 -0.00001 -0.00009
Po19 -0.00019 0.00060 0.00054
Po20 -0.00007 -0.00065 0.00031
Po21 0.00056 0.00095 -0.00125
Po22 0.00001 -0.00017 0.00047
Po23 0.00007 0.00000 -0.00026
Po24 -0.00043 0.00070 0.00401

Tl6 moved by 0.00014 0.00190 -0.01488; energy -503358.683695
P1 0.00019 -0.00019 0.00033
P2 -0.00014 0.00007 0.00012
P3 0.00002 -0.00270 0.00030
P4 0.00017 0.00106 0.00015
P5 0.00046 -0.00007 0.00013
P6 -0.00007 0.00011 0.00005
P7 -0.00013 -0.00032 0.00017
P8 -0.00022 -0.00049 0.00035
Tl1 -0.00008 -0.00003 0.00010
Tl2 0.00022 -0.00031 -0.00079
Tl3 0.00002 -0.00005 0.00001
Tl4 -0.00154 0.00144 -0.00090
Tl5 0.00047 -0.00002 -0.00427
Tl6 0.00151 -0.00260 0.02749
Tl7 -0.00045 0.00053 -0.00224
Tl8 0.00038 0.00050 0.00010
Po1 0.00013 0.00136 -0.00073
Po2 -0.00513 0.00118 -0.00999
Po3 0.00028 0.00011 0.00081
Po4 0.00044 0.00055 -0.00070
Po5 -0.00047 -0.00012 0.00018
Po6 -0.00014 -0.00005 0.00049
Po7 -0.00025 -0.00284 -0.00051
Po8 0.00016 -0.00028 -0.00051
Po9 0.00017 -0.00024 0.00096
Po10 -0.00015 0.00028 -0.00102
Po11 0.00018 -0.00037 0.00040
Po12 -0.00029 -0.00019 0.00033
Po13 -0.00011 0.00221 -0.00094
Po14 0.00332 0.00009 -0.00513
Po15 0.00077 -0.00002 0.00078
Po16 -0.00003 0.00027 -0.00033
Po17 0.00037 0.00034 0.00029
Po18 -0.00001 0.00009 -0.00001
Po19 -0.00004 -0.00067 -0.00053
Po20 -0.00012 0.00070 -0.00030
Po21 -0.00038 -0.00054 0.00107
Po22 0.00003 0.00020 -0.00070
Po23 0.00003 -0.00009 0.00019
Po24 0.00043 0.00111 -0.00513

Tl7 moved by 0.01500 0.00008 0.00007; energy -503358.683761
P1 0.00005 -0.00006 0.00054
P2 -0.00004 0.00026 0.00057
P3 0.00008 -0.00058 0.00040
P4 0.00019 -0.00043 0.00009
P5 0.00057 -0.00014 0.00046
P6 0.00007 -0.00074 -0.00001
P7 0.00025 -0.00033 0.00039
P8 -0.00018 0.00006 0.00037
Tl1 -0.00034 0.00059 0.00011
Tl2 0.00842 0.00117 -0.00234
Tl3 0.00020 0.00038 0.00036
Tl4 -0.00043 -0.00003 0.00001
Tl5 -0.00050 -0.00069 0.00098
Tl6 0.00004 -0.00006 -0.00020
Tl7 -0.01814 -0.00334 0.00435
Tl8 0.00034 -0.00016 -0.00001
Po1 -0.00003 0.00003 0.00002
Po2 -0.00019 0.00002 0.00020
Po3 -0.00007 -0.00007 -0.00030
Po4 0.00056 -0.00298 0.00031
Po5 -0.00013 -0.00015 -0.00143
Po6 -0.00008 -0.00039 0.00024
Po7 -0.00016 0.00005 -0.00003
Po8 0.00017 -0.00013 -0.00031
Po9 -0.00005 0.00036 -0.00003
Po10 -0.00034 -0.00190 -0.00085
Po11 -0.00013 0.00087 -0.00046
Po12 0.00883 0.00338 -0.00473
Po13 0.00005 0.00007 0.00001
Po14 0.00029 -0.00013 0.00027
Po15 -0.00017 -0.00003 -0.00047
Po16 0.00047 0.00381 -0.00008
Po17 0.00009 0.00000 0.00064
Po18 -0.00009 0.00042 0.00015
Po19 -0.00003 0.00007 -0.00006
Po20 -0.00013 -0.00012 0.00005
Po21 0.00012 0.00028 0.00016
Po22 0.00014 0.00008 -0.00007
Po23 0.00075 -0.00018 -0.00017
Po24 -0.00043 0.00073 0.00093

Tl7 moved by -0.01500 -0.00008 -0.00007; energy -503358.683809
P1 -0.00005 -0.00020 0.00081
P2 -0.00022 -0.00104 0.00005
P3 0.00003 0.00001 -0.00003
P4 0.00011 -0.00034 -0.00056
P5 0.00050 -0.00004 0.00033
P6 0.00000 0.00033 0.00048
P7 -0.00011 0.00025 -0.00022
P8 -0.00008 -0.00025 -0.00011
Tl1 0.00028 -0.00026 0.00032
Tl2 -0.00861 -0.00099 0.00285
Tl3 -0.00013 -0.00016 0.00000
Tl4 -0.00007 0.00001 0.00004
Tl5 0.00087 0.00045 -0.00131
Tl6 -0.00002 0.00000 -0.00017
Tl7 0.01680 0.00358 -0.00473
Tl8 0.00034 -0.00012 -0.00009
Po1 -0.00002 -0.00011 -0.00009
Po2 0.00024 -0.00023 -0.00014
Po3 -0.00013 -0.00001 -0.00029
Po4 -0.00022 0.00319 -0.00101
Po5 -0.00068 -0.00038 0.00151
Po6 0.00006 0.00027 0.00038
Po7 -0.00004 -0.00008 0.00004
Po8 -0.00006 -0.00030 0.00006
Po9 -0.00011 0.00042 0.00010
Po10 0.00010 0.00232 0.00027
Po11 0.00046 -0.00143 0.00051
Po12 -0.00839 -0.00280 0.00416
Po13 -0.00005 0.00047 0.00006
Po14 -0.00026 0.00018 0.00028
Po15 -0.00002 -0.00019 -0.00020
Po16 -0.00035 -0.00358 -0.00056
Po17 0.00043 0.00011 -0.00043
Po18 -0.00005 -0.00034 -0.00026
Po19 -0.00020 -0.00013 0.00007
Po20 -0.00007 0.00016 -0.00004
Po21 0.00006 0.00014 -0.00031
Po22 -0.00009 -0.00004 -0.00015
Po23 -0.00065 0.00008 0.00010
Po24 0.00039 0.00104 -0.00167

Tl7 moved by -0.00355 0.01457 0.00023; energy -503358.683734
P1 -0.00008 -0.00002 0.00050
P2 -0.00010 -0.00063 -0.00031
P3 0.00007 -0.00010 0.00012
P4 0.00026 -0.00064 0.00246
P5 0.00041 -0.00002 -0.00012
P6 0.00022 -0.00049 -0.00021
P7 0.00024 -0.00047 0.00032
P8 -0.00005 -0.00042 0.00017
Tl1 -0.00105 0.00306 -0.00002
Tl2 -0.00069 -0.00198 -0.00064
Tl3 -0.00001 0.00116 0.00059
Tl4 -0.00026 -0.00012 -0.00033
Tl5 0.00014 -0.00067 -0.00546
Tl6 0.00002 -0.00004 -0.00055
Tl7 0.00052 -0.01891 -0.00056
Tl8 0.00034 -0.00010 0.00004
Po1 0.00006 -0.00025 0.00039
Po2 -0.00071 -0.00021 0.00097
Po3 -0.00007 0.00009 -0.00053
Po4 -0.00155 0.00111 0.00046
Po5 -0.00155 -0.00015 0.00016
Po6 0.00005 0.00032 0.00019
Po7 -0.00020 0.00025 -0.00007
Po8 0.00021 -0.00019 -0.00044
Po9 -0.00020 0.00017 0.00022
Po10 0.00053 0.00895 0.00089
Po11 -0.00019 0.00098 0.00039
Po12 -0.00178 -0.00163 0.00126
Po13 -0.00001 0.00006 0.00040
Po14 0.00068 0.00003 0.00130
Po15 -0.00013 0.00006 -0.00068
Po16 0.00426 0.00846 -0.00101
Po17 0.00044 0.00018 0.00196
Po18 0.00009 0.00084 -0.00003
Po19 0.00000 0.00011 -0.00002
Po20 -0.00021 -0.00004 -0.00021
Po21 0.00024 0.00002 -0.00006
Po22 0.00014 0.00062 0.00073
Po23 0.00008 -0.00074 -0.00060
Po24 -0.00019 0.00136 -0.00160

Tl7 moved by 0.00355 -0.01457 -0.00023; energy -503358.683819
P1 0.00008 -0.00022 0.00085
P2 -0.00015 -0.00015 0.00096
P3 0.00004 -0.00046 0.00025
P4 0.00004 -0.00014 -0.00289
P5 0.00066 -0.00015 0.00090
P6 -0.00016 0.00009 0.00070
P7 -0.00010 0.00038 -0.00016
P8 -0.00021 0.00023 0.00009
Tl1 0.00098 -0.00273 0.00045
Tl2 0.00066 0.00228 0.00091
Tl3 0.00009 -0.00095 -0.00024
Tl4 -0.00023 0.00009 0.00037
Tl5 0.00022 0.00039 0.00507
Tl6 0.00001 -0.00002 0.00018
Tl7 -0.00136 0.01918 0.00015
Tl8 0.00034 -0.00017 -0.00014
Po1 -0.00011 0.00017 -0.00046
Po2 0.00077 0.00001 -0.00091
Po3 -0.00013 -0.00017 -0.00007
Po4 0.00194 -0.00092 -0.00116
Po5 0.00077 -0.00037 -0.00009
Po6 -0.00007 -0.00045 0.00044
Po7 -0.00001 -0.00027 0.00008
Po8 -0.00010 -0.00023 0.00020
Po9 0.00004 0.00060 -0.00014
Po10 -0.00078 -0.00788 -0.00137
Po11 0.00052 -0.00160 -0.00033
Po12 0.00177 0.00210 -0.00150
Po13 0.00000 0.00047 -0.00033
Po14 -0.00065 0.00001 -0.00075
Po15 -0.00007 -0.00028 0.00002
Po16 -0.00436 -0.00873 0.00039
Po17 0.00005 -0.00013 -0.00186
Po18 -0.00023 -0.00076 -0.00008
Po19 -0.00023 -0.00017 0.00002
Po20 0.00001 0.00009 0.00022
Po21 -0.00006 0.00039 -0.00008
Po22 -0.00010 -0.00061 -0.00095
Po23 0.00002 0.00066 0.00050
Po24 0.00013 0.00040 0.00083

Tl7 moved by -0.00014 -0.00190 0.01488; energy -503358.683715
P1 -0.00007 -0.00044 0.00095
P2 -0.00035 -0.00049 0.00020
P3 -0.00029 -0.00221 0.00014
P4 0.00022 0.00266 -0.00014
P5 0.00065 -0.00042 0.00062
P6 -0.00008 -0.00060 0.00124
P7 0.00016 0.00024 0.00011
P8 -0.00010 -0.00023 -0.00020
Tl1 0.00009 -0.00074 0.00034
Tl2 -0.00294 -0.00164 0.00105
Tl3 -0.00004 0.00103 -0.00018
Tl4 0.00029 0.00048 0.00122
Tl5 0.00133 -0.00538 0.01090
Tl6 0.00004 -0.00045 0.00182
Tl7 0.00470 0.00384 -0.02648
Tl8 0.00036 -0.00004 0.00006
Po1 -0.00003 -0.00002 -0.00038
Po2 0.00045 -0.00004 -0.00207
Po3 -0.00001 0.00031 0.00041
Po4 0.00021 0.00167 -0.00044
Po5 -0.00117 0.00075 0.00066
Po6 0.00018 0.00019 0.00019
Po7 0.00001 -0.00007 -0.00019
Po8 -0.00002 -0.00027 -0.00012
Po9 -0.00008 0.00030 0.00025
Po10 -0.00060 0.00076 -0.00099
Po11 0.00029 -0.00209 0.00054
Po12 -0.00466 -0.00053 0.00147
Po13 0.00000 0.00028 -0.00011
Po14 -0.00063 0.00019 -0.00177
Po15 -0.00002 0.00002 0.00016
Po16 0.00036 0.00241 -0.00199
Po17 0.00103 0.00052 0.00219
Po18 -0.00020 0.00040 -0.00020
Po19 -0.00022 -0.00014 -0.00018
Po20 -0.00006 0.00000 -0.00005
Po21 -0.00022 -0.00017 0.00015
Po22 0.00039 0.00032 -0.00041
Po23 -0.00021 0.00041 0.00084
Po24 0.00124 -0.00085 0.01047

Tl7 moved by 0.00014 0.00190 -0.01488; energy -503358.683720
P1 0.00007 0.00018 0.00041
P2 0.00009 -0.00030 0.00042
P3 0.00039 0.00161 0.00022
P4 0.00008 -0.00337 -0.00034
P5 0.00043 0.00024 0.00018
P6 0.00015 0.00019 -0.00077
P7 -0.00002 -0.00033 0.00007
P8 -0.00016 0.00004 0.00046
Tl1 -0.00015 0.00106 0.00009
Tl2 0.00282 0.00187 -0.00081
Tl3 0.00012 -0.00082 0.00054
Tl4 -0.00078 -0.00049 -0.00117
Tl5 -0.00104 0.00534 -0.01166
Tl6 -0.00001 0.00038 -0.00218
Tl7 -0.00573 -0.00374 0.02576
Tl8 0.00032 -0.00024 -0.00016
Po1 -0.00002 -0.00007 0.00032
Po2 -0.00039 -0.00017 0.00215
Po3 -0.00019 -0.00038 -0.00100
Po4 0.00012 -0.00136 -0.00026
Po5 0.00037 -0.00128 -0.00055
Po6 -0.00019 -0.00031 0.00044
Po7 -0.00021 0.00005 0.00021
Po8 0.00014 -0.00016 -0.00013
Po9 -0.00008 0.00047 -0.00018
Po10 0.00035 -0.00029 0.00041
Po11 0.00003 0.00148 -0.00046
Po12 0.00478 0.00100 -0.00174
Po13 0.00000 0.00025 0.00017
Po14 0.00067 -0.00014 0.00235
Po15 -0.00018 -0.00023 -0.00083
Po16 -0.00024 -0.00210 0.00135
Po17 -0.00055 -0.00054 -0.00208
Po18 0.00005 -0.00032 0.00009
Po19 -0.00001 0.00008 0.00019
Po20 -0.00014 0.00005 0.00006
Po21 0.00039 0.00058 -0.00030
Po22 -0.00036 -0.00030 0.00016
Po23 0.00031 -0.00051 -0.00092
Po24 -0.00122 0.00255 -0.01045

Tl8 moved by 0.01500 0.00008 0.00007; energy -503358.683875
P1 0.00007 0.00072 0.00136
P2 -0.00013 -0.00074 0.00021
P3 0.00017 -0.00026 0.00066
P4 0.00006 -0.00027 -0.00020
P5 0.00051 -0.00103 -0.00007
P6 -0.00003 0.00028 0.00033
P7 0.00008 -0.00015 -0.00015
P8 -0.00020 -0.00012 0.00032
Tl1 0.00012 0.00012 0.00064
Tl2 -0.00001 0.00016 0.00006
Tl3 0.00086 0.00005 0.00020
Tl4 0.00015 0.00031 0.00007
Tl5 0.00020 -0.00005 -0.00019
Tl6 0.00008 -0.00033 -0.00026
Tl7 -0.00048 0.00011 -0.00020
Tl8 -0.00529 -0.00238 -0.00285
Po1 0.00004 0.00047 0.00082
Po2 0.00014 0.00061 0.00009
Po3 0.00076 -0.00117 0.00019
Po4 0.00017 0.00016 -0.00020
Po5 -0.00041 -0.00010 0.00000
Po6 -0.00007 -0.00019 0.00190
Po7 -0.00015 -0.00135 0.00036
Po8 0.00035 -0.00031 -0.00094
Po9 0.00072 -0.00125 0.00010
Po10 -0.00011 0.00025 -0.00039
Po11 0.00012 -0.00021 -0.00005
Po12 0.00008 -0.00009 -0.00013
Po13 -0.00014 -0.00042 -0.00084
Po14 -0.00005 -0.00007 0.00023
Po15 0.00019 0.00228 -0.00062
Po16 0.00003 0.00019 -0.00048
Po17 0.00017 0.00002 0.00022
Po18 0.00056 0.00046 -0.00053
Po19 -0.00003 0.00054 -0.00038
Po20 0.00041 0.00049 0.00195
Po21 0.00127 0.00268 -0.00035
Po22 0.00001 0.00004 -0.00018
Po23 0.00000 -0.00019 -0.00013
Po24 -0.00024 0.00073 -0.00050

Tl8 moved by -0.01500 -0.00008 -0.00007; energy -503358.683871
P1 -0.00006 -0.00097 -0.00001
P2 -0.00012 -0.00004 0.00042
P3 -0.00006 -0.00033 -0.00030
P4 0.00023 -0.00048 -0.00026
P5 0.00056 0.00085 0.00086
P6 0.00009 -0.00068 0.00014
P7 0.00006 0.00005 0.00032
P8 -0.00006 -0.00007 -0.00006
Tl1 -0.00018 0.00021 -0.00021
Tl2 -0.00006 0.00010 0.00022
Tl3 -0.00079 0.00017 0.00015
Tl4 -0.00064 -0.00033 -0.00003
Tl5 0.00017 -0.00018 -0.00019
Tl6 -0.00007 0.00027 -0.00009
Tl7 -0.00047 0.00011 -0.00025
Tl8 0.00596 0.00213 0.00272
Po1 -0.00009 -0.00055 -0.00089
Po2 -0.00009 -0.00083 -0.00004
Po3 -0.00099 0.00115 -0.00079
Po4 0.00015 0.00013 -0.00051
Po5 -0.00039 -0.00043 0.00010
Po6 0.00007 0.00008 -0.00128
Po7 -0.00006 0.00132 -0.00035
Po8 -0.00025 -0.00012 0.00073
Po9 -0.00087 0.00198 -0.00002
Po10 -0.00014 0.00024 -0.00017
Po11 0.00019 -0.00038 0.00011
Po12 -0.00007 0.00049 -0.00008
Po13 0.00013 0.00095 0.00092
Po14 0.00008 0.00012 0.00032
Po15 -0.00040 -0.00246 -0.00005
Po16 0.00006 0.00005 -0.00017
Po17 0.00033 0.00005 -0.00003
Po18 -0.00067 -0.00037 0.00038
Po19 -0.00019 -0.00061 0.00039
Po20 -0.00060 -0.00045 -0.00189
Po21 -0.00109 -0.00231 0.00020
Po22 0.00003 0.00000 -0.00005
Po23 0.00010 0.00010 0.00005
Po24 0.00019 0.00105 -0.00026

Tl8 moved by -0.00355 0.01457 0.00023; energy -503358.683774
P1 -0.00017 -0.00053 0.00245
P2 -0.00018 -0.00016 0.00066
P3 -0.00002 -0.00020 -0.00082
P4 0.00011 -0.00023 -0.00050
P5 0.00045 -0.00030 0.00204
P6 0.00005 -0.00053 0.00033
P7 0.00000 -0.00012 -0.00099
P8 -0.00007 0.00041 -0.00029
Tl1 -0.00011 0.00009 -0.00015
Tl2 -0.00001 0.00042 0.00021
Tl3 -0.00015 0.00026 -0.00035
Tl4 -0.00056 0.00214 0.00076
Tl5 0.00027 -0.00012 -0.00012
Tl6 0.00036 0.00321 -0.00036
Tl7 -0.00050 0.00014 -0.00013
Tl8 -0.00048 -0.01992 -0.00163
Po1 0.00035 -0.00057 0.00122
Po2 0.00000 0.00039 0.00029
Po3 -0.00168 0.00196 -0.00013
Po4 0.00010 0.00027 -0.00061
Po5 -0.00041 -0.00047 0.00012
Po6 0.00001 -0.00072 0.00036
Po7 -0.00006 0.00077 -0.00084
Po8 -0.00024 -0.00174 0.00057
Po9 -0.00232 0.00289 -0.00042
Po10 -0.00013 0.00004 -0.00017
Po11 0.00017 -0.00037 0.00000
Po12 -0.00003 0.00052 -0.00018
Po13 0.00004 0.00053 0.00093
Po14 -0.00025 0.00143 0.00038
Po15 0.00271 0.00708 -0.00068
Po16 0.00005 0.00031 -0.00034
Po17 0.00030 -0.00004 0.00010
Po18 -0.00027 -0.00032 0.00023
Po19 -0.00005 -0.00022 -0.00057
Po20 0.00006 -0.00158 -0.00003
Po21 0.00280 0.00395 -0.00090
Po22 -0.00001 -0.00023 0.00014
Po23 0.00006 0.00010 0.00002
Po24 -0.00017 0.00145 -0.00053

Tl8 moved by 0.00355 -0.01457 -0.00023; energy -503358.683773
P1 0.00018 0.00030 -0.00110
P2 -0.00008 -0.00063 -0.00004
P3 0.00012 -0.00037 0.00118
P4 0.00018 -0.00053 0.00004
P5 0.00063 0.00013 -0.00128
P6 0.00001 0.00011 0.00013
P7 0.00014 0.00003 0.00115
P8 -0.00019 -0.00060 0.00057
Tl1 0.00005 0.00024 0.00060
Tl2 -0.00006 -0.00016 0.00006
Tl3 0.00023 -0.00005 0.00068
Tl4 0.00007 -0.00217 -0.00072
Tl5 0.00010 -0.00012 -0.00025
Tl6 -0.00035 -0.00328 0.00001
Tl7 -0.00046 0.00008 -0.00032
Tl8 0.00110 0.01945 0.00154
Po1 -0.00039 0.00047 -0.00127
Po2 0.00006 -0.00059 -0.00024
Po3 0.00137 -0.00188 -0.00049
Po4 0.00023 0.00002 -0.00010
Po5 -0.00039 -0.00006 -0.00002
Po6 -0.00003 0.00062 0.00027
Po7 -0.00015 -0.00079 0.00088
Po8 0.00034 0.00130 -0.00079
Po9 0.00229 -0.00237 0.00050
Po10 -0.00012 0.00045 -0.00040
Po11 0.00014 -0.00022 0.00007
Po12 0.00004 -0.00011 -0.00002
Po13 -0.00005 -0.00001 -0.00084
Po14 0.00028 -0.00137 0.00016
Po15 -0.00273 -0.00681 -0.00004
Po16 0.00004 -0.00006 -0.00030
Po17 0.00019 0.00011 0.00009
Po18 0.00015 0.00042 -0.00033
Po19 -0.00017 0.00015 0.00059
Po20 -0.00025 0.00162 0.00005
Po21 -0.00275 -0.00375 0.00076
Po22 0.00005 0.00027 -0.00038
Po23 0.00004 -0.00020 -0.00010
Po24 0.00012 0.00033 -0.00023

Tl8 moved by -0.00014 -0.00190 0.01488; energy -503358.683849
P1 0.00004 0.00150 0.00037
P2 -0.00026 -0.00154 0.00007
P3 0.00009 -0.00002 0.00035
P4 0.00005 -0.00072 0.00004
P5 0.00062 0.00126 0.00013
P6 0.00019 -0.00078 0.00006
P7 0.00021 0.00036 0.00088
P8 -0.00014 -0.00081 0.00039
Tl1 0.00016 0.00008 0.00201
Tl2 -0.00005 0.00018 0.00018
Tl3 0.00024 -0.00024 0.00291
Tl4 -0.00014 -0.00068 -0.00053
Tl5 0.00014 -0.00006 0.00015
Tl6 -0.00018 -0.00085 -0.00036
Tl7 -0.00044 0.00021 -0.00012
Tl8 -0.00203 0.00051 -0.01560
Po1 0.00034 0.00158 0.00094
Po2 0.00017 0.00008 0.00001
Po3 -0.00006 -0.00006 -0.00159
Po4 0.00008 0.00012 0.00019
Po5 -0.00039 -0.00063 0.00012
Po6 0.00168 0.00011 0.00330
Po7 -0.00022 -0.00201 0.00079
Po8 -0.00094 -0.00033 0.00100
Po9 0.00020 0.00066 -0.00105
Po10 -0.00004 0.00014 0.00003
Po11 0.00012 -0.00034 -0.00009
Po12 0.00007 0.00044 0.00014
Po13 -0.00021 0.00172 0.00049
Po14 0.00001 -0.00006 0.00037
Po15 -0.00052 -0.00041 -0.00166
Po16 -0.00001 -0.00007 0.00014
Po17 0.00033 0.00013 -0.00031
Po18 -0.00099 0.00007 0.00268
Po19 -0.00008 -0.00054 0.00075
Po20 0.00189 0.00027 0.00475
Po21 -0.00001 0.00018 -0.00109
Po22 -0.00008 -0.00018 -0.00013
Po23 0.00016 -0.00008 -0.00021
Po24 -0.00001 0.00079 -0.00043

Tl8 moved by 0.00014 0.00190 -0.01488; energy -503358.683747
P1 -0.00004 -0.00176 0.00100
P2 0.00001 0.00076 0.00055
P3 0.00002 -0.00056 0.00003
P4 0.00025 -0.00003 -0.00051
P5 0.00045 -0.00144 0.00067
P6 -0.00013 0.00036 0.00041
P7 -0.00007 -0.00045 -0.00071
P8 -0.00012 0.00064 -0.00014
Tl1 -0.00023 0.00025 -0.00158
Tl2 -0.00002 0.00008 0.00010
Tl3 -0.00016 0.00045 -0.00254
Tl4 -0.00034 0.00066 0.00059
Tl5 0.00023 -0.00017 -0.00052
Tl6 0.00021 0.00079 0.00001
Tl7 -0.00052 0.00002 -0.00033
Tl8 0.00268 -0.00073 0.01541
Po1 -0.00038 -0.00167 -0.00100
Po2 -0.00011 -0.00029 0.00005
Po3 -0.00016 -0.00001 0.00096
Po4 0.00025 0.00016 -0.00090
Po5 -0.00041 0.00010 -0.00001
Po6 -0.00181 -0.00021 -0.00299
Po7 0.00002 0.00195 -0.00076
Po8 0.00096 -0.00011 -0.00110
Po9 -0.00035 0.00012 0.00111
Po10 -0.00021 0.00034 -0.00060
Po11 0.00019 -0.00025 0.00015
Po12 -0.00006 -0.00004 -0.00034
Po13 0.00020 -0.00117 -0.00042
Po14 0.00001 0.00011 0.00019
Po15 0.00032 0.00018 0.00098
Po16 0.00011 0.00030 -0.00079
Po17 0.00017 -0.00006 0.00050
Po18 0.00092 0.00002 -0.00293
Po19 -0.00015 0.00047 -0.00074
Po20 -0.00191 -0.00026 -0.00434
Po21 0.00019 0.00025 0.00094
Po22 0.00012 0.00022 -0.00009
Po23 -0.00006 -0.00001 0.00013
Po24 -0.00004 0.00099 -0.00034

Po1 moved by 0.01500 0.00008 0.00007; energy -503358.683444
P1 0.00004 -0.00019 0.00066
P2 0.00026 -0.00030 -0.00004
P3 0.00007 -0.00045 0.00189
P4 0.00014 -0.00023 -0.00014
P5 0.00038 -0.00011 0.00036
P6 -0.00046 -0.00049 0.00022
P7 -0.00130 -0.00034 0.00053
P8 -0.00003 -0.00006 0.00003
Tl1 0.00000 0.00019 0.00019
Tl2 -0.00013 0.00006 0.00000
Tl3 -0.00003 -0.00022 0.00018
Tl4 -0.00022 -0.00002 0.00013
Tl5 0.00006 0.00018 -0.00007
Tl6 0.00007 0.00010 -0.00032
Tl7 -0.00048 0.00021 -0.00022
Tl8 0.00041 0.00027 0.00036
Po1 -0.06852 -0.00041 -0.00225
Po2 -0.00002 0.00043 0.00007
Po3 0.00148 0.00074 -0.00489
Po4 -0.00001 0.00012 -0.00087
Po5 -0.00008 0.00010 -0.00062
Po6 0.00004 -0.00023 0.00030
Po7 -0.00008 -0.00095 -0.00029
Po8 -0.00095 -0.00095 -0.00012
Po9 0.00004 0.00028 -0.00007
Po10 -0.00014 0.00021 -0.00031
Po11 0.00018 -0.00031 -0.00007
Po12 0.00002 -0.00038 0.00004
Po13 0.05743 -0.00039 0.00040
Po14 0.00437 0.00042 0.00014
Po15 0.00540 -0.00051 0.00382
Po16 0.00002 0.00001 0.00045
Po17 -0.00024 0.00034 0.00071
Po18 -0.00012 0.00011 -0.00013
Po19 -0.00012 0.00205 0.00010
Po20 0.00246 -0.00036 0.00037
Po21 -0.00003 0.00028 0.00011
Po22 0.00006 -0.00006 -0.00016
Po23 -0.00005 0.00003 0.00001
Po24 0.00007 0.00078 -0.00045

Po1 moved by -0.01500 -0.00008 -0.00007; energy -503358.683357
P1 -0.00005 -0.00005 0.00073
P2 -0.00051 -0.00054 0.00067
P3 0.00007 -0.00014 -0.00137
P4 0.00016 -0.00055 -0.00034
P5 0.00070 -0.00005 0.00045
P6 0.00051 0.00004 0.00028
P7 0.00148 0.00025 -0.00024
P8 -0.00024 -0.00013 0.00022
Tl1 -0.00006 0.00012 0.00024
Tl2 0.00006 0.00022 0.00027
Tl3 0.00011 0.00041 0.00018
Tl4 -0.00027 -0.00001 -0.00009
Tl5 0.00030 -0.00039 -0.00031
Tl6 -0.00006 -0.00019 -0.00003
Tl7 -0.00047 0.00003 -0.00023
Tl8 0.00027 -0.00051 -0.00049
Po1 0.06827 0.00051 0.00225
Po2 0.00000 -0.00051 0.00000
Po3 -0.00165 -0.00076 0.00381
Po4 0.00033 0.00019 0.00017
Po5 -0.00068 -0.00066 0.00071
Po6 -0.00005 0.00009 0.00032
Po7 -0.00011 0.00109 0.00034
Po8 0.00105 0.00025 -0.00010
Po9 -0.00018 0.00050 0.00011
Po10 -0.00011 0.00028 -0.00025
Po11 0.00013 -0.00026 0.00014
Po12 -0.00001 0.00077 -0.00024
Po13 -0.05723 0.00085 -0.00015
Po14 -0.00422 -0.00018 0.00041
Po15 -0.00573 0.00031 -0.00460
Po16 0.00008 0.00026 -0.00111
Po17 0.00070 -0.00027 -0.00049
Po18 -0.00004 -0.00007 0.00002
Po19 -0.00011 -0.00229 -0.00008
Po20 -0.00267 0.00025 -0.00037
Po21 0.00021 0.00014 -0.00032
Po22 -0.00002 0.00008 -0.00008
Po23 0.00016 -0.00013 -0.00009
Po24 -0.00011 0.00103 -0.00030

Po1 moved by -0.00355 0.01457 0.00023; energy -503358.683595
P1 0.00012 -0.00024 0.00038
P2 -0.00002 -0.00004 -0.00029
P3 0.00018 -0.00027 -0.00057
P4 -0.00009 -0.00026 -0.00039
P5 0.00051 -0.00005 0.00097
P6 -0.00005 0.00019 -0.00021
P7 -0.00012 -0.00254 -0.00133
P8 0.00004 0.00029 0.00027
Tl1 -0.00006 0.00037 0.00022
Tl2 -0.00003 0.00014 0.00018
Tl3 -0.00111 0.00011 -0.00096
Tl4 -0.00038 0.00010 -0.00006
Tl5 0.00183 -0.00003 0.00134
Tl6 0.00129 0.00061 -0.00142
Tl7 -0.00041 -0.00010 -0.00023
Tl8 0.00082 -0.00066 0.00141
Po1 0.01580 -0.04961 0.00132
Po2 -0.00313 0.01067 0.00083
Po3 -0.00040 -0.00018 0.00018
Po4 -0.00024 -0.00033 0.00033
Po5 -0.00032 -0.00021 -0.00046
Po6 -0.00013 0.00002 -0.00021
Po7 -0.00147 0.00162 -0.00018
Po8 0.00157 0.00677 -0.00164
Po9 -0.00009 0.00006 -0.00103
Po10 0.00003 0.00008 -0.00023
Po11 0.00023 -0.00002 -0.00007
Po12 -0.00032 0.00025 -0.00061
Po13 -0.01342 -0.00421 0.00095
Po14 -0.00017 0.01847 0.00132
Po15 -0.00111 0.00661 -0.00237
Po16 0.00002 0.00011 0.00025
Po17 0.00040 0.00013 -0.00064
Po18 0.00001 0.00011 -0.00010
Po19 0.00090 0.00715 0.00044
Po20 -0.00066 0.00467 0.00176
Po21 0.00006 -0.00017 0.00126
Po22 -0.00011 -0.00024 -0.00003
Po23 0.00008 -0.00027 -0.00009
Po24 -0.00003 0.00092 -0.00023

Po1 moved by 0.00355 -0.01457 -0.00023; energy -503358.683453
P1 -0.00011 -0.00001 0.00099
P2 -0.00025 -0.00077 0.00093
P3 -0.00009 -0.00031 0.00090
P4 0.00039 -0.00049 -0.00009
P5 0.00058 -0.00013 -0.00019
P6 0.00012 -0.00061 0.00070
P7 0.00028 0.00246 0.00157
P8 -0.00031 -0.00047 -0.00002
Tl1 -0.00001 -0.00004 0.00021
Tl2 -0.00004 0.00014 0.00008
Tl3 0.00121 0.00008 0.00131
Tl4 -0.00010 -0.00010 0.00011
Tl5 -0.00147 -0.00020 -0.00172
Tl6 -0.00128 -0.00064 0.00107
Tl7 -0.00055 0.00032 -0.00022
Tl8 -0.00016 0.00034 -0.00151
Po1 -0.01612 0.04818 -0.00154
Po2 0.00308 -0.01098 -0.00083
Po3 0.00021 0.00007 -0.00081
Po4 0.00058 0.00064 -0.00107
Po5 -0.00048 -0.00034 0.00057
Po6 0.00011 -0.00015 0.00084
Po7 0.00126 -0.00194 0.00022
Po8 -0.00146 -0.00781 0.00144
Po9 -0.00007 0.00073 0.00117
Po10 -0.00028 0.00041 -0.00034
Po11 0.00009 -0.00055 0.00012
Po12 0.00033 0.00014 0.00041
Po13 0.01357 0.00518 -0.00078
Po14 0.00039 -0.01654 -0.00059
Po15 0.00090 -0.00678 0.00152
Po16 0.00008 0.00016 -0.00094
Po17 0.00009 -0.00006 0.00085
Po18 -0.00016 -0.00004 0.00001
Po19 -0.00111 -0.00665 -0.00041
Po20 0.00050 -0.00510 -0.00178
Po21 0.00011 0.00055 -0.00139
Po22 0.00016 0.00027 -0.00019
Po23 0.00002 0.00018 0.00000
Po24 -0.00001 0.00088 -0.00052

Po1 moved by -0.00014 -0.00190 0.01488; energy -503358.683503
P1 0.00000 0.00004 0.00095
P2 -0.00206 -0.00368 0.00339
P3 -0.00088 0.00037 -0.00086
P4 0.00004 -0.00020 -0.00077
P5 0.00061 0.00014 0.00072
P6 0.00133 -0.00222 0.00248
P7 0.00376 -0.00062 0.01134
P8 -0.00010 0.00050 -0.00018
Tl1 -0.00023 -0.00019 -0.00006
Tl2 -0.00022 0.00215 -0.00081
Tl3 0.00004 -0.00080 -0.00050
Tl4 0.00011 -0.00002 0.00097
Tl5 -0.00030 0.00049 -0.00163
Tl6 -0.00075 -0.00059 0.00062
Tl7 -0.00043 0.00060 -0.00052
Tl8 0.00110 0.00135 0.00090
Po1 -0.00125 0.00799 -0.05056
Po2 0.00050 -0.00107 -0.00030
Po3 -0.00193 -0.00130 0.00257
Po4 0.00171 0.00275 -0.00326
Po5 -0.00204 -0.00210 0.00330
Po6 -0.00013 -0.00085 0.00016
Po7 0.00034 -0.00288 -0.00067
Po8 -0.00046 -0.00122 -0.00004
Po9 0.00000 0.00031 0.00077
Po10 -0.00008 0.00005 -0.00024
Po11 0.00023 0.00092 -0.00013
Po12 -0.00013 -0.00030 0.00034
Po13 0.00000 0.00097 0.00239
Po14 0.00015 -0.00167 0.00295
Po15 0.00044 -0.00265 0.02539
Po16 0.00007 0.00196 -0.00309
Po17 0.00077 -0.00080 0.00458
Po18 -0.00008 -0.00116 -0.00010
Po19 -0.00026 0.00206 -0.00093
Po20 0.00014 0.00121 0.00118
Po21 -0.00017 0.00031 0.00032
Po22 0.00009 0.00004 -0.00002
Po23 0.00001 -0.00082 -0.00007
Po24 0.00008 0.00093 -0.00051

Po1 moved by 0.00014 0.00190 -0.01488; energy -503358.683540
P1 0.00001 -0.00028 0.00042
P2 0.00192 0.00295 -0.00273
P3 0.00099 -0.00092 0.00124
P4 0.00026 -0.00054 0.00029
P5 0.00046 -0.00030 0.00009
P6 -0.00135 0.00190 -0.00192
P7 -0.00369 0.00049 -0.01153
P8 -0.00016 -0.00068 0.00044
Tl1 0.00017 0.00052 0.00048
Tl2 0.00015 -0.00191 0.00106
Tl3 0.00004 0.00097 0.00089
Tl4 -0.00061 0.00001 -0.00095
Tl5 0.00067 -0.00070 0.00128
Tl6 0.00077 0.00055 -0.00098
Tl7 -0.00052 -0.00036 0.00006
Tl8 -0.00044 -0.00167 -0.00102
Po1 0.00139 -0.00832 0.05293
Po2 -0.00043 0.00086 0.00033
Po3 0.00177 0.00123 -0.00329
Po4 -0.00141 -0.00248 0.00250
Po5 0.00117 0.00155 -0.00314
Po6 0.00012 0.00069 0.00048
Po7 -0.00055 0.00288 0.00073
Po8 0.00058 0.00077 -0.00021
Po9 -0.00016 0.00048 -0.00071
Po10 -0.00017 0.00045 -0.00033
Po11 0.00008 -0.00148 0.00021
Po12 0.00014 0.00066 -0.00051
Po13 0.00003 -0.00041 -0.00235
Po14 -0.00012 0.00177 -0.00246
Po15 -0.00084 0.00272 -0.02811
Po16 0.00005 -0.00175 0.00238
Po17 -0.00023 0.00090 -0.00433
Po18 -0.00008 0.00118 0.00000
Po19 0.00003 -0.00220 0.00098
Po20 -0.00033 -0.00122 -0.00120
Po21 0.00035 0.00011 -0.00050
Po22 -0.00004 -0.00001 -0.00023
Po23 0.00010 0.00073 0.00001
Po24 -0.00012 0.00087 -0.00023

Po2 moved by 0.01500 0.00008 0.00007; energy -503358.683529
P1 -0.00004 0.00020 0.00077
P2 -0.00009 -0.00034 0.00032
P3 0.00004 -0.00034 0.00055
P4 0.00018 -0.00004 -0.00006
P5 0.00049 0.00004 0.00053
P6 0.00000 -0.00037 0.00011
P7 0.00001 -0.00006 0.00039
P8 -0.00012 -0.00029 0.00024
Tl1 -0.00013 0.00021 0.00038
Tl2 -0.00002 0.00002 0.00022
Tl3 -0.00016 -0.00007 0.00039
Tl4 -0.00066 0.00010 -0.00014
Tl5 0.00249 0.00033 -0.00758
Tl6 0.00334 -0.00063 0.00504
Tl7 -0.00070 -0.00073 0.00010
Tl8 0.00046 -0.00013 0.00008
Po1 -0.00001 -0.00342 0.00000
Po2 -0.04854 0.00247 0.00129
Po3 -0.00054 0.00055 -0.00021
Po4 0.00019 0.00020 -0.00040
Po5 -0.00051 -0.00015 0.00051
Po6 -0.00001 -0.00018 0.00016
Po7 0.00488 -0.00335 -0.00028
Po8 -0.00028 0.00021 -0.00040
Po9 -0.00067 0.00060 -0.00005
Po10 0.00006 0.00008 -0.00032
Po11 0.00043 0.00077 -0.00034
Po12 0.00123 -0.00031 -0.00207
Po13 0.00183 0.00089 -0.00018
Po14 0.03735 -0.00167 0.00097
Po15 0.00002 0.00001 -0.00025
Po16 0.00011 0.00029 -0.00037
Po17 0.00082 0.00031 0.00064
Po18 -0.00008 0.00009 -0.00015
Po19 -0.00146 0.00262 0.00046
Po20 -0.00043 0.00232 -0.00026
Po21 0.00039 -0.00031 -0.00033
Po22 0.00029 -0.00002 -0.00009
Po23 0.00012 -0.00051 -0.00001
Po24 -0.00024 0.00059 0.00040

Po2 moved by -0.01500 -0.00008 -0.00007; energy -503358.683573
P1 0.00004 -0.00042 0.00061
P2 -0.00015 -0.00044 0.00032
P3 0.00007 -0.00025 -0.00014
P4 0.00012 -0.00072 -0.00037
P5 0.00059 -0.00020 0.00027
P6 0.00006 -0.00006 0.00035
P7 0.00012 -0.00004 -0.00020
P8 -0.00014 0.00008 0.00004
Tl1 0.00006 0.00012 0.00007
Tl2 -0.00004 0.00023 0.00007
Tl3 0.00025 0.00027 0.00002
Tl4 0.00018 -0.00011 0.00014
Tl5 -0.00216 -0.00055 0.00748
Tl6 -0.00332 0.00058 -0.00569
Tl7 -0.00028 0.00090 -0.00051
Tl8 0.00022 -0.00013 -0.00021
Po1 -0.00003 0.00285 -0.00014
Po2 0.04859 -0.00270 -0.00119
Po3 0.00035 -0.00056 -0.00036
Po4 0.00014 0.00009 -0.00032
Po5 -0.00032 -0.00039 -0.00036
Po6 0.00000 0.00005 0.00046
Po7 -0.00492 0.00357 0.00031
Po8 0.00035 -0.00056 0.00011
Po9 0.00054 0.00012 0.00010
Po10 -0.00030 0.00042 -0.00025
Po11 -0.00011 -0.00129 0.00039
Po12 -0.00118 0.00067 0.00170
Po13 -0.00191 -0.00048 0.00024
Po14 -0.03726 0.00181 -0.00041
Po15 -0.00023 -0.00025 -0.00041
Po16 -0.00001 -0.00005 -0.00028
Po17 -0.00029 -0.00018 -0.00044
Po18 -0.00007 0.00000 0.00004
Po19 0.00111 -0.00240 -0.00046
Po20 0.00024 -0.00232 0.00025
Po21 -0.00022 0.00069 0.00018
Po22 -0.00024 0.00007 -0.00013
Po23 -0.00003 0.00038 -0.00006
Po24 0.00019 0.00118 -0.00112

Po2 moved by -0.00355 0.01457 0.00023; energy -503358.683632
P1 0.00014 0.00017 0.00016
P2 -0.00028 -0.00009 0.00028
P3 0.00010 -0.00047 -0.00018
P4 -0.00004 -0.00065 -0.00023
P5 0.00029 -0.00011 0.00084
P6 0.00011 -0.00008 0.00011
P7 0.00004 -0.00027 0.00011
P8 0.00004 -0.00037 0.00005
Tl1 -0.00002 0.00023 0.00019
Tl2 -0.00006 -0.00005 0.00009
Tl3 -0.00127 0.00019 -0.00017
Tl4 -0.00014 -0.00068 -0.00028
Tl5 -0.00030 -0.00013 0.00189
Tl6 -0.00132 -0.00111 -0.00273
Tl7 -0.00030 0.00024 -0.00028
Tl8 0.00101 0.00052 0.00020
Po1 0.00037 0.01135 0.00041
Po2 0.01429 -0.04262 -0.00085
Po3 0.00028 0.00104 0.00319
Po4 0.00012 0.00001 -0.00014
Po5 -0.00047 0.00012 -0.00072
Po6 -0.00006 0.00026 0.00037
Po7 -0.00151 0.01191 0.00090
Po8 -0.00039 0.00333 -0.00198
Po9 0.00023 0.00261 -0.00402
Po10 0.00003 0.00030 -0.00030
Po11 0.00007 -0.00012 0.00068
Po12 -0.00028 0.00026 0.00022
Po13 -0.00089 0.00408 0.00008
Po14 -0.01145 -0.00975 -0.00080
Po15 -0.00006 -0.00092 -0.00010
Po16 -0.00006 -0.00012 -0.00048
Po17 0.00023 -0.00023 -0.00018
Po18 0.00002 0.00067 0.00021
Po19 0.00060 0.01249 0.00195
Po20 0.00087 0.00736 0.00194
Po21 0.00029 0.00017 -0.00004
Po22 -0.00018 -0.00009 -0.00002
Po23 0.00010 -0.00014 0.00016
Po24 -0.00010 0.00068 -0.00046

Po2 moved by 0.00355 -0.01457 -0.00023; energy -503358.683538
P1 -0.00013 -0.00041 0.00119
P2 0.00003 -0.00069 0.00035
P3 0.00000 -0.00012 0.00055
P4 0.00034 -0.00011 -0.00023
P5 0.00078 -0.00007 -0.00007
P6 -0.00005 -0.00033 0.00036
P7 0.00010 0.00019 0.00005
P8 -0.00030 0.00017 0.00020
Tl1 -0.00004 0.00010 0.00024
Tl2 -0.00001 0.00030 0.00019
Tl3 0.00137 0.00003 0.00048
Tl4 -0.00035 0.00066 0.00030
Tl5 0.00063 -0.00011 -0.00228
Tl6 0.00131 0.00102 0.00237
Tl7 -0.00066 -0.00002 -0.00017
Tl8 -0.00033 -0.00080 -0.00028
Po1 -0.00042 -0.01202 -0.00045
Po2 -0.01420 0.04144 0.00101
Po3 -0.00048 -0.00113 -0.00386
Po4 0.00021 0.00028 -0.00058
Po5 -0.00033 -0.00067 0.00085
Po6 0.00004 -0.00038 0.00027
Po7 0.00133 -0.01044 -0.00081
Po8 0.00043 -0.00426 0.00180
Po9 -0.00037 -0.00179 0.00404
Po10 -0.00028 0.00019 -0.00028
Po11 0.00024 -0.00045 -0.00061
Po12 0.00031 0.00012 -0.00044
Po13 0.00088 -0.00398 -0.00008
Po14 0.01157 0.01019 0.00139
Po15 -0.00014 0.00070 -0.00057
Po16 0.00015 0.00037 -0.00017
Po17 0.00027 0.00030 0.00038
Po18 -0.00016 -0.00058 -0.00031
Po19 -0.00090 -0.01252 -0.00193
Po20 -0.00103 -0.00671 -0.00201
Po21 -0.00012 0.00022 -0.00013
Po22 0.00023 0.00012 -0.00020
Po23 -0.00001 0.00007 -0.00022
Po24 0.00006 0.00112 -0.00029

Po2 moved by -0.00014 -0.00190 0.01488; energy -503358.683645
P1 0.00002 0.00003 0.00064
P2 -0.00010 -0.00041 0.00044
P3 0.00008 -0.00089 0.00003
P4 0.00016 -0.00014 0.00017
P5 0.00055 0.00044 0.00004
P6 0.00003 -0.00020 0.00003
P7 -0.00007 -0.00026 0.00005
P8 -0.00035 -0.00047 0.00067
Tl1 -0.00002 -0.00001 0.00023
Tl2 0.00019 0.00022 -0.00010
Tl3 0.00005 0.00026 0.00017
Tl4 -0.00101 0.00061 -0.00118
Tl5 -0.00428 -0.00058 0.01114
Tl6 0.00577 -0.00007 0.00998
Tl7 -0.00032 0.00116 -0.00221
Tl8 0.00031 0.00006 -0.00008
Po1 -0.00004 -0.00056 -0.00031
Po2 0.00192 0.00508 -0.02962
Po3 0.00044 0.00147 0.00049
Po4 0.00044 0.00024 -0.00047
Po5 -0.00037 0.00043 0.00109
Po6 0.00000 -0.00006 0.00037
Po7 0.00002 -0.00165 0.00211
Po8 -0.00026 0.00060 0.00000
Po9 -0.00002 -0.00265 0.00080
Po10 -0.00027 0.00056 -0.00018
Po11 0.00024 -0.00027 0.00035
Po12 -0.00188 -0.00075 0.00165
Po13 0.00013 0.00030 0.00068
Po14 -0.00227 0.00090 0.00143
Po15 0.00068 0.00085 -0.00026
Po16 -0.00002 0.00013 0.00003
Po17 0.00061 0.00002 -0.00028
Po18 -0.00015 0.00000 -0.00007
Po19 -0.00038 -0.00142 -0.00049
Po20 0.00013 -0.00146 -0.00009
Po21 0.00044 -0.00139 0.00002
Po22 -0.00013 0.00018 -0.00056
Po23 0.00006 -0.00069 0.00033
Po24 -0.00030 0.00042 0.00300

Po2 moved by 0.00014 0.00190 -0.01488; energy -503358.683735
P1 -0.00001 -0.00027 0.00072
P2 -0.00014 -0.00037 0.00018
P3 0.00003 0.00031 0.00035
P4 0.00013 -0.00062 -0.00064
P5 0.00052 -0.00061 0.00077
P6 0.00002 -0.00021 0.00044
P7 0.00021 0.00016 0.00012
P8 0.00009 0.00027 -0.00040
Tl1 -0.00005 0.00033 0.00020
Tl2 -0.00026 0.00004 0.00038
Tl3 0.00003 -0.00004 0.00019
Tl4 0.00055 -0.00064 0.00123
Tl5 0.00427 0.00034 -0.01091
Tl6 -0.00612 0.00006 -0.01107
Tl7 -0.00064 -0.00095 0.00177
Tl8 0.00037 -0.00034 -0.00003
Po1 0.00000 0.00050 0.00022
Po2 -0.00103 -0.00533 0.02959
Po3 -0.00066 -0.00151 -0.00112
Po4 -0.00011 0.00004 -0.00024
Po5 -0.00044 -0.00096 -0.00095
Po6 -0.00001 -0.00006 0.00026
Po7 -0.00023 0.00176 -0.00203
Po8 0.00035 -0.00083 -0.00028
Po9 -0.00012 0.00344 -0.00080
Po10 0.00003 -0.00007 -0.00037
Po11 0.00008 -0.00027 -0.00029
Po12 0.00194 0.00112 -0.00188
Po13 -0.00012 0.00012 -0.00052
Po14 0.00218 -0.00081 -0.00082
Po15 -0.00086 -0.00107 -0.00040
Po16 0.00011 0.00012 -0.00068
Po17 -0.00011 0.00008 0.00047
Po18 0.00001 0.00009 -0.00004
Po19 0.00014 0.00126 0.00050
Po20 -0.00030 0.00129 0.00010
Po21 -0.00028 0.00180 -0.00016
Po22 0.00017 -0.00013 0.00033
Po23 0.00002 0.00057 -0.00039
Po24 0.00026 0.00136 -0.00377

Po3 moved by 0.01500 0.00008 0.00007; energy -503358.683444
P1 0.00009 -0.00006 0.00055
P2 -0.00040 0.00183 -0.00393
P3 0.00593 -0.00110 0.00069
P4 0.00049 0.00000 -0.00021
P5 0.00051 -0.00004 0.00028
P6 0.00124 -0.00054 0.00304
P7 -0.00125 -0.00024 -0.00136
P8 -0.00018 -0.00008 0.00040
Tl1 0.00001 0.00024 0.00037
Tl2 0.00005 0.00014 0.00001
Tl3 -0.00010 -0.00002 0.00029
Tl4 -0.00036 0.00016 -0.00012
Tl5 0.00012 0.00000 0.00001
Tl6 0.00030 -0.00248 -0.00086
Tl7 -0.00045 0.00015 -0.00013
Tl8 0.00123 -0.00156 -0.00015
Po1 0.00152 0.00005 -0.00166
Po2 -0.00044 0.00014 0.00060
Po3 -0.06226 0.00464 0.00152
Po4 0.00050 -0.00125 0.00173
Po5 -0.00037 0.00072 -0.00127
Po6 -0.00002 -0.00065 -0.00032
Po7 -0.00009 -0.00016 0.00019
Po8 -0.00021 -0.00055 -0.00004
Po9 0.00008 -0.00050 -0.00017
Po10 -0.00012 0.00016 -0.00026
Po11 0.00019 -0.00032 0.00016
Po12 0.00005 -0.00016 -0.00034
Po13 0.00505 0.00042 0.00242
Po14 0.00016 0.00018 -0.00018
Po15 0.04799 -0.00031 0.00009
Po16 0.00022 0.00039 -0.00063
Po17 0.00055 0.00003 0.00034
Po18 0.00054 0.00018 -0.00028
Po19 -0.00019 0.00014 0.00007
Po20 0.00016 0.00030 0.00013
Po21 0.00008 -0.00005 0.00009
Po22 0.00000 0.00006 -0.00028
Po23 0.00004 -0.00008 0.00002
Po24 -0.00068 0.00020 -0.00076

Po3 moved by -0.01500 -0.00008 -0.00007; energy -503358.683452
P1 -0.00009 -0.00020 0.00083
P2 0.00010 -0.00267 0.00464
P3 -0.00601 0.00054 -0.00046
P4 -0.00020 -0.00075 -0.00029
P5 0.00056 -0.00015 0.00053
P6 -0.00118 0.00015 -0.00260
P7 0.00140 0.00022 0.00136
P8 -0.00008 -0.00010 -0.00013
Tl1 -0.00008 0.00009 0.00005
Tl2 -0.00011 0.00013 0.00024
Tl3 0.00018 0.00023 0.00005
Tl4 -0.00013 -0.00012 0.00015
Tl5 0.00024 -0.00024 -0.00041
Tl6 -0.00026 0.00251 0.00056
Tl7 -0.00050 0.00007 -0.00033
Tl8 -0.00052 0.00112 0.00009
Po1 -0.00160 -0.00015 0.00200
Po2 0.00045 -0.00045 -0.00061
Po3 0.06221 -0.00504 -0.00202
Po4 -0.00016 0.00159 -0.00253
Po5 -0.00044 -0.00130 0.00135
Po6 0.00000 0.00050 0.00094
Po7 -0.00011 0.00013 -0.00020
Po8 0.00031 0.00022 -0.00021
Po9 -0.00022 0.00126 0.00027
Po10 -0.00013 0.00032 -0.00032
Po11 0.00012 -0.00025 -0.00008
Po12 -0.00005 0.00056 0.00014
Po13 -0.00492 0.00010 -0.00224
Po14 -0.00010 -0.00022 0.00072
Po15 -0.04827 0.00043 -0.00086
Po16 -0.00013 -0.00013 -0.00006
Po17 -0.00006 0.00005 -0.00019
Po18 -0.00069 -0.00014 0.00015
Po19 -0.00004 -0.00020 -0.00009
Po20 -0.00033 -0.00016 -0.00015
Po21 0.00009 0.00044 -0.00022
Po22 0.00004 -0.00003 0.00003
Po23 0.00006 -0.00002 -0.00008
Po24 0.00065 0.00164 0.00002

Po3 moved by -0.00355 0.01457 0.00023; energy -503358.683614
P1 -0.00001 0.00025 0.00088
P2 0.00060 -0.00224 0.00412
P3 -0.00189 0.01151 -0.00764
P4 -0.00004 0.00009 0.00072
P5 0.00048 0.00012 0.00037
P6 -0.00095 -0.00151 0.00258
P7 0.00033 0.00112 0.00059
P8 -0.00002 0.00003 -0.00029
Tl1 -0.00001 -0.00001 0.00015
Tl2 -0.00005 0.00047 0.00049
Tl3 -0.00007 0.00034 0.00045
Tl4 0.00071 -0.00009 0.00069
Tl5 0.00022 -0.00012 -0.00093
Tl6 -0.00305 0.00992 0.00101
Tl7 -0.00052 0.00022 0.00012
Tl8 -0.00094 0.00173 0.00014
Po1 0.00028 -0.00001 -0.00076
Po2 0.00065 0.00109 0.00151
Po3 0.01971 -0.03661 -0.00028
Po4 -0.00026 0.00152 -0.00242
Po5 -0.00062 -0.00103 0.00198
Po6 -0.00028 0.00054 0.00145
Po7 0.00003 -0.00069 -0.00026
Po8 0.00040 -0.00016 -0.00283
Po9 -0.00064 0.00258 0.00020
Po10 -0.00016 0.00027 -0.00011
Po11 0.00021 -0.00069 -0.00016
Po12 0.00004 0.00054 0.00006
Po13 -0.00130 0.00741 0.00079
Po14 -0.00045 -0.00027 0.00123
Po15 -0.01149 0.00221 0.00027
Po16 0.00096 0.00077 -0.00181
Po17 0.00019 -0.00050 0.00139
Po18 -0.00036 -0.00040 0.00057
Po19 -0.00028 -0.00009 0.00006
Po20 -0.00028 -0.00026 -0.00035
Po21 -0.00082 0.00242 -0.00108
Po22 0.00006 0.00015 0.00008
Po23 0.00008 0.00015 -0.00024
Po24 -0.00043 -0.00078 -0.00267

Po3 moved by 0.00355 -0.01457 -0.00023; energy -503358.683618
P1 0.00001 -0.00050 0.00050
P2 -0.00089 0.00149 -0.00340
P3 0.00197 -0.01203 0.00777
P4 0.00034 -0.00086 -0.00119
P5 0.00061 -0.00028 0.00044
P6 0.00105 0.00114 -0.00204
P7 -0.00019 -0.00118 -0.00043
P8 -0.00024 -0.00021 0.00055
Tl1 -0.00006 0.00034 0.00027
Tl2 -0.00001 -0.00021 -0.00022
Tl3 0.00015 -0.00014 -0.00010
Tl4 -0.00119 0.00011 -0.00065
Tl5 0.00014 -0.00011 0.00057
Tl6 0.00287 -0.00927 -0.00125
Tl7 -0.00044 0.00001 -0.00057
Tl8 0.00174 -0.00220 -0.00024
Po1 -0.00031 -0.00009 0.00073
Po2 -0.00061 -0.00127 -0.00149
Po3 -0.01960 0.03600 -0.00008
Po4 0.00059 -0.00122 0.00167
Po5 -0.00017 0.00048 -0.00191
Po6 0.00027 -0.00068 -0.00083
Po7 -0.00023 0.00066 0.00027
Po8 -0.00028 -0.00036 0.00260
Po9 0.00050 -0.00183 -0.00013
Po10 -0.00009 0.00022 -0.00047
Po11 0.00010 0.00011 0.00024
Po12 -0.00003 -0.00014 -0.00025
Po13 0.00128 -0.00680 -0.00078
Po14 0.00050 0.00031 -0.00068
Po15 0.01109 -0.00271 -0.00101
Po16 -0.00087 -0.00052 0.00113
Po17 0.00029 0.00057 -0.00122
Po18 0.00021 0.00047 -0.00066
Po19 0.00006 0.00006 -0.00006
Po20 0.00008 0.00033 0.00036
Po21 0.00098 -0.00195 0.00091
Po22 -0.00001 -0.00013 -0.00032
Po23 0.00003 -0.00024 0.00018
Po24 0.00038 0.00260 0.00186

Po3 moved by -0.00014 -0.00190 0.01488; energy -503358.683533
P1 0.00069 0.00018 0.00010
P2 -0.00616 0.00555 0.00174
P3 0.00072 -0.01017 0.01552
P4 -0.00016 0.00222 0.00061
P5 -0.00001 -0.00004 -0.00023
P6 0.00488 0.00711 -0.00096
P7 -0.00086 -0.00180 -0.00085
P8 -0.00013 0.00002 0.00038
Tl1 0.00005 0.00048 0.00047
Tl2 -0.00007 0.00001 0.00028
Tl3 -0.00049 0.00010 0.00138
Tl4 -0.00053 -0.00027 -0.00074
Tl5 0.00019 -0.00023 0.00110
Tl6 0.00009 -0.00054 -0.00133
Tl7 -0.00048 -0.00015 0.00041
Tl8 0.00099 -0.00003 -0.00130
Po1 -0.00446 -0.00067 0.00295
Po2 0.00002 0.00336 0.00109
Po3 0.00176 0.00560 -0.05509
Po4 0.00091 -0.00301 0.00340
Po5 0.00038 0.00110 -0.00274
Po6 -0.00056 0.00153 0.00146
Po7 -0.00010 0.00002 0.00063
Po8 0.00049 -0.00492 -0.00008
Po9 0.00011 -0.00005 -0.00067
Po10 -0.00013 0.00021 0.00003
Po11 0.00021 -0.00052 0.00032
Po12 -0.00009 0.00072 -0.00045
Po13 0.00411 0.00053 0.03258
Po14 0.00052 0.00062 -0.00040
Po15 -0.00115 -0.00232 0.00141
Po16 -0.00266 -0.00265 0.00388
Po17 0.00053 0.00171 -0.00296
Po18 0.00023 0.00086 0.00002
Po19 -0.00011 0.00067 0.00074
Po20 0.00005 -0.00035 0.00025
Po21 0.00017 0.00063 -0.00066
Po22 0.00001 -0.00006 -0.00023
Po23 0.00007 0.00006 -0.00002
Po24 0.00098 -0.00550 -0.00196

Po3 moved by 0.00014 0.00190 -0.01488; energy -503358.683478
P1 -0.00068 -0.00043 0.00125
P2 0.00600 -0.00637 -0.00127
P3 -0.00076 0.01011 -0.01625
P4 0.00045 -0.00299 -0.00105
P5 0.00108 -0.00013 0.00101
P6 -0.00490 -0.00759 0.00133
P7 0.00102 0.00174 0.00107
P8 -0.00013 -0.00023 -0.00012
Tl1 -0.00011 -0.00015 -0.00004
Tl2 0.00001 0.00025 -0.00001
Tl3 0.00059 0.00012 -0.00100
Tl4 0.00004 0.00026 0.00075
Tl5 0.00018 -0.00001 -0.00145
Tl6 -0.00008 0.00051 0.00098
Tl7 -0.00047 0.00037 -0.00085
Tl8 -0.00027 -0.00027 0.00120
Po1 0.00441 0.00054 -0.00302
Po2 0.00004 -0.00351 -0.00100
Po3 -0.00214 -0.00593 0.05307
Po4 -0.00061 0.00328 -0.00407
Po5 -0.00120 -0.00161 0.00287
Po6 0.00055 -0.00166 -0.00081
Po7 -0.00010 -0.00004 -0.00059
Po8 -0.00037 0.00440 -0.00012
Po9 -0.00027 0.00083 0.00071
Po10 -0.00012 0.00030 -0.00059
Po11 0.00010 -0.00006 -0.00024
Po12 0.00010 -0.00033 0.00024
Po13 -0.00381 -0.00005 -0.02993
Po14 -0.00049 -0.00048 0.00094
Po15 0.00090 0.00205 -0.00211
Po16 0.00276 0.00287 -0.00454
Po17 -0.00001 -0.00165 0.00319
Po18 -0.00038 -0.00076 -0.00011
Po19 -0.00013 -0.00076 -0.00071
Po20 -0.00025 0.00036 -0.00027
Po21 0.00002 -0.00024 0.00049
Po22 0.00003 0.00009 0.00000
Po23 0.00002 -0.00014 -0.00005
Po24 -0.00104 0.00731 0.00115

Po4 moved by 0.01500 0.00008 0.00007; energy -503358.683332
P1 0.00033 -0.00066 0.00046
P2 0.00643 -0.00099 -0.00033
P3 0.00068 0.00072 -0.00426
P4 0.00007 -0.00027 0.00043
P5 0.00030 0.00059 0.00041
P6 -0.00176 0.00056 0.00214
P7 0.00103 -0.00218 0.00565
P8 -0.00027 -0.00013 0.00089
Tl1 0.00052 0.00409 0.00058
Tl2 0.00134 0.00628 0.00403
Tl3 -0.00002 0.00037 0.00018
Tl4 -0.00043 -0.00012 -0.00030
Tl5 0.00021 -0.00021 -0.00010
Tl6 -0.00006 0.00003 -0.00043
Tl7 -0.00006 -0.00143 -0.00041
Tl8 0.00035 -0.00020 -0.00015
Po1 -0.00020 -0.00052 0.00149
Po2 0.00004 -0.00014 0.00029
Po3 0.00023 -0.00042 0.00045
Po4 -0.07844 -0.01137 -0.00634
Po5 0.00193 -0.00105 -0.00181
Po6 -0.00050 0.00166 0.00060
Po7 -0.00005 0.00009 0.00007
Po8 -0.00005 -0.00042 -0.00004
Po9 0.00002 0.00044 -0.00006
Po10 -0.00027 0.00024 -0.00025
Po11 0.00052 0.00027 -0.00034
Po12 0.00007 0.00145 0.00008
Po13 0.00008 0.00037 -0.00061
Po14 0.00015 -0.00012 0.00033
Po15 -0.00002 0.00097 -0.00285
Po16 0.06442 0.00265 -0.00217
Po17 0.00171 -0.00082 0.00229
Po18 0.00027 -0.00044 -0.00007
Po19 -0.00017 0.00008 0.00010
Po20 -0.00016 0.00020 -0.00022
Po21 0.00018 0.00034 -0.00025
Po22 0.00014 0.00009 0.00055
Po23 0.00003 -0.00065 -0.00007
Po24 0.00143 0.00066 0.00007

Po4 moved by -0.01500 -0.00008 -0.00007; energy -503358.683307
P1 -0.00033 0.00045 0.00094
P2 -0.00677 0.00015 0.00115
P3 -0.00054 -0.00128 0.00463
P4 0.00023 -0.00046 -0.00094
P5 0.00078 -0.00076 0.00041
P6 0.00186 -0.00112 -0.00133
P7 -0.00097 0.00219 -0.00558
P8 0.00002 -0.00003 -0.00067
Tl1 -0.00055 -0.00398 -0.00015
Tl2 -0.00143 -0.00577 -0.00357
Tl3 0.00011 -0.00022 0.00011
Tl4 -0.00005 0.00012 0.00036
Tl5 0.00015 0.00001 -0.00027
Tl6 0.00008 -0.00009 0.00010
Tl7 -0.00083 0.00195 -0.00009
Tl8 0.00033 -0.00008 0.00003
Po1 0.00015 0.00045 -0.00152
Po2 -0.00001 -0.00005 -0.00025
Po3 -0.00043 0.00032 -0.00100
Po4 0.07860 0.01169 0.00555
Po5 -0.00248 0.00069 0.00170
Po6 0.00048 -0.00190 0.00002
Po7 -0.00016 -0.00011 -0.00005
Po8 0.00015 -0.00003 -0.00019
Po9 -0.00018 0.00034 0.00013
Po10 0.00003 0.00026 -0.00035
Po11 -0.00021 -0.00079 0.00042
Po12 -0.00010 -0.00114 -0.00029
Po13 -0.00008 0.00018 0.00071
Po14 -0.00008 0.00021 0.00021
Po15 -0.00015 -0.00122 0.00227
Po16 -0.06432 -0.00276 0.00153
Po17 -0.00126 0.00094 -0.00248
Po18 -0.00042 0.00043 -0.00008
Po19 -0.00006 -0.00015 -0.00011
Po20 -0.00003 -0.00018 0.00024
Po21 0.00000 0.00008 0.00010
Po22 -0.00012 -0.00008 -0.00081
Po23 0.00007 0.00057 0.00001
Po24 -0.00149 0.00116 -0.00082

Po4 moved by -0.00355 0.01457 0.00023; energy -503358.683672
P1 -0.00013 0.00081 0.00150
P2 -0.00247 0.01104 -0.00739
P3 0.00124 -0.00252 0.00429
P4 0.00024 -0.00042 -0.00049
P5 0.00069 0.00039 0.00047
P6 -0.00004 0.00135 0.00036
P7 -0.00007 -0.00133 0.00278
P8 -0.00034 0.00146 0.00156
Tl1 0.00364 0.00664 0.00073
Tl2 0.00502 0.00939 0.00569
Tl3 -0.00019 0.00007 -0.00081
Tl4 -0.00044 -0.00040 -0.00081
Tl5 -0.00017 0.00000 -0.00024
Tl6 0.00000 -0.00023 -0.00053
Tl7 -0.00363 0.00088 0.00130
Tl8 0.00035 0.00000 -0.00003
Po1 -0.00003 -0.00045 0.00206
Po2 0.00007 -0.00021 0.00004
Po3 -0.00152 0.00110 -0.00336
Po4 0.00766 -0.04374 0.00219
Po5 0.00076 0.00545 -0.00499
Po6 0.00035 -0.00111 -0.00042
Po7 -0.00020 0.00001 -0.00019
Po8 -0.00009 -0.00010 0.00029
Po9 -0.00011 0.00056 0.00001
Po10 -0.00055 0.00154 -0.00034
Po11 0.00080 -0.00072 0.00038
Po12 0.00205 0.00644 -0.00248
Po13 0.00021 -0.00002 0.00198
Po14 -0.00003 -0.00010 0.00017
Po15 0.00007 0.00065 -0.00309
Po16 -0.01343 0.00189 0.00039
Po17 -0.00204 0.00052 -0.00099
Po18 -0.00025 -0.00019 -0.00006
Po19 -0.00007 0.00005 -0.00026
Po20 -0.00005 0.00019 0.00004
Po21 0.00031 0.00053 -0.00022
Po22 0.00093 0.00007 0.00043
Po23 -0.00024 -0.00013 -0.00050
Po24 0.00172 0.00063 0.00060

Po4 moved by 0.00355 -0.01457 -0.00023; energy -503358.683495
P1 0.00014 -0.00104 -0.00015
P2 0.00224 -0.01181 0.00812
P3 -0.00109 0.00195 -0.00398
P4 0.00007 -0.00033 0.00001
P5 0.00039 -0.00056 0.00033
P6 0.00008 -0.00180 0.00015
P7 0.00016 0.00123 -0.00269
P8 0.00008 -0.00166 -0.00132
Tl1 -0.00386 -0.00679 -0.00029
Tl2 -0.00485 -0.00879 -0.00510
Tl3 0.00026 0.00011 0.00115
Tl4 -0.00005 0.00039 0.00085
Tl5 0.00054 -0.00022 -0.00015
Tl6 0.00003 0.00017 0.00018
Tl7 0.00256 -0.00047 -0.00176
Tl8 0.00033 -0.00028 -0.00008
Po1 -0.00002 0.00037 -0.00213
Po2 -0.00003 0.00001 0.00001
Po3 0.00132 -0.00119 0.00279
Po4 -0.00737 0.04383 -0.00296
Po5 -0.00151 -0.00596 0.00479
Po6 -0.00038 0.00094 0.00108
Po7 -0.00001 -0.00004 0.00021
Po8 0.00019 -0.00033 -0.00054
Po9 -0.00004 0.00022 0.00006
Po10 0.00030 -0.00102 -0.00021
Po11 -0.00049 0.00008 -0.00031
Po12 -0.00202 -0.00592 0.00227
Po13 -0.00022 0.00057 -0.00189
Po14 0.00008 0.00015 0.00038
Po15 -0.00026 -0.00088 0.00247
Po16 0.01358 -0.00157 -0.00094
Po17 0.00254 -0.00042 0.00107
Po18 0.00011 0.00025 -0.00006
Po19 -0.00016 -0.00011 0.00026
Po20 -0.00014 -0.00015 -0.00003
Po21 -0.00014 -0.00010 0.00008
Po22 -0.00089 -0.00008 -0.00067
Po23 0.00033 0.00007 0.00044
Po24 -0.00177 0.00117 -0.00136

Po4 moved by -0.00014 -0.00190 0.01488; energy -503358.683540
P1 -0.00004 0.00354 0.00142
P2 -0.00043 -0.01056 0.02194
P3 -0.00600 0.00573 0.00110
P4 0.00084 -0.00032 -0.00117
P5 0.00066 0.00037 0.00051
P6 0.00229 -0.00196 -0.00152
P7 0.00612 0.00693 0.00287
P8 -0.00053 0.00077 -0.00028
Tl1 -0.00037 -0.00210 -0.00073
Tl2 0.00332 0.00633 0.00188
Tl3 0.00019 -0.00027 0.00009
Tl4 -0.00033 0.00035 0.00009
Tl5 0.00050 0.00003 -0.00045
Tl6 0.00002 0.00031 0.00027
Tl7 0.00055 0.00110 -0.00037
Tl8 0.00049 -0.00038 0.00047
Po1 -0.00054 0.00066 -0.00315
Po2 -0.00002 0.00012 -0.00007
Po3 0.00217 -0.00179 0.00360
Po4 -0.00347 0.00802 -0.04491
Po5 -0.00499 0.00104 0.01884
Po6 -0.00141 -0.00811 -0.00118
Po7 -0.00017 -0.00015 -0.00004
Po8 0.00003 -0.00037 -0.00020
Po9 -0.00015 0.00032 0.00008
Po10 0.00013 -0.00003 -0.00049
Po11 0.00055 -0.00104 0.00046
Po12 -0.00161 -0.00774 -0.00160
Po13 0.00046 0.00095 -0.00257
Po14 -0.00014 0.00003 0.00026
Po15 -0.00081 -0.00149 0.00227
Po16 -0.00189 -0.00233 0.00450
Po17 0.00588 0.00061 -0.00074
Po18 -0.00026 -0.00068 -0.00036
Po19 -0.00015 0.00004 -0.00037
Po20 -0.00013 -0.00027 -0.00017
Po21 0.00006 0.00016 0.00018
Po22 -0.00055 0.00110 -0.00038
Po23 -0.00012 -0.00003 0.00015
Po24 -0.00013 0.00109 -0.00018

Po4 moved by 0.00014 0.00190 -0.01488; energy -503358.683623
P1 0.00005 -0.00382 -0.00007
P2 0.00003 0.00923 -0.01973
P3 0.00600 -0.00632 -0.00052
P4 -0.00055 -0.00043 0.00072
P5 0.00041 -0.00054 0.00030
P6 -0.00217 0.00155 0.00198
P7 -0.00586 -0.00702 -0.00246
P8 0.00028 -0.00098 0.00053
Tl1 0.00031 0.00238 0.00115
Tl2 -0.00330 -0.00590 -0.00155
Tl3 -0.00011 0.00047 0.00025
Tl4 -0.00016 -0.00037 -0.00003
Tl5 -0.00014 -0.00024 0.00006
Tl6 0.00001 -0.00039 -0.00062
Tl7 -0.00153 -0.00083 -0.00007
Tl8 0.00019 0.00011 -0.00057
Po1 0.00046 -0.00076 0.00314
Po2 0.00007 -0.00034 0.00012
Po3 -0.00239 0.00175 -0.00425
Po4 0.00359 -0.00818 0.04374
Po5 0.00455 -0.00088 -0.02030
Po6 0.00140 0.00804 0.00184
Po7 -0.00004 0.00013 0.00006
Po8 0.00008 -0.00005 -0.00005
Po9 0.00000 0.00045 -0.00001
Po10 -0.00037 0.00051 -0.00009
Po11 -0.00023 0.00044 -0.00039
Po12 0.00161 0.00818 0.00138
Po13 -0.00042 -0.00043 0.00262
Po14 0.00017 0.00000 0.00028
Po15 0.00062 0.00132 -0.00307
Po16 0.00195 0.00260 -0.00514
Po17 -0.00546 -0.00051 0.00100
Po18 0.00011 0.00077 0.00024
Po19 -0.00008 -0.00010 0.00038
Po20 -0.00006 0.00033 0.00018
Po21 0.00012 0.00025 -0.00033
Po22 0.00060 -0.00102 0.00018
Po23 0.00022 -0.00006 -0.00024
Po24 0.00005 0.00067 -0.00062

Po5 moved by 0.01500 0.00008 0.00007; energy -503358.683622
P1 0.00007 0.00005 0.00083
P2 -0.00096 0.00017 -0.00026
P3 0.00048 -0.00005 0.00014
P4 0.00022 -0.00070 -0.00058
P5 0.00058 -0.00026 0.00056
P6 0.00019 -0.00037 -0.00190
P7 -0.00046 0.00050 0.00062
P8 -0.00025 0.00034 0.00013
Tl1 -0.00009 -0.00026 0.00012
Tl2 0.00003 0.00004 0.00025
Tl3 0.00057 -0.00022 0.00005
Tl4 -0.00023 0.00002 0.00006
Tl5 0.00047 -0.00028 -0.00024
Tl6 0.00003 0.00003 -0.00011
Tl7 -0.00019 -0.00097 -0.00108
Tl8 0.00033 -0.00016 -0.00006
Po1 0.00026 0.00014 -0.00164
Po2 -0.00004 -0.00020 0.00008
Po3 -0.00007 -0.00027 0.00045
Po4 0.00227 0.00187 -0.00466
Po5 -0.04353 -0.00161 0.00030
Po6 -0.00045 -0.00069 0.00028
Po7 -0.00027 -0.00016 0.00008
Po8 -0.00007 -0.00007 -0.00059
Po9 -0.00007 0.00034 0.00008
Po10 -0.00053 0.00052 -0.00046
Po11 -0.00032 -0.00012 0.00035
Po12 0.00649 0.00287 0.00074
Po13 -0.00043 0.00015 0.00150
Po14 0.00016 0.00012 -0.00001
Po15 -0.00022 -0.00035 -0.00118
Po16 0.00060 -0.00215 0.00589
Po17 0.03660 -0.00126 0.00022
Po18 0.00041 0.00023 -0.00004
Po19 0.00006 -0.00013 -0.00012
Po20 -0.00027 -0.00008 0.00016
Po21 0.00009 0.00022 0.00007
Po22 -0.00146 0.00104 -0.00001
Po23 0.00013 0.00017 0.00022
Po24 -0.00013 0.00154 -0.00014

Po5 moved by -0.01500 -0.00008 -0.00007; energy -503358.683552
P1 -0.00007 -0.00024 0.00056
P2 0.00074 -0.00093 0.00083
P3 -0.00034 -0.00048 0.00022
P4 0.00008 -0.00004 0.00011
P5 0.00051 0.00011 0.00024
P6 -0.00011 -0.00005 0.00225
P7 0.00059 -0.00053 -0.00044
P8 -0.00001 -0.00051 0.00013
Tl1 0.00002 0.00058 0.00033
Tl2 -0.00011 0.00024 0.00003
Tl3 -0.00048 0.00022 0.00030
Tl4 -0.00026 -0.00002 -0.00003
Tl5 -0.00013 0.00022 -0.00016
Tl6 -0.00002 -0.00008 -0.00025
Tl7 -0.00075 0.00124 0.00073
Tl8 0.00035 -0.00013 -0.00007
Po1 -0.00036 -0.00022 0.00154
Po2 0.00015 0.00000 0.00002
Po3 -0.00013 0.00018 -0.00107
Po4 -0.00214 -0.00169 0.00425
Po5 0.04267 0.00160 -0.00041
Po6 0.00042 0.00049 0.00033
Po7 0.00008 0.00015 -0.00004
Po8 0.00016 -0.00037 0.00034
Po9 -0.00008 0.00043 -0.00003
Po10 0.00028 -0.00005 -0.00011
Po11 0.00065 -0.00040 -0.00034
Po12 -0.00652 -0.00256 -0.00101
Po13 0.00048 0.00040 -0.00146
Po14 -0.00018 -0.00004 0.00060
Po15 0.00001 0.00009 0.00047
Po16 -0.00039 0.00216 -0.00594
Po17 -0.03595 0.00117 -0.00037
Po18 -0.00056 -0.00021 -0.00010
Po19 -0.00031 0.00007 0.00014
Po20 0.00008 0.00012 -0.00013
Po21 0.00010 0.00019 -0.00024
Po22 0.00149 -0.00106 -0.00019
Po23 -0.00003 -0.00031 -0.00030
Po24 0.00007 0.00026 -0.00067

Po5 moved by -0.00355 0.01457 0.00023; energy -503358.683499
P1 -0.00009 0.00089 0.00141
P2 0.00202 -0.00108 -0.00601
P3 -0.00071 0.00160 -0.00117
P4 0.00038 -0.00003 -0.00042
P5 0.00065 0.00031 0.00037
P6 0.00004 -0.00143 0.00017
P7 0.00066 0.00222 -0.00142
P8 -0.00009 0.00026 -0.00080
Tl1 -0.00035 -0.00175 0.00046
Tl2 -0.00023 0.00015 0.00081
Tl3 0.00011 -0.00173 0.00063
Tl4 -0.00019 0.00047 -0.00001
Tl5 -0.00064 0.00166 -0.00095
Tl6 -0.00010 0.00033 -0.00029
Tl7 -0.00047 0.00049 0.00104
Tl8 0.00051 -0.00029 -0.00042
Po1 0.00027 0.00008 -0.00135
Po2 0.00016 0.00032 0.00077
Po3 0.00086 -0.00049 0.00075
Po4 -0.00129 0.00504 0.00274
Po5 0.00837 -0.05413 -0.01275
Po6 -0.00082 -0.00350 -0.00025
Po7 0.00015 0.00013 0.00032
Po8 0.00008 -0.00042 0.00014
Po9 -0.00011 0.00039 -0.00024
Po10 0.00044 0.00031 -0.00057
Po11 0.00075 0.00503 0.00059
Po12 0.00142 0.03012 0.01541
Po13 -0.00055 0.00035 -0.00210
Po14 -0.00027 0.00056 0.00079
Po15 -0.00026 -0.00094 0.00136
Po16 -0.00148 0.00030 -0.00112
Po17 -0.00904 0.00588 -0.00042
Po18 -0.00032 -0.00042 0.00058
Po19 -0.00044 -0.00027 0.00026
Po20 0.00005 -0.00031 0.00000
Po21 0.00013 0.00033 -0.00039
Po22 0.00081 0.00848 0.00322
Po23 -0.00012 -0.00031 -0.00034
Po24 -0.00028 0.00143 -0.00072

Po5 moved by 0.00355 -0.01457 -0.00023; energy -503358.683528
P1 0.00010 -0.00112 -0.00002
P2 -0.00228 0.00034 0.00665
P3 0.00085 -0.00217 0.00155
P4 -0.00008 -0.00071 -0.00006
P5 0.00042 -0.00048 0.00043
P6 0.00001 0.00100 0.00027
P7 -0.00052 -0.00229 0.00159
P8 -0.00017 -0.00042 0.00103
Tl1 0.00029 0.00206 -0.00002
Tl2 0.00016 0.00012 -0.00050
Tl3 -0.00003 0.00194 -0.00026
Tl4 -0.00029 -0.00048 0.00005
Tl5 0.00095 -0.00185 0.00055
Tl6 0.00012 -0.00039 -0.00006
Tl7 -0.00051 -0.00027 -0.00144
Tl8 0.00017 0.00002 0.00032
Po1 -0.00031 -0.00018 0.00131
Po2 -0.00012 -0.00052 -0.00070
Po3 -0.00105 0.00042 -0.00135
Po4 0.00158 -0.00487 -0.00327
Po5 -0.00958 0.05153 0.01151
Po6 0.00079 0.00332 0.00086
Po7 -0.00035 -0.00015 -0.00029
Po8 0.00003 -0.00003 -0.00041
Po9 -0.00004 0.00039 0.00030
Po10 -0.00068 0.00019 -0.00001
Po11 -0.00043 -0.00560 -0.00056
Po12 -0.00110 -0.02773 -0.01464
Po13 0.00054 0.00018 0.00218
Po14 0.00031 -0.00050 -0.00022
Po15 0.00007 0.00072 -0.00203
Po16 0.00157 -0.00008 0.00054
Po17 0.00972 -0.00574 0.00057
Po18 0.00017 0.00048 -0.00069
Po19 0.00021 0.00021 -0.00025
Po20 -0.00025 0.00035 0.00000
Po21 0.00004 0.00009 0.00024
Po22 -0.00074 -0.00837 -0.00333
Po23 0.00021 0.00023 0.00027
Po24 0.00022 0.00036 -0.00004

Po5 moved by -0.00014 -0.00190 0.01488; energy -503358.683610
P1 0.00004 -0.00249 -0.00031
P2 -0.00191 -0.00417 0.00917
P3 0.00055 -0.00272 0.00394
P4 -0.00045 -0.00006 0.00081
P5 0.00063 -0.00037 0.00022
P6 0.00012 0.00075 -0.00015
P7 -0.00141 -0.00295 0.00106
P8 0.00001 -0.00097 0.00047
Tl1 -0.00067 -0.00056 0.00018
Tl2 -0.00015 -0.00063 0.00025
Tl3 0.00001 -0.00007 0.00035
Tl4 -0.00018 0.00002 0.00008
Tl5 0.00013 -0.00033 -0.00105
Tl6 0.00005 -0.00028 -0.00030
Tl7 -0.00196 -0.00008 0.00021
Tl8 0.00027 -0.00006 0.00007
Po1 -0.00073 -0.00081 0.00328
Po2 0.00044 -0.00086 0.00085
Po3 -0.00153 0.00174 -0.00307
Po4 -0.00171 -0.00667 0.01910
Po5 0.00097 -0.00447 -0.05107
Po6 0.00106 0.00458 0.00137
Po7 0.00023 -0.00006 -0.00006
Po8 0.00005 0.00044 -0.00024
Po9 -0.00009 0.00030 0.00005
Po10 -0.00016 -0.00018 -0.00029
Po11 0.00001 0.00232 0.00014
Po12 0.00206 0.01223 0.00941
Po13 0.00097 -0.00078 0.00440
Po14 -0.00016 -0.00066 0.00085
Po15 0.00050 0.00112 -0.00177
Po16 0.00177 0.00076 -0.00131
Po17 0.00101 0.00052 0.00368
Po18 -0.00037 0.00053 0.00045
Po19 -0.00037 -0.00016 0.00017
Po20 0.00002 0.00046 0.00018
Po21 0.00002 0.00010 0.00007
Po22 0.00068 0.00411 -0.00032
Po23 0.00008 0.00011 0.00017
Po24 0.00018 0.00030 -0.00099

Po5 moved by 0.00014 0.00190 -0.01488; energy -503358.683480
P1 -0.00003 0.00224 0.00169
P2 0.00164 0.00333 -0.00817
P3 -0.00035 0.00213 -0.00363
P4 0.00075 -0.00068 -0.00130
P5 0.00045 0.00020 0.00059
P6 -0.00004 -0.00118 0.00064
P7 0.00148 0.00283 -0.00098
P8 -0.00026 0.00079 -0.00022
Tl1 0.00060 0.00081 0.00024
Tl2 0.00007 0.00093 0.00006
Tl3 0.00007 0.00025 0.00001
Tl4 -0.00030 -0.00003 -0.00003
Tl5 0.00024 0.00012 0.00068
Tl6 -0.00002 0.00022 -0.00004
Tl7 0.00099 0.00041 -0.00067
Tl8 0.00041 -0.00022 -0.00017
Po1 0.00071 0.00072 -0.00344
Po2 -0.00039 0.00067 -0.00082
Po3 0.00132 -0.00183 0.00248
Po4 0.00171 0.00626 -0.01821
Po5 -0.00148 0.00452 0.04936
Po6 -0.00108 -0.00475 -0.00073
Po7 -0.00043 0.00003 0.00008
Po8 0.00006 -0.00090 -0.00002
Po9 -0.00006 0.00048 0.00002
Po10 -0.00009 0.00066 -0.00029
Po11 0.00030 -0.00284 -0.00008
Po12 -0.00202 -0.01167 -0.00958
Po13 -0.00102 0.00134 -0.00443
Po14 0.00019 0.00075 -0.00032
Po15 -0.00067 -0.00135 0.00116
Po16 -0.00162 -0.00061 0.00075
Po17 -0.00051 -0.00034 -0.00347
Po18 0.00022 -0.00050 -0.00058
Po19 0.00014 0.00009 -0.00017
Po20 -0.00021 -0.00042 -0.00019
Po21 0.00015 0.00032 -0.00022
Po22 -0.00065 -0.00412 0.00003
Po23 0.00001 -0.00017 -0.00022
Po24 -0.00024 0.00152 0.00025

Po6 moved by 0.01500 0.00008 0.00007; energy -503358.683443
P1 0.00935 -0.00100 0.00134
P2 0.00775 -0.00022 0.00075
P3 -0.00042 -0.00733 0.00275
P4 0.00047 -0.00776 0.00271
P5 -0.00470 -0.00165 0.00054
P6 -0.00486 -0.00103 0.00012
P7 0.00061 0.00429 -0.00042
P8 0.00104 0.00485 -0.00059
Tl1 0.00010 -0.00013 0.00151
Tl2 0.00019 -0.00034 0.00048
Tl3 -0.00001 0.00035 -0.00024
Tl4 -0.00009 -0.00025 0.00027
Tl5 0.00023 -0.00037 -0.00024
Tl6 0.00001 0.00005 -0.00002
Tl7 -0.00055 0.00016 -0.00004
Tl8 0.00025 -0.00017 0.00178
Po1 0.00003 -0.00016 -0.00018
Po2 0.00001 -0.00015 0.00001
Po3 -0.00012 -0.00030 -0.00087
Po4 -0.00031 0.00043 -0.00182
Po5 -0.00084 -0.00124 0.00106
Po6 -0.06101 0.00543 -0.00212
Po7 0.00039 -0.00006 -0.00015
Po8 0.00000 -0.00017 0.00000
Po9 0.00038 0.00051 -0.00035
Po10 0.00043 -0.00095 -0.00159
Po11 0.00040 -0.00035 -0.00004
Po12 -0.00006 0.00093 -0.00020
Po13 -0.00001 0.00032 0.00029
Po14 0.00003 0.00022 0.00017
Po15 -0.00032 -0.00040 -0.00099
Po16 0.00049 0.00041 -0.00074
Po17 0.00045 -0.00007 0.00009
Po18 0.05036 0.00024 -0.00156
Po19 -0.00059 -0.00005 0.00086
Po20 0.00032 -0.00013 0.00099
Po21 -0.00057 -0.00010 -0.00121
Po22 0.00015 0.00020 -0.00002
Po23 -0.00029 0.00057 0.00076
Po24 0.00131 0.00542 -0.00308

Po6 moved by -0.01500 -0.00008 -0.00007; energy -503358.683489
P1 -0.00943 0.00057 0.00009
P2 -0.00784 -0.00041 -0.00030
P3 0.00058 0.00674 -0.00230
P4 -0.00022 0.00701 -0.00322
P5 0.00576 0.00116 0.00039
P6 0.00489 0.00093 0.00024
P7 -0.00049 -0.00436 0.00062
P8 -0.00130 -0.00507 0.00081
Tl1 -0.00015 0.00046 -0.00118
Tl2 -0.00025 0.00059 -0.00023
Tl3 0.00009 -0.00012 0.00061
Tl4 -0.00041 0.00024 -0.00023
Tl5 0.00014 0.00012 -0.00012
Tl6 0.00001 -0.00012 -0.00031
Tl7 -0.00040 0.00006 -0.00043
Tl8 0.00039 -0.00012 -0.00175
Po1 -0.00005 0.00007 0.00011
Po2 0.00002 -0.00005 0.00002
Po3 -0.00009 0.00024 0.00029
Po4 0.00064 -0.00012 0.00105
Po5 0.00003 0.00070 -0.00090
Po6 0.06104 -0.00549 0.00264
Po7 -0.00060 0.00004 0.00014
Po8 0.00012 -0.00025 -0.00027
Po9 -0.00055 0.00027 0.00046
Po10 -0.00068 0.00149 0.00099
Po11 -0.00009 -0.00021 0.00016
Po12 0.00006 -0.00057 -0.00001
Po13 -0.00001 0.00021 -0.00022
Po14 0.00002 -0.00018 0.00035
Po15 0.00013 0.00018 0.00034
Po16 -0.00039 -0.00018 0.00003
Po17 0.00005 0.00014 0.00013
Po18 -0.05053 -0.00017 0.00161
Po19 0.00037 -0.00002 -0.00088
Po20 -0.00053 0.00017 -0.00102
Po21 0.00074 0.00054 0.00112
Po22 -0.00010 -0.00020 -0.00027
Po23 0.00039 -0.00065 -0.00081
Po24 -0.00134 -0.00366 0.00231

Po6 moved by -0.00355 0.01457 0.00023; energy -503358.683499
P1 -0.00084 0.02307 -0.00744
P2 -0.00079 0.02356 -0.00535
P3 -0.00602 0.00005 0.00531
P4 -0.00724 0.00076 0.00599
P5 0.00158 -0.00042 -0.00285
P6 0.00027 -0.00088 -0.00151
P7 0.00259 -0.00141 0.00477
P8 0.00237 -0.00059 0.00516
Tl1 -0.00049 -0.00036 -0.00052
Tl2 -0.00019 0.00188 0.00063
Tl3 0.00027 -0.00026 0.00016
Tl4 -0.00043 0.00133 -0.00005
Tl5 0.00020 0.00001 -0.00032
Tl6 -0.00002 0.00053 -0.00015
Tl7 -0.00078 0.00041 0.00002
Tl8 0.00026 -0.00083 -0.00037
Po1 -0.00019 0.00004 -0.00075
Po2 -0.00008 0.00020 0.00006
Po3 -0.00068 0.00049 0.00148
Po4 0.00204 -0.00039 -0.00801
Po5 -0.00088 -0.00366 0.00394
Po6 0.01994 -0.05411 0.00466
Po7 -0.00052 -0.00018 0.00000
Po8 0.00016 -0.00087 -0.00021
Po9 -0.00014 0.00022 0.00002
Po10 -0.00102 0.00139 0.00195
Po11 -0.00021 -0.00052 -0.00118
Po12 -0.00032 0.00228 0.00024
Po13 0.00008 0.00032 -0.00069
Po14 0.00013 0.00075 0.00031
Po15 0.00001 -0.00028 0.00026
Po16 0.00021 -0.00003 -0.00055
Po17 -0.00016 -0.00025 0.00037
Po18 -0.01324 0.00407 -0.00055
Po19 -0.00009 0.00014 0.00443
Po20 -0.00051 -0.00008 -0.00099
Po21 0.00160 -0.00146 -0.00646
Po22 0.00052 0.00081 0.00162
Po23 0.00043 -0.00003 -0.00044
Po24 0.00219 0.00427 -0.00293

Po6 moved by 0.00355 -0.01457 -0.00023; energy -503358.683464
P1 0.00073 -0.02492 0.00923
P2 0.00068 -0.02306 0.00564
P3 0.00604 -0.00045 -0.00494
P4 0.00760 -0.00177 -0.00644
P5 -0.00044 0.00030 0.00361
P6 -0.00022 0.00045 0.00201
P7 -0.00234 0.00144 -0.00457
P8 -0.00274 0.00024 -0.00491
Tl1 0.00042 0.00070 0.00095
Tl2 0.00012 -0.00161 -0.00033
Tl3 -0.00019 0.00048 0.00019
Tl4 -0.00006 -0.00134 0.00008
Tl5 0.00016 -0.00025 -0.00006
Tl6 0.00005 -0.00059 -0.00021
Tl7 -0.00017 -0.00018 -0.00045
Tl8 0.00043 0.00055 0.00023
Po1 0.00014 -0.00012 0.00069
Po2 0.00014 -0.00040 -0.00001
Po3 0.00048 -0.00056 -0.00207
Po4 -0.00173 0.00071 0.00729
Po5 0.00007 0.00314 -0.00385
Po6 -0.02000 0.05436 -0.00408
Po7 0.00030 0.00015 0.00003
Po8 -0.00005 0.00045 -0.00003
Po9 -0.00002 0.00057 0.00003
Po10 0.00079 -0.00092 -0.00255
Po11 0.00051 -0.00005 0.00124
Po12 0.00033 -0.00190 -0.00045
Po13 -0.00008 0.00021 0.00077
Po14 -0.00010 -0.00070 0.00023
Po15 -0.00020 0.00007 -0.00093
Po16 -0.00011 0.00024 -0.00009
Po17 0.00066 0.00033 -0.00019
Po18 0.01309 -0.00405 0.00042
Po19 -0.00012 -0.00020 -0.00439
Po20 0.00031 0.00012 0.00099
Po21 -0.00142 0.00183 0.00630
Po22 -0.00050 -0.00077 -0.00182
Po23 -0.00032 -0.00004 0.00036
Po24 -0.00222 -0.00246 0.00214

Po6 moved by -0.00014 -0.00190 0.01488; energy -503358.683590
P1 0.00024 -0.01409 0.01461
P2 0.00025 -0.01216 0.01184
P3 0.00161 0.00499 -0.00131
P4 0.00142 0.00551 -0.00207
P5 0.00005 0.00007 0.00347
P6 -0.00051 -0.00024 0.00185
P7 0.00007 0.00441 -0.00112
P8 0.00019 0.00468 -0.00172
Tl1 0.00170 -0.00180 0.00941
Tl2 0.00015 -0.00087 0.00036
Tl3 -0.00031 0.00077 -0.00120
Tl4 -0.00006 -0.00043 0.00054
Tl5 0.00018 -0.00057 -0.00029
Tl6 0.00017 0.00001 -0.00034
Tl7 -0.00050 -0.00007 -0.00041
Tl8 0.00197 0.00032 0.00330
Po1 -0.00001 -0.00059 -0.00016
Po2 -0.00011 -0.00012 0.00007
Po3 -0.00067 0.00090 0.00076
Po4 0.00024 -0.00045 -0.00093
Po5 -0.00035 -0.00038 0.00050
Po6 -0.00235 0.01131 -0.03872
Po7 0.00002 0.00038 0.00008
Po8 -0.00018 -0.00002 0.00067
Po9 -0.00013 -0.00023 -0.00076
Po10 -0.00093 0.00237 0.00121
Po11 0.00078 0.00004 0.00140
Po12 0.00012 0.00099 0.00034
Po13 -0.00013 0.00013 -0.00028
Po14 0.00013 0.00030 0.00019
Po15 -0.00072 0.00016 -0.00122
Po16 -0.00009 0.00014 -0.00037
Po17 0.00008 0.00000 0.00033
Po18 -0.00096 -0.00191 -0.00512
Po19 -0.00030 0.00022 0.00023
Po20 0.00107 -0.00030 0.00301
Po21 0.00005 -0.00144 -0.00048
Po22 -0.00020 -0.00020 -0.00018
Po23 -0.00060 0.00161 0.00102
Po24 -0.00139 -0.00346 0.00156

Po6 moved by 0.00014 0.00190 -0.01488; energy -503358.683630
P1 -0.00023 0.01360 -0.01322
P2 -0.00053 0.01155 -0.01119
P3 -0.00147 -0.00560 0.00165
P4 -0.00115 -0.00622 0.00165
P5 0.00099 -0.00024 -0.00263
P6 0.00060 -0.00019 -0.00135
P7 0.00003 -0.00457 0.00126
P8 -0.00043 -0.00480 0.00199
Tl1 -0.00190 0.00223 -0.00970
Tl2 -0.00022 0.00113 -0.00009
Tl3 0.00039 -0.00058 0.00158
Tl4 -0.00043 0.00043 -0.00050
Tl5 0.00019 0.00034 -0.00008
Tl6 -0.00015 -0.00006 -0.00001
Tl7 -0.00045 0.00028 -0.00004
Tl8 -0.00119 -0.00062 -0.00307
Po1 -0.00003 0.00049 0.00009
Po2 0.00016 -0.00008 -0.00003
Po3 0.00046 -0.00097 -0.00134
Po4 0.00009 0.00077 0.00016
Po5 -0.00045 -0.00015 -0.00036
Po6 0.00235 -0.01140 0.04023
Po7 -0.00021 -0.00039 -0.00005
Po8 0.00029 -0.00041 -0.00093
Po9 -0.00002 0.00100 0.00081
Po10 0.00069 -0.00188 -0.00178
Po11 -0.00049 -0.00061 -0.00135
Po12 -0.00012 -0.00063 -0.00054
Po13 0.00011 0.00040 0.00035
Po14 -0.00010 -0.00025 0.00035
Po15 0.00053 -0.00038 0.00057
Po16 0.00019 0.00009 -0.00030
Po17 0.00041 0.00008 -0.00012
Po18 0.00083 0.00197 0.00434
Po19 0.00007 -0.00028 -0.00021
Po20 -0.00125 0.00034 -0.00298
Po21 0.00012 0.00179 0.00034
Po22 0.00023 0.00025 -0.00007
Po23 0.00072 -0.00170 -0.00109
Po24 0.00135 0.00525 -0.00232

Po7 moved by 0.01500 0.00008 0.00007; energy -503358.683373
P1 -0.00086 0.00013 -0.00068
P2 -0.00009 -0.00015 0.00022
P3 0.00009 0.00012 0.00053
P4 -0.00021 0.00016 -0.00056
P5 -0.00040 -0.00001 -0.00032
P6 0.00007 -0.00027 0.00007
P7 -0.00007 -0.00038 0.00003
P8 -0.00018 0.00025 0.00053
Tl1 0.00002 0.00016 0.00023
Tl2 -0.00009 0.00016 0.00007
Tl3 -0.00002 0.00062 0.00077
Tl4 -0.00029 0.00009 -0.00012
Tl5 0.00014 0.00039 -0.00047
Tl6 -0.00014 0.00029 0.00000
Tl7 -0.00054 -0.00001 -0.00013
Tl8 0.00029 -0.00012 -0.00018
Po1 -0.00001 -0.00150 0.00025
Po2 0.00495 -0.00036 0.00017
Po3 -0.00009 0.00010 -0.00031
Po4 0.00022 0.00006 -0.00043
Po5 -0.00059 -0.00006 0.00043
Po6 0.00049 -0.00035 0.00041
Po7 -0.06716 -0.00008 0.00183
Po8 -0.00125 0.00052 -0.00021
Po9 0.00547 0.00030 -0.00365
Po10 -0.00002 0.00004 -0.00072
Po11 -0.00007 -0.00016 0.00107
Po12 0.00000 -0.00032 -0.00038
Po13 0.00052 0.00039 -0.00007
Po14 -0.00153 0.00095 0.00052
Po15 -0.00021 -0.00008 -0.00037
Po16 0.00000 0.00023 -0.00025
Po17 0.00053 0.00008 0.00003
Po18 -0.00028 -0.00014 -0.00010
Po19 0.05618 -0.00169 0.00056
Po20 0.00453 0.00092 -0.00022
Po21 0.00052 -0.00035 0.00302
Po22 0.00003 -0.00001 0.00059
Po23 0.00002 -0.00015 -0.00166
Po24 0.00002 0.00023 -0.00042

Po7 moved by -0.01500 -0.00008 -0.00007; energy -503358.683447
P1 0.00080 -0.00037 0.00220
P2 -0.00016 -0.00065 0.00040
P3 0.00002 -0.00069 -0.00012
P4 0.00051 -0.00097 0.00016
P5 0.00148 -0.00017 0.00123
P6 -0.00002 -0.00017 0.00040
P7 0.00021 0.00029 0.00015
P8 -0.00009 -0.00048 -0.00026
Tl1 -0.00008 0.00018 0.00022
Tl2 0.00002 0.00010 0.00020
Tl3 0.00010 -0.00038 -0.00039
Tl4 -0.00020 -0.00006 0.00018
Tl5 0.00023 -0.00065 0.00011
Tl6 0.00016 -0.00030 -0.00040
Tl7 -0.00042 0.00021 -0.00031
Tl8 0.00039 -0.00020 0.00006
Po1 -0.00004 0.00130 -0.00026
Po2 -0.00482 0.00006 -0.00012
Po3 -0.00011 -0.00016 -0.00035
Po4 0.00011 0.00022 -0.00028
Po5 -0.00023 -0.00048 -0.00029
Po6 -0.00050 0.00026 0.00023
Po7 0.06711 0.00005 -0.00166
Po8 0.00135 -0.00073 -0.00003
Po9 -0.00553 0.00047 0.00362
Po10 -0.00022 0.00048 0.00015
Po11 0.00034 -0.00043 -0.00102
Po12 0.00002 0.00067 0.00015
Po13 -0.00050 0.00026 0.00019
Po14 0.00148 -0.00117 0.00002
Po15 0.00000 -0.00013 -0.00037
Po16 0.00009 0.00001 -0.00041
Po17 -0.00002 0.00000 0.00019
Po18 0.00014 0.00027 0.00001
Po19 -0.05657 0.00163 -0.00047
Po20 -0.00474 -0.00075 0.00019
Po21 -0.00037 0.00080 -0.00369
Po22 0.00001 0.00007 -0.00078
Po23 0.00013 0.00007 0.00159
Po24 -0.00007 0.00153 -0.00037

Po7 moved by -0.00355 0.01457 0.00023; energy -503358.683588
P1 0.00018 -0.00027 0.00084
P2 -0.00005 -0.00020 0.00036
P3 0.00001 -0.00041 0.00024
P4 0.00041 -0.00047 -0.00045
P5 0.00093 -0.00270 -0.00051
P6 0.00004 -0.00034 0.00027
P7 -0.00002 -0.00033 0.00043
P8 -0.00015 -0.00008 -0.00079
Tl1 0.00010 -0.00010 0.00028
Tl2 -0.00009 0.00038 0.00016
Tl3 0.00215 0.00036 0.00241
Tl4 0.00024 -0.00055 0.00007
Tl5 0.00245 0.00019 -0.00244
Tl6 0.00118 -0.00015 0.00256
Tl7 -0.00040 0.00041 -0.00028
Tl8 -0.00094 0.00037 -0.00191
Po1 -0.00099 0.00188 -0.00271
Po2 -0.00454 0.00961 -0.00039
Po3 -0.00024 -0.00077 -0.00035
Po4 0.00025 0.00021 -0.00047
Po5 -0.00051 -0.00021 -0.00007
Po6 -0.00017 -0.00017 0.00066
Po7 0.01596 -0.04526 0.00282
Po8 -0.00029 0.00931 -0.00065
Po9 -0.00106 0.00678 -0.00044
Po10 -0.00033 0.00039 0.00046
Po11 -0.00012 -0.00083 -0.00106
Po12 -0.00021 0.00055 0.00050
Po13 0.00156 0.00367 0.00230
Po14 -0.00095 0.01175 0.00086
Po15 0.00002 0.00007 -0.00010
Po16 0.00007 -0.00018 -0.00031
Po17 -0.00003 -0.00051 -0.00033
Po18 0.00020 0.00040 0.00019
Po19 -0.01240 -0.00860 -0.00040
Po20 -0.00164 0.01387 0.00046
Po21 -0.00054 0.00079 -0.00092
Po22 0.00007 -0.00017 -0.00007
Po23 -0.00011 0.00021 -0.00002
Po24 -0.00005 0.00108 -0.00114

Po7 moved by 0.00355 -0.01457 -0.00023; energy -503358.683532
P1 -0.00017 0.00005 0.00052
P2 -0.00020 -0.00058 0.00026
P3 0.00010 -0.00019 0.00014
P4 -0.00012 -0.00032 0.00000
P5 0.00013 0.00254 0.00134
P6 0.00001 -0.00008 0.00019
P7 0.00015 0.00023 -0.00026
P8 -0.00012 -0.00015 0.00108
Tl1 -0.00016 0.00043 0.00016
Tl2 0.00002 -0.00013 0.00011
Tl3 -0.00205 -0.00013 -0.00204
Tl4 -0.00073 0.00050 -0.00005
Tl5 -0.00212 -0.00044 0.00207
Tl6 -0.00119 0.00002 -0.00293
Tl7 -0.00056 -0.00019 -0.00017
Tl8 0.00161 -0.00058 0.00179
Po1 0.00100 -0.00195 0.00270
Po2 0.00461 -0.01125 0.00037
Po3 0.00004 0.00072 -0.00024
Po4 0.00007 0.00008 -0.00024
Po5 -0.00030 -0.00033 0.00016
Po6 0.00016 0.00006 -0.00001
Po7 -0.01618 0.04489 -0.00273
Po8 0.00027 -0.00990 0.00039
Po9 0.00093 -0.00602 0.00038
Po10 0.00009 0.00013 -0.00106
Po11 0.00044 0.00024 0.00115
Po12 0.00023 -0.00018 -0.00073
Po13 -0.00158 -0.00310 -0.00221
Po14 0.00111 -0.01189 -0.00033
Po15 -0.00022 -0.00030 -0.00056
Po16 0.00002 0.00042 -0.00034
Po17 0.00054 0.00061 0.00051
Po18 -0.00034 -0.00026 -0.00028
Po19 0.01215 0.00876 0.00055
Po20 0.00148 -0.01194 -0.00047
Po21 0.00071 -0.00035 0.00070
Po22 -0.00003 0.00022 -0.00018
Po23 0.00020 -0.00031 -0.00004
Po24 0.00001 0.00070 0.00038

Po7 moved by -0.00014 -0.00190 0.01488; energy -503358.683361
P1 0.00058 0.00086 0.00052
P2 0.00004 -0.00012 0.00023
P3 0.00047 -0.00047 0.00091
P4 -0.00051 -0.00304 0.00365
P5 -0.00148 -0.00108 0.00923
P6 -0.00040 -0.00240 0.00007
P7 -0.00014 -0.00051 0.00022
P8 0.00032 -0.00301 0.00520
Tl1 -0.00007 0.00024 0.00041
Tl2 -0.00009 0.00000 0.00000
Tl3 -0.00061 0.00124 -0.00084
Tl4 -0.00077 0.00062 0.00101
Tl5 0.00028 -0.00128 -0.00065
Tl6 0.00041 0.00118 0.00014
Tl7 -0.00052 -0.00001 -0.00043
Tl8 0.00086 -0.00099 0.00086
Po1 -0.00020 -0.00057 -0.00041
Po2 0.00012 -0.00069 0.00222
Po3 0.00011 -0.00017 0.00028
Po4 0.00022 -0.00005 -0.00042
Po5 -0.00032 0.00004 0.00004
Po6 -0.00015 -0.00007 0.00033
Po7 0.00244 0.01003 -0.06114
Po8 0.00021 -0.00203 -0.00021
Po9 -0.00124 -0.00341 0.03020
Po10 0.00057 0.00251 -0.00340
Po11 0.00189 -0.00139 0.00586
Po12 0.00014 -0.00103 -0.00032
Po13 -0.00023 -0.00052 -0.00044
Po14 -0.00001 0.00074 0.00024
Po15 -0.00006 0.00019 0.00016
Po16 0.00007 0.00032 -0.00098
Po17 0.00043 0.00049 0.00075
Po18 0.00062 0.00497 0.00044
Po19 -0.00062 0.00054 0.00219
Po20 0.00003 -0.00259 0.00217
Po21 0.00149 -0.00028 0.00192
Po22 -0.00207 0.00228 -0.00429
Po23 -0.00135 -0.00102 0.00533
Po24 -0.00042 0.00048 -0.00099

Po7 moved by 0.00014 0.00190 -0.01488; energy -503358.683516
P1 -0.00057 -0.00108 0.00087
P2 -0.00029 -0.00067 0.00039
P3 -0.00036 -0.00012 -0.00051
P4 0.00089 0.00230 -0.00405
P5 0.00262 0.00090 -0.00883
P6 0.00045 0.00199 0.00039
P7 0.00029 0.00041 -0.00004
P8 -0.00068 0.00283 -0.00487
Tl1 0.00001 0.00009 0.00003
Tl2 0.00002 0.00026 0.00026
Tl3 0.00070 -0.00102 0.00123
Tl4 0.00028 -0.00066 -0.00100
Tl5 0.00007 0.00101 0.00030
Tl6 -0.00041 -0.00128 -0.00050
Tl7 -0.00044 0.00023 -0.00002
Tl8 -0.00018 0.00074 -0.00099
Po1 0.00016 0.00035 0.00039
Po2 -0.00006 0.00047 -0.00220
Po3 -0.00031 0.00012 -0.00090
Po4 0.00012 0.00034 -0.00031
Po5 -0.00049 -0.00059 0.00009
Po6 0.00014 -0.00002 0.00031
Po7 -0.00280 -0.01029 0.06385
Po8 -0.00011 0.00157 -0.00003
Po9 0.00128 0.00435 -0.03247
Po10 -0.00084 -0.00204 0.00286
Po11 -0.00153 0.00081 -0.00574
Po12 -0.00011 0.00140 0.00012
Po13 0.00023 0.00120 0.00055
Po14 0.00004 -0.00067 0.00030
Po15 -0.00013 -0.00041 -0.00085
Po16 0.00002 -0.00007 0.00031
Po17 0.00007 -0.00040 -0.00054
Po18 -0.00077 -0.00485 -0.00054
Po19 0.00036 -0.00061 -0.00221
Po20 -0.00024 0.00270 -0.00222
Po21 -0.00134 0.00071 -0.00220
Po22 0.00214 -0.00224 0.00401
Po23 0.00141 0.00096 -0.00538
Po24 0.00037 0.00127 0.00022

Po8 moved by 0.01500 0.00008 0.00007; energy -503358.683572
P1 0.00000 -0.00020 0.00078
P2 -0.00014 -0.00055 0.00038
P3 -0.00006 -0.00028 0.00002
P4 0.00013 -0.00048 -0.00031
P5 0.00053 -0.00011 0.00051
P6 0.00005 -0.00014 0.00036
P7 0.00020 0.00001 0.00022
P8 -0.00008 0.00001 -0.00001
Tl1 0.00002 0.00013 0.00024
Tl2 -0.00007 0.00021 0.00029
Tl3 0.00403 0.00066 -0.00716
Tl4 -0.00020 0.00006 0.00019
Tl5 0.00024 0.00001 -0.00008
Tl6 0.00005 0.00004 -0.00028
Tl7 -0.00036 0.00030 -0.00028
Tl8 0.00064 -0.00034 -0.00109
Po1 -0.00103 0.00146 -0.00044
Po2 -0.00030 -0.00062 -0.00035
Po3 -0.00036 0.00024 0.00015
Po4 0.00006 -0.00002 -0.00041
Po5 -0.00052 -0.00027 0.00005
Po6 -0.00006 0.00003 0.00010
Po7 -0.00139 -0.00075 0.00005
Po8 -0.04903 -0.00022 0.00904
Po9 0.00005 0.00017 0.00001
Po10 0.00002 0.00038 -0.00006
Po11 0.00003 -0.00027 0.00013
Po12 0.00002 -0.00007 0.00016
Po13 0.00480 0.00030 -0.00012
Po14 0.00058 -0.00048 0.00008
Po15 -0.00009 0.00001 -0.00017
Po16 0.00014 -0.00047 -0.00091
Po17 0.00046 0.00001 0.00017
Po18 0.00009 0.00004 -0.00043
Po19 0.00263 -0.00018 -0.00024
Po20 0.03911 0.00014 0.00057
Po21 -0.00046 -0.00018 -0.00041
Po22 -0.00011 -0.00014 -0.00005
Po23 0.00049 0.00058 -0.00014
Po24 -0.00008 0.00100 -0.00052

Po8 moved by -0.01500 -0.00008 -0.00007; energy -503358.683523
P1 0.00000 -0.00006 0.00059
P2 -0.00011 -0.00024 0.00025
P3 0.00017 -0.00030 0.00037
P4 0.00017 -0.00027 -0.00015
P5 0.00055 -0.00007 0.00030
P6 0.00001 -0.00026 0.00011
P7 -0.00005 -0.00010 -0.00004
P8 -0.00018 -0.00019 0.00027
Tl1 -0.00008 0.00019 0.00020
Tl2 0.00000 0.00005 -0.00001
Tl3 -0.00400 -0.00048 0.00781
Tl4 -0.00029 -0.00007 -0.00015
Tl5 0.00012 -0.00024 -0.00029
Tl6 -0.00003 -0.00011 -0.00008
Tl7 -0.00059 -0.00008 -0.00017
Tl8 0.00004 0.00009 0.00087
Po1 0.00098 -0.00124 0.00029
Po2 0.00032 0.00035 0.00039
Po3 0.00017 -0.00029 -0.00073
Po4 0.00026 0.00031 -0.00031
Po5 -0.00029 -0.00027 0.00006
Po6 0.00005 -0.00016 0.00054
Po7 0.00120 0.00036 -0.00009
Po8 0.04892 -0.00006 -0.00947
Po9 -0.00021 0.00061 0.00009
Po10 -0.00026 0.00012 -0.00049
Po11 0.00029 -0.00032 -0.00008
Po12 0.00000 0.00048 -0.00036
Po13 -0.00479 0.00041 0.00016
Po14 -0.00051 0.00064 0.00046
Po15 -0.00011 -0.00024 -0.00046
Po16 -0.00004 0.00070 0.00026
Po17 0.00003 0.00006 0.00001
Po18 -0.00024 0.00004 0.00032
Po19 -0.00288 -0.00008 0.00020
Po20 -0.03904 -0.00014 -0.00050
Po21 0.00064 0.00059 0.00028
Po22 0.00015 0.00017 -0.00017
Po23 -0.00039 -0.00065 0.00005
Po24 0.00004 0.00078 -0.00025

Po8 moved by -0.00355 0.01457 0.00023; energy -503358.683595
P1 0.00022 -0.00080 -0.00037
P2 0.00020 -0.00047 0.00030
P3 0.00034 -0.00023 0.00064
P4 -0.00002 -0.00005 -0.00074
P5 0.00048 -0.00047 0.00104
P6 -0.00014 -0.00056 0.00048
P7 -0.00010 0.00033 -0.00035
P8 0.00023 0.00031 0.00005
Tl1 0.00009 0.00006 0.00024
Tl2 -0.00006 0.00021 0.00015
Tl3 -0.00046 0.00117 0.00070
Tl4 -0.00038 0.00071 0.00009
Tl5 0.00094 0.00012 -0.00024
Tl6 0.00035 0.00125 0.00010
Tl7 -0.00043 0.00010 -0.00026
Tl8 0.00018 -0.00160 -0.00010
Po1 -0.00043 0.00663 0.00002
Po2 0.00048 0.00404 0.00129
Po3 -0.00037 -0.00004 -0.00499
Po4 0.00000 0.00026 -0.00050
Po5 -0.00023 -0.00043 0.00069
Po6 0.00005 -0.00073 0.00049
Po7 0.00077 0.00956 -0.00050
Po8 0.01192 -0.05071 -0.00269
Po9 -0.00015 0.00049 -0.00011
Po10 0.00006 -0.00011 -0.00023
Po11 0.00037 -0.00097 -0.00023
Po12 -0.00026 0.00071 -0.00027
Po13 -0.00184 0.02320 -0.00018
Po14 -0.00087 0.00634 0.00006
Po15 -0.00034 0.00007 -0.00027
Po16 0.00029 0.00016 -0.00032
Po17 -0.00097 0.00078 0.00111
Po18 -0.00021 -0.00038 -0.00010
Po19 -0.00160 0.00357 -0.00054
Po20 -0.00768 -0.00692 0.00040
Po21 -0.00013 0.00255 0.00614
Po22 -0.00031 -0.00016 -0.00010
Po23 0.00007 0.00045 -0.00063
Po24 -0.00005 0.00155 -0.00023

Po8 moved by 0.00355 -0.01457 -0.00023; energy -503358.683457
P1 -0.00022 0.00056 0.00175
P2 -0.00047 -0.00031 0.00032
P3 -0.00024 -0.00037 -0.00030
P4 0.00032 -0.00071 0.00028
P5 0.00060 0.00030 -0.00027
P6 0.00021 0.00016 -0.00002
P7 0.00024 -0.00041 0.00052
P8 -0.00050 -0.00050 0.00020
Tl1 -0.00015 0.00027 0.00020
Tl2 0.00000 0.00004 0.00013
Tl3 0.00053 -0.00095 -0.00038
Tl4 -0.00011 -0.00073 -0.00005
Tl5 -0.00059 -0.00035 -0.00017
Tl6 -0.00034 -0.00135 -0.00042
Tl7 -0.00053 0.00013 -0.00019
Tl8 0.00052 0.00136 0.00001
Po1 0.00033 -0.00698 -0.00001
Po2 -0.00036 -0.00385 -0.00127
Po3 0.00020 0.00000 0.00436
Po4 0.00033 0.00002 -0.00022
Po5 -0.00056 -0.00009 -0.00059
Po6 -0.00007 0.00062 0.00014
Po7 -0.00096 -0.01021 0.00056
Po8 -0.01193 0.04870 0.00281
Po9 -0.00001 0.00030 0.00020
Po10 -0.00031 0.00060 -0.00033
Po11 -0.00006 0.00037 0.00029
Po12 0.00026 -0.00033 0.00006
Po13 0.00183 -0.02032 0.00006
Po14 0.00088 -0.00653 0.00049
Po15 0.00012 -0.00028 -0.00041
Po16 -0.00020 0.00007 -0.00034
Po17 0.00145 -0.00067 -0.00092
Po18 0.00006 0.00047 -0.00001
Po19 0.00148 -0.00425 0.00056
Po20 0.00755 0.00753 -0.00045
Po21 0.00030 -0.00219 -0.00642
Po22 0.00036 0.00020 -0.00011
Po23 0.00004 -0.00054 0.00056
Po24 0.00001 0.00023 -0.00053

Po8 moved by -0.00014 -0.00190 0.01488; energy -503358.683712
P1 0.00004 -0.00010 0.00037
P2 0.00000 -0.00056 0.00053
P3 -0.00007 0.00014 0.00044
P4 0.00021 -0.00044 -0.00003
P5 0.00040 -0.00013 0.00000
P6 0.00012 -0.00008 0.00031
P7 0.00007 -0.00002 0.00017
P8 -0.00013 -0.00019 0.00023
Tl1 -0.00040 0.00044 -0.00065
Tl2 0.00011 0.00003 -0.00011
Tl3 -0.00723 -0.00157 0.01454
Tl4 -0.00038 -0.00017 -0.00043
Tl5 -0.00012 -0.00025 -0.00012
Tl6 -0.00024 -0.00029 0.00018
Tl7 -0.00067 -0.00026 -0.00026
Tl8 -0.00044 0.00055 0.00100
Po1 0.00005 -0.00261 -0.00015
Po2 -0.00027 -0.00269 -0.00025
Po3 0.00004 -0.00277 -0.00007
Po4 0.00026 0.00058 -0.00036
Po5 -0.00088 -0.00008 -0.00012
Po6 0.00012 -0.00004 0.00110
Po7 -0.00024 -0.00179 -0.00008
Po8 0.01000 0.00613 -0.02586
Po9 0.00000 0.00104 0.00028
Po10 -0.00026 0.00030 -0.00055
Po11 0.00020 -0.00018 0.00041
Po12 0.00034 0.00030 -0.00027
Po13 0.00058 -0.00108 0.00323
Po14 0.00057 0.00088 0.00087
Po15 -0.00025 -0.00090 -0.00031
Po16 -0.00001 0.00126 0.00051
Po17 -0.00005 -0.00052 0.00112
Po18 -0.00040 -0.00003 0.00081
Po19 0.00007 0.00028 0.00113
Po20 -0.00068 0.00171 0.00070
Po21 -0.00021 0.00272 0.00191
Po22 0.00009 0.00037 -0.00024
Po23 -0.00051 -0.00080 0.00029
Po24 0.00021 0.00082 -0.00022

Po8 moved by 0.00014 0.00190 -0.01488; energy -503358.683724
P1 -0.00004 -0.00018 0.00101
P2 -0.00024 -0.00023 0.00009
P3 0.00018 -0.00072 -0.00005
P4 0.00009 -0.00032 -0.00044
P5 0.00068 -0.00004 0.00079
P6 -0.00007 -0.00032 0.00016
P7 0.00007 -0.00007 0.00000
P8 -0.00013 0.00000 0.00002
Tl1 0.00034 -0.00011 0.00108
Tl2 -0.00017 0.00023 0.00039
Tl3 0.00686 0.00165 -0.01345
Tl4 -0.00011 0.00015 0.00046
Tl5 0.00048 0.00002 -0.00027
Tl6 0.00027 0.00021 -0.00052
Tl7 -0.00028 0.00049 -0.00018
Tl8 0.00122 -0.00080 -0.00129
Po1 -0.00013 0.00241 0.00006
Po2 0.00029 0.00227 0.00028
Po3 -0.00026 0.00275 -0.00058
Po4 0.00007 -0.00029 -0.00036
Po5 0.00008 -0.00047 0.00023
Po6 -0.00013 -0.00006 -0.00046
Po7 0.00005 0.00184 0.00010
Po8 -0.00949 -0.00649 0.02501
Po9 -0.00016 -0.00026 -0.00020
Po10 0.00001 0.00019 -0.00001
Po11 0.00011 -0.00037 -0.00033
Po12 -0.00032 0.00010 0.00008
Po13 -0.00054 0.00174 -0.00310
Po14 -0.00050 -0.00056 -0.00031
Po15 0.00005 0.00068 -0.00034
Po16 0.00010 -0.00102 -0.00114
Po17 0.00054 0.00057 -0.00093
Po18 0.00027 0.00011 -0.00094
Po19 -0.00032 -0.00052 -0.00105
Po20 0.00045 -0.00165 -0.00075
Po21 0.00041 -0.00226 -0.00211
Po22 -0.00005 -0.00035 0.00001
Po23 0.00060 0.00071 -0.00037
Po24 -0.00025 0.00097 -0.00054

Po9 moved by 0.01500 0.00008 0.00007; energy -503358.683365
P1 -0.00221 0.00014 0.00202
P2 -0.00027 -0.00052 0.00045
P3 0.00013 -0.00025 -0.00001
P4 0.00075 -0.00238 0.00469
P5 0.00733 0.00102 -0.00139
P6 0.00026 -0.00074 0.00031
P7 -0.00001 -0.00018 -0.00019
P8 0.00089 0.00038 -0.00321
Tl1 -0.00008 0.00012 0.00021
Tl2 -0.00016 0.00012 0.00030
Tl3 -0.00005 -0.00005 0.00012
Tl4 0.00117 -0.00269 -0.00178
Tl5 0.00038 -0.00026 -0.00005
Tl6 0.00137 0.00180 -0.00013
Tl7 -0.00045 0.00000 -0.00024
Tl8 0.00115 -0.00223 -0.00004
Po1 0.00009 -0.00004 0.00003
Po2 -0.00058 0.00011 0.00005
Po3 0.00004 -0.00056 -0.00016
Po4 0.00026 0.00013 -0.00044
Po5 -0.00040 -0.00030 0.00003
Po6 0.00046 0.00002 0.00027
Po7 0.00532 0.00035 -0.00100
Po8 0.00019 -0.00030 -0.00005
Po9 -0.07156 0.00321 0.00147
Po10 0.00029 0.00165 -0.00236
Po11 0.00023 -0.00021 -0.00072
Po12 0.00002 0.00057 -0.00005
Po13 -0.00017 0.00029 0.00004
Po14 0.00034 0.00014 -0.00006
Po15 -0.00007 -0.00037 -0.00011
Po16 0.00001 0.00002 -0.00033
Po17 0.00021 -0.00003 0.00015
Po18 -0.00088 0.00059 0.00001
Po19 0.00024 -0.00007 0.00156
Po20 -0.00048 -0.00076 -0.00067
Po21 0.05538 0.00146 -0.00014
Po22 0.00018 -0.00026 0.00052
Po23 -0.00003 -0.00068 0.00135
Po24 0.00073 0.00076 -0.00040

Po9 moved by -0.01500 -0.00008 -0.00007; energy -503358.683393
P1 0.00222 -0.00032 -0.00093
P2 0.00002 -0.00026 0.00016
P3 -0.00002 -0.00035 0.00041
P4 -0.00042 0.00158 -0.00508
P5 -0.00614 -0.00115 0.00203
P6 -0.00021 0.00033 0.00015
P7 0.00015 0.00006 0.00037
P8 -0.00117 -0.00058 0.00346
Tl1 0.00002 0.00020 0.00021
Tl2 0.00010 0.00013 -0.00005
Tl3 0.00013 0.00026 0.00021
Tl4 -0.00164 0.00252 0.00173
Tl5 -0.00002 0.00002 -0.00036
Tl6 -0.00136 -0.00204 -0.00015
Tl7 -0.00051 0.00023 -0.00022
Tl8 -0.00045 0.00210 -0.00005
Po1 -0.00013 -0.00005 -0.00014
Po2 0.00063 -0.00019 -0.00005
Po3 -0.00025 0.00053 -0.00039
Po4 0.00007 0.00016 -0.00028
Po5 -0.00041 -0.00023 0.00008
Po6 -0.00047 -0.00008 0.00037
Po7 -0.00565 -0.00038 0.00107
Po8 -0.00008 -0.00022 -0.00020
Po9 0.07131 -0.00246 -0.00124
Po10 -0.00055 -0.00111 0.00173
Po11 0.00007 -0.00037 0.00075
Po12 -0.00001 -0.00020 -0.00015
Po13 0.00016 0.00023 0.00000
Po14 -0.00028 0.00003 0.00060
Po15 -0.00012 0.00013 -0.00050
Po16 0.00008 0.00022 -0.00034
Po17 0.00029 0.00011 0.00005
Po18 0.00074 -0.00044 -0.00009
Po19 -0.00042 -0.00004 -0.00116
Po20 0.00030 0.00070 0.00065
Po21 -0.05519 -0.00097 0.00007
Po22 -0.00014 0.00031 -0.00081
Po23 0.00014 0.00058 -0.00147
Po24 -0.00077 0.00100 -0.00037

Po9 moved by -0.00355 0.01457 0.00023; energy -503358.683615
P1 0.00084 0.00095 0.00070
P2 -0.00028 -0.00024 0.00039
P3 -0.00020 0.00008 -0.00019
P4 -0.00052 -0.00047 0.00132
P5 -0.00096 0.01094 -0.00570
P6 0.00015 0.00131 0.00081
P7 0.00006 0.00100 0.00043
P8 0.00001 -0.00186 0.00467
Tl1 -0.00001 0.00035 0.00049
Tl2 0.00001 -0.00019 -0.00054
Tl3 -0.00029 0.00044 -0.00040
Tl4 -0.00413 0.00577 0.00353
Tl5 -0.00003 -0.00008 0.00040
Tl6 0.00184 0.00322 0.00093
Tl7 -0.00051 -0.00008 -0.00034
Tl8 -0.00151 0.00276 0.00046
Po1 -0.00015 -0.00043 -0.00018
Po2 0.00040 0.00208 -0.00267
Po3 -0.00101 0.00212 -0.00052
Po4 0.00019 0.00033 -0.00038
Po5 -0.00045 -0.00028 -0.00003
Po6 0.00000 -0.00020 -0.00031
Po7 -0.00156 0.00631 -0.00217
Po8 -0.00019 -0.00019 0.00051
Po9 0.01985 -0.03626 0.00043
Po10 -0.00003 0.00093 -0.00137
Po11 0.00017 -0.00048 0.00137
Po12 0.00009 -0.00034 -0.00037
Po13 0.00014 -0.00033 0.00023
Po14 0.00060 -0.00011 -0.00067
Po15 0.00072 0.00157 -0.00028
Po16 -0.00001 0.00039 -0.00037
Po17 0.00039 0.00018 0.00032
Po18 0.00005 -0.00214 -0.00252
Po19 -0.00019 -0.00003 -0.00085
Po20 -0.00015 0.00219 0.00351
Po21 -0.01269 -0.00019 0.00002
Po22 -0.00068 0.00119 -0.00193
Po23 0.00006 -0.00054 0.00109
Po24 0.00001 0.00030 0.00026

Po9 moved by 0.00355 -0.01457 -0.00023; energy -503358.683608
P1 -0.00082 -0.00118 0.00064
P2 0.00002 -0.00054 0.00024
P3 0.00031 -0.00068 0.00058
P4 0.00086 -0.00026 -0.00172
P5 0.00201 -0.01117 0.00641
P6 -0.00010 -0.00174 -0.00035
P7 0.00009 -0.00110 -0.00025
P8 -0.00030 0.00169 -0.00435
Tl1 -0.00005 -0.00002 -0.00005
Tl2 -0.00008 0.00044 0.00082
Tl3 0.00036 -0.00022 0.00075
Tl4 0.00387 -0.00612 -0.00373
Tl5 0.00040 -0.00016 -0.00077
Tl6 -0.00194 -0.00352 -0.00127
Tl7 -0.00044 0.00030 -0.00012
Tl8 0.00204 -0.00273 -0.00057
Po1 0.00011 0.00033 0.00011
Po2 -0.00036 -0.00232 0.00272
Po3 0.00080 -0.00214 -0.00007
Po4 0.00014 -0.00004 -0.00034
Po5 -0.00036 -0.00026 0.00015
Po6 -0.00001 0.00009 0.00093
Po7 0.00137 -0.00631 0.00228
Po8 0.00031 -0.00027 -0.00074
Po9 -0.01990 0.03727 -0.00011
Po10 -0.00022 -0.00042 0.00078
Po11 0.00014 -0.00010 -0.00133
Po12 -0.00008 0.00072 0.00017
Po13 -0.00014 0.00087 -0.00017
Po14 -0.00056 0.00019 0.00121
Po15 -0.00092 -0.00177 -0.00038
Po16 0.00010 -0.00015 -0.00029
Po17 0.00011 -0.00010 -0.00011
Po18 -0.00017 0.00231 0.00239
Po19 -0.00005 -0.00003 0.00090
Po20 -0.00005 -0.00209 -0.00350
Po21 0.01279 0.00046 -0.00021
Po22 0.00071 -0.00114 0.00167
Po23 0.00004 0.00044 -0.00119
Po24 -0.00004 0.00147 -0.00102

Po9 moved by -0.00014 -0.00190 0.01488; energy -503358.683517
P1 0.00076 -0.00169 -0.00114
P2 -0.00018 -0.00052 0.00048
P3 -0.00029 0.00019 -0.00037
P4 0.00516 0.00556 -0.00081
P5 -0.00157 -0.01227 0.02368
P6 0.00041 0.00275 0.00024
P7 0.00042 0.00044 -0.00017
P8 -0.00450 0.00688 -0.00220
Tl1 -0.00009 0.00018 0.00042
Tl2 0.00016 0.00041 0.00032
Tl3 0.00043 0.00026 0.00142
Tl4 -0.00170 0.00256 0.00051
Tl5 -0.00030 -0.00016 0.00098
Tl6 -0.00014 0.00026 -0.00115
Tl7 -0.00054 0.00030 0.00002
Tl8 0.00060 -0.00083 -0.00126
Po1 -0.00009 -0.00116 0.00059
Po2 -0.00005 -0.00459 0.00067
Po3 -0.00020 -0.00016 -0.00097
Po4 0.00007 0.00008 -0.00031
Po5 -0.00034 -0.00053 0.00005
Po6 -0.00042 -0.00014 -0.00040
Po7 -0.00401 -0.00278 0.03269
Po8 0.00004 -0.00037 0.00000
Po9 0.00185 0.00661 -0.06138
Po10 -0.00084 -0.00306 0.00479
Po11 0.00046 0.00083 -0.00371
Po12 -0.00009 0.00081 0.00048
Po13 0.00004 0.00116 0.00050
Po14 -0.00001 0.00046 0.00054
Po15 -0.00015 -0.00021 -0.00094
Po16 0.00002 -0.00010 0.00017
Po17 0.00016 -0.00014 -0.00023
Po18 -0.00078 -0.00648 0.00008
Po19 0.00360 -0.00037 0.00236
Po20 -0.00027 0.00511 0.00189
Po21 -0.00019 0.00021 0.00168
Po22 0.00293 -0.00273 0.00468
Po23 -0.00047 0.00175 -0.00369
Po24 0.00013 0.00147 -0.00047

Po9 moved by 0.00014 0.00190 -0.01488; energy -503358.683391
P1 -0.00076 0.00146 0.00255
P2 -0.00008 -0.00027 0.00015
P3 0.00040 -0.00076 0.00073
P4 -0.00496 -0.00633 0.00016
P5 0.00284 0.01259 -0.02432
P6 -0.00035 -0.00314 0.00024
P7 -0.00028 -0.00051 0.00034
P8 0.00431 -0.00712 0.00234
Tl1 0.00003 0.00015 0.00001
Tl2 -0.00023 -0.00016 -0.00006
Tl3 -0.00037 -0.00004 -0.00105
Tl4 0.00125 -0.00263 -0.00051
Tl5 0.00068 -0.00006 -0.00134
Tl6 0.00015 -0.00034 0.00081
Tl7 -0.00041 -0.00008 -0.00047
Tl8 0.00007 0.00058 0.00115
Po1 0.00005 0.00105 -0.00063
Po2 0.00011 0.00428 -0.00057
Po3 0.00000 0.00009 0.00034
Po4 0.00026 0.00022 -0.00040
Po5 -0.00046 -0.00001 0.00006
Po6 0.00042 0.00000 0.00104
Po7 0.00357 0.00255 -0.03024
Po8 0.00007 -0.00002 -0.00026
Po9 -0.00200 -0.00599 0.06053
Po10 0.00060 0.00351 -0.00529
Po11 -0.00019 -0.00141 0.00378
Po12 0.00010 -0.00040 -0.00069
Po13 -0.00004 -0.00061 -0.00040
Po14 0.00004 -0.00046 -0.00003
Po15 -0.00004 -0.00002 0.00026
Po16 0.00007 0.00034 -0.00082
Po17 0.00034 0.00021 0.00043
Po18 0.00062 0.00655 -0.00024
Po19 -0.00384 0.00030 -0.00231
Po20 0.00007 -0.00493 -0.00182
Po21 0.00043 0.00018 -0.00185
Po22 -0.00288 0.00274 -0.00489
Po23 0.00060 -0.00182 0.00358
Po24 -0.00017 0.00031 -0.00027

Po10 moved by 0.01500 0.00008 0.00007; energy -503358.683242
P1 0.00062 0.00199 -0.00454
P2 -0.00001 -0.00038 0.00022
P3 0.00034 0.00011 0.00027
P4 0.00690 -0.00041 0.00026
P5 0.00143 -0.00089 0.00429
P6 0.00006 -0.00014 0.00043
P7 0.00009 -0.00002 0.00013
P8 -0.00185 -0.00062 -0.00072
Tl1 0.00284 -0.00497 -0.00012
Tl2 0.00011 0.00043 0.00014
Tl3 0.00013 0.00000 0.00023
Tl4 -0.00035 0.00002 0.00000
Tl5 0.00028 0.00032 0.00017
Tl6 0.00012 -0.00004 -0.00014
Tl7 -0.00072 0.00073 -0.00062
Tl8 0.00035 -0.00014 0.00004
Po1 -0.00004 0.00011 0.00003
Po2 0.00019 0.00009 -0.00010
Po3 -0.00010 -0.00007 -0.00031
Po4 0.00002 -0.00034 -0.00018
Po5 -0.00081 0.00023 0.00010
Po6 0.00055 -0.00079 -0.00057
Po7 -0.00001 -0.00020 0.00071
Po8 0.00020 0.00002 -0.00024
Po9 0.00034 0.00059 -0.00063
Po10 -0.08329 0.00737 0.00081
Po11 0.00166 0.00024 -0.00192
Po12 0.00268 -0.00131 -0.00066
Po13 0.00004 0.00017 0.00016
Po14 -0.00005 -0.00037 0.00036
Po15 -0.00013 -0.00012 -0.00043
Po16 0.00006 -0.00049 -0.00054
Po17 0.00005 -0.00033 0.00026
Po18 0.00007 0.00009 -0.00014
Po19 -0.00022 0.00047 -0.00171
Po20 -0.00002 -0.00022 0.00015
Po21 0.00029 -0.00059 0.00240
Po22 0.06354 -0.00116 0.00174
Po23 0.00545 0.00041 0.00137
Po24 -0.00078 0.00019 -0.00063

Po10 moved by -0.01500 -0.00008 -0.00007; energy -503358.683333
P1 -0.00057 -0.00218 0.00583
P2 -0.00024 -0.00040 0.00038
P3 -0.00023 -0.00067 0.00016
P4 -0.00648 -0.00044 -0.00057
P5 -0.00036 0.00073 -0.00348
P6 -0.00001 -0.00027 0.00002
P7 0.00004 -0.00010 0.00005
P8 0.00161 0.00033 0.00119
Tl1 -0.00295 0.00564 0.00050
Tl2 -0.00017 -0.00020 0.00014
Tl3 -0.00006 0.00024 0.00015
Tl4 -0.00014 -0.00005 0.00006
Tl5 0.00008 -0.00061 -0.00056
Tl6 -0.00010 -0.00004 -0.00020
Tl7 -0.00025 -0.00062 0.00017
Tl8 0.00033 -0.00013 -0.00013
Po1 0.00000 -0.00020 -0.00010
Po2 -0.00017 -0.00032 0.00015
Po3 -0.00011 0.00001 -0.00029
Po4 0.00032 0.00060 -0.00056
Po5 0.00001 -0.00072 0.00007
Po6 -0.00055 0.00073 0.00122
Po7 -0.00020 0.00019 -0.00066
Po8 -0.00009 -0.00042 -0.00002
Po9 -0.00049 0.00017 0.00074
Po10 0.08281 -0.00686 -0.00147
Po11 -0.00135 -0.00086 0.00147
Po12 -0.00267 0.00137 0.00027
Po13 -0.00004 0.00036 -0.00011
Po14 0.00011 0.00040 0.00018
Po15 -0.00006 -0.00008 -0.00023
Po16 0.00004 0.00077 -0.00013
Po17 0.00043 0.00045 -0.00006
Po18 -0.00021 0.00006 0.00003
Po19 0.00001 -0.00051 0.00178
Po20 -0.00018 0.00029 -0.00016
Po21 -0.00013 0.00095 -0.00249
Po22 -0.06332 0.00118 -0.00159
Po23 -0.00541 -0.00031 -0.00151
Po24 0.00074 0.00150 -0.00017

Po10 moved by -0.00355 0.01457 0.00023; energy -503358.683519
P1 0.00070 -0.00240 0.00504
P2 -0.00039 -0.00012 0.00070
P3 0.00002 -0.00054 0.00072
P4 -0.00057 0.01064 -0.00686
P5 -0.00101 -0.00236 0.00293
P6 0.00025 0.00037 0.00040
P7 0.00015 0.00003 -0.00002
P8 0.00018 0.00089 0.00096
Tl1 -0.00547 0.00719 0.00105
Tl2 -0.00013 0.00001 0.00039
Tl3 -0.00013 -0.00064 0.00025
Tl4 -0.00023 0.00038 0.00009
Tl5 0.00012 0.00009 -0.00012
Tl6 0.00001 0.00011 -0.00018
Tl7 -0.00251 0.00753 0.00132
Tl8 0.00034 -0.00034 -0.00019
Po1 -0.00005 -0.00026 -0.00026
Po2 -0.00019 -0.00015 0.00037
Po3 -0.00018 -0.00001 -0.00033
Po4 0.00019 0.00153 -0.00051
Po5 -0.00003 -0.00026 -0.00034
Po6 -0.00137 0.00101 0.00276
Po7 -0.00036 0.00009 0.00204
Po8 0.00016 -0.00058 -0.00009
Po9 0.00113 0.00136 -0.00278
Po10 0.02677 -0.04130 0.00373
Po11 0.00060 -0.00028 -0.00031
Po12 -0.00004 0.00235 0.00124
Po13 -0.00007 0.00024 -0.00008
Po14 0.00027 0.00010 0.00070
Po15 -0.00012 0.00005 -0.00032
Po16 -0.00008 0.00349 -0.00030
Po17 0.00020 0.00153 0.00041
Po18 -0.00014 -0.00023 0.00123
Po19 -0.00025 -0.00023 0.00292
Po20 -0.00044 -0.00003 -0.00045
Po21 -0.00015 0.00145 -0.00389
Po22 -0.01546 0.00255 -0.00197
Po23 -0.00161 0.00555 -0.00881
Po24 -0.00009 0.00120 -0.00136

Po10 moved by 0.00355 -0.01457 -0.00023; energy -503358.683608
P1 -0.00065 0.00213 -0.00378
P2 0.00014 -0.00066 -0.00007
P3 0.00009 -0.00004 -0.00035
P4 0.00089 -0.01150 0.00664
P5 0.00204 0.00217 -0.00221
P6 -0.00020 -0.00079 0.00005
P7 -0.00001 -0.00013 0.00019
P8 -0.00045 -0.00110 -0.00070
Tl1 0.00509 -0.00634 -0.00067
Tl2 0.00007 0.00023 -0.00011
Tl3 0.00021 0.00085 0.00011
Tl4 -0.00026 -0.00040 -0.00005
Tl5 0.00025 -0.00040 -0.00028
Tl6 0.00002 -0.00017 -0.00017
Tl7 0.00159 -0.00796 -0.00184
Tl8 0.00034 0.00006 0.00009
Po1 0.00001 0.00016 0.00020
Po2 0.00023 -0.00006 -0.00031
Po3 -0.00002 -0.00005 -0.00026
Po4 0.00014 -0.00126 -0.00021
Po5 -0.00077 -0.00028 0.00044
Po6 0.00133 -0.00109 -0.00209
Po7 0.00015 -0.00010 -0.00200
Po8 -0.00004 0.00017 -0.00016
Po9 -0.00130 -0.00059 0.00288
Po10 -0.02681 0.04222 -0.00423
Po11 -0.00029 -0.00029 0.00031
Po12 0.00007 -0.00206 -0.00145
Po13 0.00006 0.00028 0.00014
Po14 -0.00023 -0.00006 -0.00015
Po15 -0.00007 -0.00026 -0.00034
Po16 0.00015 -0.00324 -0.00034
Po17 0.00028 -0.00146 -0.00022
Po18 0.00000 0.00034 -0.00132
Po19 0.00002 0.00017 -0.00287
Po20 0.00024 0.00009 0.00044
Po21 0.00033 -0.00104 0.00377
Po22 0.01555 -0.00249 0.00186
Po23 0.00174 -0.00561 0.00851
Po24 0.00004 0.00055 0.00064

Po10 moved by -0.00014 -0.00190 0.01488; energy -503358.683382
P1 -0.00578 0.00579 0.00212
P2 0.00057 -0.00009 -0.00026
P3 -0.00016 0.00262 0.00158
P4 0.00050 -0.01028 0.01622
P5 0.00613 0.00666 0.00110
P6 -0.00044 0.00008 -0.00031
P7 0.00005 0.00037 0.00033
P8 -0.00099 -0.00108 -0.00176
Tl1 0.00176 -0.00169 -0.00175
Tl2 0.00014 -0.00011 -0.00033
Tl3 0.00005 -0.00023 0.00041
Tl4 -0.00016 -0.00019 0.00032
Tl5 0.00032 0.00272 0.00150
Tl6 -0.00002 -0.00012 0.00056
Tl7 -0.00076 0.00009 -0.00099
Tl8 0.00023 -0.00003 0.00030
Po1 -0.00005 0.00002 0.00005
Po2 0.00001 -0.00013 0.00008
Po3 -0.00006 0.00015 0.00005
Po4 0.00022 -0.00007 -0.00055
Po5 -0.00061 -0.00061 0.00006
Po6 -0.00117 0.00180 0.00178
Po7 -0.00051 0.00071 -0.00337
Po8 0.00025 -0.00007 -0.00037
Po9 -0.00231 -0.00142 0.00526
Po10 0.00118 0.01044 -0.05559
Po11 -0.00326 -0.00128 -0.00083
Po12 -0.00006 0.00023 0.00018
Po13 0.00005 0.00013 -0.00018
Po14 -0.00001 0.00006 -0.00002
Po15 -0.00006 0.00000 -0.00045
Po16 -0.00018 -0.00019 -0.00060
Po17 0.00022 -0.00081 0.00025
Po18 0.00032 0.00036 -0.00001
Po19 0.00098 0.00078 -0.00323
Po20 -0.00018 0.00003 -0.00001
Po21 0.00032 -0.00185 0.00519
Po22 0.00072 0.00011 0.00556
Po23 0.00241 -0.00666 0.03072
Po24 0.00035 -0.00622 -0.00293

Po10 moved by 0.00014 0.00190 -0.01488; energy -503358.683591
P1 0.00570 -0.00599 -0.00059
P2 -0.00081 -0.00068 0.00089
P3 0.00026 -0.00316 -0.00121
P4 -0.00009 0.00901 -0.01553
P5 -0.00496 -0.00677 -0.00015
P6 0.00050 -0.00048 0.00078
P7 0.00009 -0.00046 -0.00017
P8 0.00070 0.00089 0.00195
Tl1 -0.00183 0.00208 0.00218
Tl2 -0.00022 0.00038 0.00061
Tl3 0.00003 0.00046 -0.00007
Tl4 -0.00034 0.00018 -0.00028
Tl5 0.00004 -0.00298 -0.00194
Tl6 0.00004 0.00005 -0.00090
Tl7 -0.00020 0.00009 0.00054
Tl8 0.00045 -0.00025 -0.00039
Po1 0.00001 -0.00012 -0.00012
Po2 0.00004 -0.00008 -0.00003
Po3 -0.00013 -0.00022 -0.00063
Po4 0.00011 0.00035 -0.00016
Po5 -0.00019 0.00009 0.00005
Po6 0.00113 -0.00190 -0.00114
Po7 0.00027 -0.00073 0.00331
Po8 -0.00014 -0.00037 0.00013
Po9 0.00214 0.00220 -0.00517
Po10 -0.00127 -0.01043 0.05637
Po11 0.00362 0.00082 0.00074
Po12 0.00007 0.00005 -0.00033
Po13 -0.00006 0.00041 0.00024
Po14 0.00005 -0.00001 0.00057
Po15 -0.00014 -0.00022 -0.00021
Po16 0.00028 0.00044 -0.00005
Po17 0.00028 0.00093 -0.00005
Po18 -0.00046 -0.00030 -0.00009
Po19 -0.00118 -0.00084 0.00320
Po20 -0.00001 0.00001 0.00002
Po21 -0.00014 0.00228 -0.00535
Po22 -0.00066 -0.00020 -0.00570
Po23 -0.00260 0.00754 -0.03346
Po24 -0.00039 0.00792 0.00220

Po11 moved by 0.01500 0.00008 0.00007; energy -503358.683585
P1 0.00008 0.00020 0.00084
P2 -0.00016 -0.00086 0.00025
P3 -0.00003 -0.00007 -0.00010
P4 -0.00031 -0.00049 0.00074
P5 0.00030 -0.00022 0.00052
P6 -0.00006 -0.00004 0.00052
P7 0.00030 -0.00023 0.00036
P8 -0.00194 -0.00042 0.00011
Tl1 0.00056 0.00082 0.00092
Tl2 -0.00017 0.00039 0.00035
Tl3 -0.00028 0.00027 0.00008
Tl4 -0.00033 0.00010 -0.00014
Tl5 0.00090 -0.00066 -0.00043
Tl6 0.00005 0.00000 -0.00020
Tl7 -0.00077 -0.00033 -0.00016
Tl8 0.00030 -0.00013 -0.00009
Po1 0.00001 0.00003 0.00006
Po2 0.00029 -0.00014 0.00011
Po3 -0.00007 0.00003 -0.00024
Po4 0.00053 0.00088 0.00013
Po5 -0.00089 0.00027 -0.00002
Po6 0.00023 -0.00037 0.00091
Po7 -0.00029 -0.00038 0.00169
Po8 -0.00007 -0.00002 -0.00005
Po9 -0.00001 0.00040 0.00035
Po10 0.00139 0.00106 -0.00327
Po11 -0.04167 -0.00161 -0.00309
Po12 0.00419 -0.00076 -0.00069
Po13 0.00000 0.00019 0.00013
Po14 0.00020 0.00002 0.00022
Po15 -0.00025 -0.00027 -0.00057
Po16 -0.00009 0.00098 -0.00050
Po17 0.00037 -0.00003 0.00000
Po18 0.00001 -0.00008 -0.00022
Po19 -0.00032 0.00027 -0.00117
Po20 -0.00008 -0.00014 -0.00005
Po21 0.00013 0.00017 -0.00117
Po22 0.00624 -0.00064 0.00356
Po23 0.03174 0.00082 0.00083
Po24 -0.00005 0.00095 -0.00047

Po11 moved by -0.01500 -0.00008 -0.00007; energy -503358.683607
P1 -0.00011 -0.00039 0.00052
P2 -0.00008 0.00008 0.00037
P3 0.00014 -0.00050 0.00050
P4 0.00058 -0.00028 -0.00137
P5 0.00079 0.00011 0.00023
P6 0.00012 -0.00039 -0.00005
P7 -0.00016 0.00012 -0.00017
P8 0.00168 0.00026 0.00007
Tl1 -0.00065 -0.00042 -0.00036
Tl2 0.00009 -0.00013 -0.00009
Tl3 0.00037 -0.00001 0.00030
Tl4 -0.00016 -0.00014 0.00019
Tl5 -0.00054 0.00020 0.00000
Tl6 -0.00002 -0.00008 -0.00015
Tl7 -0.00019 0.00053 -0.00029
Tl8 0.00038 -0.00013 -0.00002
Po1 -0.00004 -0.00012 -0.00012
Po2 -0.00026 -0.00010 -0.00006
Po3 -0.00014 -0.00009 -0.00038
Po4 -0.00020 -0.00061 -0.00084
Po5 0.00008 -0.00077 0.00013
Po6 -0.00026 0.00029 -0.00031
Po7 0.00013 0.00037 -0.00171
Po8 0.00019 -0.00039 -0.00020
Po9 -0.00015 0.00034 -0.00028
Po10 -0.00163 -0.00070 0.00343
Po11 0.04198 0.00063 0.00282
Po12 -0.00419 0.00103 0.00052
Po13 -0.00001 0.00034 -0.00005
Po14 -0.00015 -0.00001 0.00033
Po15 0.00006 0.00006 -0.00012
Po16 0.00018 -0.00074 -0.00017
Po17 0.00012 0.00024 0.00019
Po18 -0.00015 0.00021 0.00011
Po19 0.00005 -0.00033 0.00117
Po20 -0.00011 0.00021 0.00006
Po21 0.00005 0.00022 0.00099
Po22 -0.00617 0.00058 -0.00361
Po23 -0.03161 -0.00031 -0.00118
Po24 0.00000 0.00080 -0.00033

Po11 moved by -0.00355 0.01457 0.00023; energy -503358.683451
P1 0.00019 0.00000 -0.00007
P2 0.00024 0.00055 0.00039
P3 0.00012 0.00037 0.00036
P4 0.00030 0.00020 -0.00090
P5 0.00062 0.00004 -0.00030
P6 -0.00008 -0.00020 0.00027
P7 0.00007 -0.00150 0.00157
P8 0.00005 -0.00138 -0.00185
Tl1 0.00015 -0.00009 0.00057
Tl2 -0.00091 0.00144 -0.00237
Tl3 0.00004 0.00885 -0.00219
Tl4 -0.00028 -0.00025 -0.00010
Tl5 -0.00034 0.00093 0.00147
Tl6 -0.00005 0.00007 -0.00009
Tl7 0.00070 0.00179 -0.00175
Tl8 0.00043 -0.00019 -0.00010
Po1 -0.00006 0.00017 0.00115
Po2 0.00095 0.00032 0.00008
Po3 -0.00014 -0.00045 -0.00059
Po4 0.00060 -0.00026 -0.00125
Po5 -0.00022 0.00484 0.00320
Po6 -0.00013 -0.00023 0.00049
Po7 0.00010 -0.00042 -0.00146
Po8 0.00011 -0.00093 -0.00013
Po9 -0.00003 0.00021 0.00099
Po10 0.00003 0.00021 -0.00048
Po11 0.00911 -0.02994 0.01234
Po12 -0.00137 0.00874 -0.00298
Po13 0.00008 0.00032 0.00057
Po14 -0.00108 0.00026 -0.00011
Po15 -0.00023 -0.00034 -0.00145
Po16 -0.00006 -0.00073 0.00035
Po17 0.00088 0.00028 0.00030
Po18 0.00002 -0.00014 0.00029
Po19 -0.00025 -0.00056 -0.00029
Po20 -0.00002 -0.00066 0.00013
Po21 -0.00025 0.00002 0.00113
Po22 -0.00247 0.00236 -0.00832
Po23 -0.00697 0.00548 0.00108
Po24 0.00019 0.00081 0.00010

Po11 moved by 0.00355 -0.01457 -0.00023; energy -503358.683912
P1 -0.00017 -0.00022 0.00143
P2 -0.00050 -0.00136 0.00022
P3 -0.00001 -0.00095 0.00002
P4 0.00001 -0.00097 0.00044
P5 0.00042 -0.00018 0.00109
P6 0.00014 -0.00020 0.00020
P7 0.00008 0.00140 -0.00140
P8 -0.00032 0.00125 0.00194
Tl1 -0.00017 0.00045 -0.00011
Tl2 0.00085 -0.00119 0.00270
Tl3 0.00006 -0.00804 0.00240
Tl4 -0.00021 0.00021 0.00015
Tl5 0.00073 -0.00122 -0.00189
Tl6 0.00007 -0.00015 -0.00027
Tl7 -0.00166 -0.00160 0.00134
Tl8 0.00025 -0.00007 -0.00001
Po1 0.00001 -0.00027 -0.00122
Po2 -0.00090 -0.00053 -0.00001
Po3 -0.00006 0.00038 -0.00001
Po4 -0.00026 0.00061 0.00048
Po5 -0.00064 -0.00553 -0.00326
Po6 0.00013 0.00016 0.00016
Po7 -0.00031 0.00041 0.00144
Po8 -0.00001 0.00050 -0.00013
Po9 -0.00012 0.00056 -0.00090
Po10 -0.00027 0.00034 -0.00004
Po11 -0.00861 0.02963 -0.01261
Po12 0.00142 -0.00899 0.00328
Po13 -0.00007 0.00021 -0.00048
Po14 0.00111 -0.00022 0.00066
Po15 0.00003 0.00013 0.00077
Po16 0.00016 0.00096 -0.00100
Po17 -0.00039 -0.00025 -0.00011
Po18 -0.00018 0.00024 -0.00041
Po19 0.00002 0.00051 0.00033
Po20 -0.00017 0.00072 -0.00012
Po21 0.00042 0.00039 -0.00130
Po22 0.00253 -0.00247 0.00832
Po23 0.00681 -0.00561 -0.00123
Po24 -0.00023 0.00095 -0.00087

Po11 moved by -0.00014 -0.00190 0.01488; energy -503358.683723
P1 -0.00094 -0.00208 0.00394
P2 -0.00016 -0.00048 0.00033
P3 -0.00017 -0.00016 -0.00065
P4 -0.00035 0.00080 -0.00023
P5 0.00201 -0.00213 0.00222
P6 -0.00003 0.00042 0.00036
P7 0.00045 0.00073 -0.00034
P8 0.00104 -0.00544 0.01194
Tl1 0.00213 0.00267 0.00140
Tl2 0.00048 -0.00009 0.00234
Tl3 -0.00036 -0.00032 -0.00039
Tl4 -0.00029 0.00172 -0.00121
Tl5 0.00047 -0.00017 -0.00114
Tl6 0.00004 -0.00005 -0.00055
Tl7 -0.00110 0.00011 0.00048
Tl8 0.00025 -0.00019 -0.00017
Po1 -0.00011 -0.00020 -0.00037
Po2 -0.00049 0.00039 0.00040
Po3 0.00002 -0.00016 -0.00001
Po4 -0.00029 0.00039 0.00019
Po5 -0.00006 -0.00024 -0.00013
Po6 -0.00010 -0.00127 0.00149
Po7 0.00088 -0.00090 0.00580
Po8 0.00016 -0.00036 0.00020
Po9 -0.00082 0.00167 -0.00369
Po10 -0.00189 -0.00049 -0.00089
Po11 -0.00212 0.01696 -0.05592
Po12 -0.00044 -0.00863 0.00066
Po13 -0.00002 0.00014 -0.00016
Po14 0.00057 0.00057 0.00129
Po15 0.00007 -0.00037 0.00011
Po16 0.00034 0.00056 -0.00053
Po17 -0.00003 -0.00054 -0.00021
Po18 -0.00002 -0.00105 -0.00033
Po19 -0.00104 -0.00095 0.00468
Po20 -0.00023 -0.00006 0.00035
Po21 0.00208 0.00182 -0.00402
Po22 0.00025 -0.00237 0.02800
Po23 -0.00027 -0.00113 0.00505
Po24 0.00010 0.00090 -0.00022

Po11 moved by 0.00014 0.00190 -0.01488; energy -503358.683248
P1 0.00081 0.00178 -0.00267
P2 -0.00009 -0.00028 0.00028
P3 0.00028 -0.00042 0.00105
P4 0.00064 -0.00162 -0.00020
P5 -0.00083 0.00192 -0.00156
P6 0.00009 -0.00084 0.00011
P7 -0.00031 -0.00086 0.00053
P8 -0.00122 0.00513 -0.01120
Tl1 -0.00216 -0.00216 -0.00092
Tl2 -0.00055 0.00034 -0.00207
Tl3 0.00044 0.00055 0.00077
Tl4 -0.00020 -0.00172 0.00125
Tl5 -0.00011 -0.00014 0.00073
Tl6 -0.00001 -0.00001 0.00020
Tl7 0.00015 0.00004 -0.00096
Tl8 0.00043 -0.00009 0.00007
Po1 0.00008 0.00011 0.00031
Po2 0.00051 -0.00063 -0.00036
Po3 -0.00022 0.00010 -0.00060
Po4 0.00062 -0.00016 -0.00091
Po5 -0.00073 -0.00020 0.00030
Po6 0.00008 0.00121 -0.00085
Po7 -0.00111 0.00090 -0.00584
Po8 -0.00005 -0.00004 -0.00046
Po9 0.00064 -0.00089 0.00378
Po10 0.00162 0.00100 0.00057
Po11 0.00232 -0.01672 0.05333
Po12 0.00044 0.00853 -0.00087
Po13 0.00001 0.00040 0.00022
Po14 -0.00051 -0.00056 -0.00075
Po15 -0.00027 0.00016 -0.00078
Po16 -0.00025 -0.00033 -0.00015
Po17 0.00052 0.00069 0.00044
Po18 -0.00012 0.00119 0.00021
Po19 0.00083 0.00092 -0.00471
Po20 0.00004 0.00014 -0.00036
Po21 -0.00188 -0.00139 0.00389
Po22 -0.00009 0.00203 -0.02601
Po23 0.00033 0.00109 -0.00518
Po24 -0.00015 0.00085 -0.00058

Po12 moved by 0.01500 0.00008 0.00007; energy -503358.683653
P1 0.00015 -0.00002 0.00050
P2 0.00025 -0.00035 0.00060
P3 -0.00002 -0.00020 0.00035
P4 0.00005 0.00002 -0.00058
P5 0.00055 -0.00015 0.00032
P6 0.00021 0.00031 -0.00014
P7 -0.00048 0.00004 -0.00016
P8 0.00002 -0.00038 -0.00013
Tl1 0.00030 -0.00019 0.00001
Tl2 -0.00049 -0.00124 0.00053
Tl3 -0.00056 0.00052 0.00009
Tl4 -0.00015 -0.00003 0.00015
Tl5 0.00847 -0.00029 -0.00093
Tl6 0.00028 -0.00010 0.00011
Tl7 0.00793 0.00040 -0.00473
Tl8 0.00042 -0.00016 0.00001
Po1 -0.00001 -0.00037 -0.00020
Po2 0.00125 -0.00009 -0.00188
Po3 -0.00005 0.00001 -0.00039
Po4 0.00027 0.00230 -0.00178
Po5 0.00609 0.00287 0.00272
Po6 -0.00006 -0.00040 0.00039
Po7 -0.00011 -0.00024 0.00011
Po8 0.00007 -0.00048 0.00017
Po9 -0.00006 0.00048 -0.00005
Po10 0.00254 0.00085 -0.00024
Po11 0.00436 -0.00064 -0.00045
Po12 -0.03536 -0.00277 0.00589
Po13 -0.00005 0.00069 0.00025
Po14 0.00045 0.00010 0.00129
Po15 -0.00002 -0.00006 0.00014
Po16 -0.00041 0.00017 -0.00079
Po17 0.00358 -0.00194 0.00018
Po18 0.00009 0.00007 -0.00027
Po19 -0.00030 0.00011 -0.00038
Po20 -0.00009 0.00020 -0.00032
Po21 -0.00004 -0.00002 0.00038
Po22 0.00242 -0.00009 -0.00021
Po23 -0.00101 0.00025 0.00024
Po24 -0.00047 0.00082 -0.00073

Po12 moved by -0.01500 -0.00008 -0.00007; energy -503358.683643
P1 -0.00015 -0.00023 0.00087
P2 -0.00050 -0.00043 0.00003
P3 0.00013 -0.00038 0.00001
P4 0.00025 -0.00078 0.00012
P5 0.00053 -0.00003 0.00048
P6 -0.00016 -0.00073 0.00063
P7 0.00064 -0.00015 0.00035
P8 -0.00028 0.00020 0.00041
Tl1 -0.00038 0.00049 0.00042
Tl2 0.00044 0.00154 -0.00028
Tl3 0.00064 -0.00033 0.00028
Tl4 -0.00034 0.00002 -0.00011
Tl5 -0.00804 0.00013 0.00032
Tl6 -0.00025 0.00004 -0.00047
Tl7 -0.00931 -0.00029 0.00453
Tl8 0.00026 -0.00012 -0.00011
Po1 -0.00004 0.00028 0.00015
Po2 -0.00115 -0.00012 0.00193
Po3 -0.00015 -0.00008 -0.00021
Po4 0.00009 -0.00202 0.00101
Po5 -0.00689 -0.00325 -0.00252
Po6 0.00005 0.00028 0.00022
Po7 -0.00009 0.00021 -0.00007
Po8 0.00005 0.00005 -0.00043
Po9 -0.00010 0.00030 0.00010
Po10 -0.00279 -0.00036 -0.00032
Po11 -0.00402 0.00011 0.00053
Po12 0.03559 0.00302 -0.00614
Po13 0.00005 -0.00016 -0.00016
Po14 -0.00046 -0.00006 -0.00076
Po15 -0.00018 -0.00015 -0.00083
Po16 0.00054 0.00010 0.00012
Po17 -0.00309 0.00203 0.00001
Po18 -0.00024 0.00002 0.00017
Po19 0.00007 -0.00018 0.00040
Po20 -0.00011 -0.00016 0.00032
Po21 0.00022 0.00044 -0.00053
Po22 -0.00234 0.00015 -0.00005
Po23 0.00111 -0.00038 -0.00033
Po24 0.00041 0.00096 -0.00001

Po12 moved by -0.00355 0.01457 0.00023; energy -503358.683800
P1 0.00056 0.00036 -0.00005
P2 -0.00143 -0.00164 0.00205
P3 0.00040 -0.00171 0.00034
P4 0.00021 -0.00084 -0.00017
P5 -0.00048 0.00005 0.00020
P6 0.00041 -0.00003 -0.00001
P7 -0.00005 0.00131 -0.00122
P8 -0.00025 -0.00146 -0.00123
Tl1 0.00151 0.00304 0.00025
Tl2 -0.00032 -0.00221 -0.00050
Tl3 0.00008 0.00378 -0.00149
Tl4 -0.00018 -0.00069 0.00081
Tl5 -0.00104 -0.00131 -0.00037
Tl6 0.00000 -0.00044 0.00007
Tl7 0.00044 -0.00114 0.00004
Tl8 0.00003 0.00011 0.00021
Po1 -0.00059 -0.00005 -0.00046
Po2 -0.00077 -0.00015 -0.00040
Po3 -0.00047 0.00021 0.00026
Po4 0.00140 0.00614 -0.00698
Po5 0.00030 0.02749 0.01455
Po6 0.00073 0.00230 0.00139
Po7 -0.00059 0.00032 -0.00118
Po8 -0.00021 0.00031 -0.00005
Po9 0.00030 -0.00009 0.00061
Po10 -0.00211 0.00202 0.00008
Po11 -0.00175 0.00888 -0.00739
Po12 0.00621 -0.05229 -0.01139
Po13 0.00070 -0.00013 0.00095
Po14 0.00052 -0.00020 -0.00030
Po15 0.00029 0.00068 0.00057
Po16 0.00004 0.00048 0.00025
Po17 -0.00284 -0.00131 -0.00004
Po18 0.00012 0.00088 -0.00152
Po19 0.00049 0.00039 -0.00095
Po20 -0.00011 0.00028 0.00055
Po21 -0.00041 -0.00036 0.00038
Po22 -0.00006 0.00562 0.01287
Po23 -0.00063 0.00085 0.00055
Po24 -0.00044 0.00056 -0.00122

Po12 moved by 0.00355 -0.01457 -0.00023; energy -503358.683230
P1 -0.00056 -0.00059 0.00139
P2 0.00115 0.00085 -0.00144
P3 -0.00029 0.00111 0.00006
P4 0.00009 0.00006 -0.00027
P5 0.00155 -0.00021 0.00058
P6 -0.00036 -0.00038 0.00048
P7 0.00019 -0.00139 0.00137
P8 -0.00002 0.00129 0.00149
Tl1 -0.00155 -0.00263 0.00018
Tl2 0.00025 0.00241 0.00086
Tl3 0.00000 -0.00348 0.00184
Tl4 -0.00031 0.00066 -0.00076
Tl5 0.00136 0.00104 -0.00007
Tl6 0.00002 0.00036 -0.00043
Tl7 -0.00136 0.00125 -0.00047
Tl8 0.00064 -0.00038 -0.00030
Po1 0.00054 -0.00004 0.00042
Po2 0.00080 -0.00007 0.00048
Po3 0.00027 -0.00026 -0.00086
Po4 -0.00109 -0.00597 0.00631
Po5 -0.00149 -0.03019 -0.01555
Po6 -0.00073 -0.00237 -0.00076
Po7 0.00037 -0.00034 0.00119
Po8 0.00032 -0.00071 -0.00021
Po9 -0.00044 0.00085 -0.00052
Po10 0.00180 -0.00150 -0.00054
Po11 0.00201 -0.00874 0.00699
Po12 -0.00580 0.05379 0.01197
Po13 -0.00070 0.00065 -0.00086
Po14 -0.00046 0.00024 0.00087
Po15 -0.00048 -0.00089 -0.00124
Po16 0.00005 -0.00024 -0.00091
Po17 0.00343 0.00132 0.00019
Po18 -0.00027 -0.00077 0.00139
Po19 -0.00070 -0.00044 0.00095
Po20 -0.00009 -0.00021 -0.00055
Po21 0.00058 0.00076 -0.00051
Po22 0.00015 -0.00522 -0.01245
Po23 0.00071 -0.00081 -0.00069
Po24 0.00039 0.00120 0.00044

Po12 moved by -0.00014 -0.00190 0.01488; energy -503358.683724
P1 0.00008 -0.00025 0.00019
P2 0.00042 0.00022 0.00068
P3 0.00008 -0.00005 0.00036
P4 0.00009 -0.00050 -0.00057
P5 0.00046 0.00018 -0.00009
P6 0.00012 0.00052 -0.00002
P7 -0.00041 -0.00149 0.00031
P8 -0.00014 -0.00159 0.00081
Tl1 0.00056 0.00215 -0.00032
Tl2 0.00039 -0.00233 0.00354
Tl3 0.00004 -0.00063 0.00008
Tl4 -0.00034 0.00006 -0.00064
Tl5 -0.00043 -0.00003 0.00195
Tl6 0.00002 0.00010 -0.00065
Tl7 -0.00542 0.00053 0.00156
Tl8 0.00035 -0.00026 0.00014
Po1 0.00018 -0.00053 0.00040
Po2 -0.00176 -0.00024 0.00190
Po3 -0.00029 0.00004 -0.00070
Po4 0.00021 -0.00309 -0.00125
Po5 -0.00008 0.01106 0.00946
Po6 -0.00020 -0.00004 0.00065
Po7 -0.00029 0.00051 0.00002
Po8 0.00035 -0.00037 -0.00035
Po9 -0.00008 0.00018 0.00051
Po10 -0.00045 0.00126 0.00008
Po11 -0.00035 -0.00461 0.00125
Po12 0.00688 -0.00277 -0.02743
Po13 -0.00015 -0.00014 0.00076
Po14 0.00163 0.00008 0.00222
Po15 0.00010 0.00023 -0.00023
Po16 -0.00010 -0.00179 0.00025
Po17 -0.00097 -0.00027 0.00010
Po18 -0.00008 -0.00076 0.00012
Po19 0.00006 0.00019 0.00042
Po20 -0.00045 -0.00039 -0.00044
Po21 -0.00003 0.00005 0.00002
Po22 -0.00061 0.00368 0.00540
Po23 0.00044 -0.00002 -0.00079
Po24 0.00018 0.00112 0.00035

Po12 moved by 0.00014 0.00190 -0.01488; energy -503358.683696
P1 -0.00007 -0.00002 0.00119
P2 -0.00068 -0.00101 -0.00001
P3 0.00004 -0.00053 0.00001
P4 0.00020 -0.00023 0.00010
P5 0.00062 -0.00036 0.00089
P6 -0.00006 -0.00092 0.00048
P7 0.00054 0.00137 -0.00015
P8 -0.00012 0.00146 -0.00054
Tl1 -0.00062 -0.00180 0.00075
Tl2 -0.00044 0.00248 -0.00307
Tl3 0.00005 0.00082 0.00032
Tl4 -0.00015 -0.00006 0.00067
Tl5 0.00082 -0.00018 -0.00236
Tl6 0.00000 -0.00016 0.00029
Tl7 0.00436 -0.00036 -0.00195
Tl8 0.00033 -0.00002 -0.00024
Po1 -0.00023 0.00043 -0.00045
Po2 0.00189 0.00004 -0.00183
Po3 0.00009 -0.00011 0.00010
Po4 0.00013 0.00336 0.00050
Po5 -0.00080 -0.01194 -0.00938
Po6 0.00018 -0.00010 -0.00003
Po7 0.00011 -0.00055 0.00002
Po8 -0.00024 -0.00006 0.00007
Po9 -0.00007 0.00060 -0.00045
Po10 0.00020 -0.00074 -0.00066
Po11 0.00067 0.00433 -0.00132
Po12 -0.00674 0.00322 0.02696
Po13 0.00015 0.00066 -0.00067
Po14 -0.00167 -0.00003 -0.00167
Po15 -0.00029 -0.00044 -0.00042
Po16 0.00019 0.00201 -0.00091
Po17 0.00147 0.00046 0.00009
Po18 -0.00007 0.00082 -0.00022
Po19 -0.00032 -0.00025 -0.00039
Po20 0.00025 0.00043 0.00043
Po21 0.00021 0.00037 -0.00018
Po22 0.00065 -0.00361 -0.00552
Po23 -0.00035 -0.00007 0.00074
Po24 -0.00023 0.00067 -0.00111

Po13 moved by 0.01500 0.00008 0.00007; energy -503358.683351
P1 -0.00014 0.00000 0.00071
P2 -0.00056 -0.00125 0.00070
P3 -0.00095 -0.00029 0.00119
P4 0.00021 -0.00068 -0.00044
P5 0.00061 -0.00009 0.00052
P6 0.00025 -0.00060 0.00026
P7 0.00038 -0.00007 0.00214
P8 -0.00014 -0.00009 0.00018
Tl1 -0.00012 0.00009 0.00024
Tl2 -0.00001 0.00045 0.00019
Tl3 0.00022 0.00044 0.00000
Tl4 -0.00025 -0.00015 0.00009
Tl5 0.00013 -0.00048 -0.00049
Tl6 -0.00022 -0.00045 -0.00013
Tl7 -0.00043 0.00012 -0.00022
Tl8 0.00020 -0.00011 -0.00025
Po1 0.05722 0.00005 0.00053
Po2 0.00197 -0.00048 0.00011
Po3 0.00482 -0.00014 0.00383
Po4 0.00023 0.00040 0.00010
Po5 -0.00087 -0.00098 0.00100
Po6 -0.00001 0.00001 0.00020
Po7 0.00040 0.00167 0.00001
Po8 0.00484 -0.00091 0.00042
Po9 -0.00023 0.00049 0.00008
Po10 -0.00009 0.00018 -0.00023
Po11 0.00016 -0.00020 0.00003
Po12 -0.00004 0.00091 -0.00017
Po13 -0.06628 0.00167 -0.00326
Po14 -0.00104 -0.00055 0.00063
Po15 -0.00018 0.00100 -0.00516
Po16 0.00011 0.00045 -0.00118
Po17 0.00041 -0.00040 -0.00074
Po18 0.00006 -0.00020 -0.00005
Po19 -0.00013 -0.00087 -0.00015
Po20 -0.00090 -0.00047 -0.00018
Po21 0.00017 0.00010 -0.00007
Po22 -0.00001 0.00012 -0.00002
Po23 0.00013 -0.00017 -0.00010
Po24 0.00007 0.00142 -0.00026

Po13 moved by -0.01500 -0.00008 -0.00007; energy -503358.683480
P1 0.00014 -0.00023 0.00068
P2 0.00030 0.00040 -0.00004
P3 0.00108 -0.00031 -0.00069
P4 0.00009 -0.00011 -0.00005
P5 0.00047 -0.00008 0.00029
P6 -0.00018 0.00014 0.00021
P7 -0.00019 -0.00001 -0.00182
P8 -0.00013 -0.00010 0.00008
Tl1 0.00005 0.00023 0.00019
Tl2 -0.00005 -0.00017 0.00008
Tl3 -0.00015 -0.00025 0.00035
Tl4 -0.00024 0.00012 -0.00005
Tl5 0.00024 0.00026 0.00012
Tl6 0.00024 0.00035 -0.00023
Tl7 -0.00053 0.00011 -0.00022
Tl8 0.00048 -0.00015 0.00013
Po1 -0.05743 -0.00006 -0.00056
Po2 -0.00178 0.00039 -0.00007
Po3 -0.00514 0.00013 -0.00451
Po4 0.00009 -0.00008 -0.00083
Po5 0.00003 0.00041 -0.00086
Po6 -0.00001 -0.00015 0.00042
Po7 -0.00060 -0.00186 0.00003
Po8 -0.00475 0.00032 -0.00066
Po9 0.00009 0.00029 -0.00004
Po10 -0.00016 0.00031 -0.00033
Po11 0.00015 -0.00037 0.00004
Po12 0.00006 -0.00051 -0.00004
Po13 0.06634 -0.00132 0.00349
Po14 0.00101 0.00087 -0.00007
Po15 0.00003 -0.00112 0.00403
Po16 -0.00001 -0.00019 0.00055
Po17 0.00014 0.00049 0.00092
Po18 -0.00021 0.00026 -0.00006
Po19 -0.00010 0.00095 0.00018
Po20 0.00072 0.00036 0.00020
Po21 0.00000 0.00031 -0.00014
Po22 0.00005 -0.00010 -0.00022
Po23 -0.00004 0.00006 0.00003
Po24 -0.00012 0.00040 -0.00049

Po13 moved by -0.00355 0.01457 0.00023; energy -503358.683437
P1 -0.00011 -0.00006 0.00139
P2 -0.00028 -0.00011 -0.00026
P3 -0.00022 -0.00306 -0.00162
P4 0.00032 -0.00055 -0.00028
P5 0.00066 -0.00014 0.00021
P6 0.00014 -0.00001 -0.00070
P7 0.00016 0.00017 -0.00039
P8 -0.00032 -0.00007 0.00009
Tl1 -0.00004 0.00028 0.00020
Tl2 0.00005 -0.00005 0.00005
Tl3 0.00171 0.00018 -0.00136
Tl4 -0.00031 -0.00005 0.00002
Tl5 -0.00143 -0.00011 0.00095
Tl6 -0.00113 0.00060 -0.00202
Tl7 -0.00068 -0.00013 -0.00024
Tl8 -0.00031 -0.00007 0.00143
Po1 -0.01427 -0.00515 -0.00003
Po2 0.00024 0.00444 0.00063
Po3 -0.00113 0.00711 0.00036
Po4 0.00023 -0.00015 0.00012
Po5 -0.00039 -0.00006 -0.00112
Po6 0.00005 -0.00002 0.00022
Po7 -0.00016 0.00311 -0.00038
Po8 -0.00126 0.02049 0.00128
Po9 -0.00001 -0.00024 0.00086
Po10 -0.00022 0.00022 -0.00044
Po11 0.00008 -0.00026 -0.00010
Po12 0.00044 -0.00024 -0.00050
Po13 0.01742 -0.05101 0.00321
Po14 0.00169 0.00864 0.00116
Po15 0.00040 0.00000 -0.00002
Po16 -0.00032 0.00036 0.00040
Po17 0.00013 0.00037 0.00000
Po18 -0.00019 0.00033 -0.00017
Po19 0.00013 0.00564 -0.00056
Po20 -0.00129 0.00914 -0.00162
Po21 0.00009 -0.00049 -0.00145
Po22 0.00020 0.00013 0.00010
Po23 -0.00005 -0.00027 0.00009
Po24 -0.00002 0.00110 0.00058

Po13 moved by 0.00355 -0.01457 -0.00023; energy -503358.683561
P1 0.00012 -0.00020 -0.00002
P2 0.00004 -0.00070 0.00090
P3 0.00034 0.00248 0.00203
P4 -0.00002 -0.00021 -0.00020
P5 0.00042 -0.00005 0.00057
P6 -0.00009 -0.00042 0.00119
P7 -0.00003 -0.00023 0.00053
P8 0.00005 -0.00010 0.00016
Tl1 -0.00003 0.00005 0.00023
Tl2 -0.00011 0.00031 0.00022
Tl3 -0.00162 0.00002 0.00168
Tl4 -0.00019 0.00005 0.00003
Tl5 0.00175 -0.00011 -0.00134
Tl6 0.00111 -0.00061 0.00167
Tl7 -0.00028 0.00036 -0.00021
Tl8 0.00100 -0.00024 -0.00152
Po1 0.01403 0.00454 0.00003
Po2 -0.00014 -0.00412 -0.00059
Po3 0.00093 -0.00723 -0.00109
Po4 0.00010 0.00046 -0.00087
Po5 -0.00042 -0.00047 0.00124
Po6 -0.00006 -0.00011 0.00042
Po7 -0.00002 -0.00294 0.00044
Po8 0.00136 -0.02324 -0.00132
Po9 -0.00015 0.00101 -0.00071
Po10 -0.00003 0.00027 -0.00013
Po11 0.00022 -0.00032 0.00014
Po12 -0.00042 0.00063 0.00029
Po13 -0.01729 0.05322 -0.00331
Po14 -0.00161 -0.00799 -0.00056
Po15 -0.00062 -0.00018 -0.00066
Po16 0.00043 -0.00010 -0.00107
Po17 0.00038 -0.00030 0.00019
Po18 0.00003 -0.00027 0.00007
Po19 -0.00038 -0.00608 0.00054
Po20 0.00113 -0.00885 0.00156
Po21 0.00008 0.00088 0.00134
Po22 -0.00015 -0.00010 -0.00032
Po23 0.00015 0.00018 -0.00019
Po24 -0.00003 0.00073 -0.00132

Po13 moved by -0.00014 -0.00190 0.01488; energy -503358.683498
P1 -0.00056 -0.00031 0.00135
P2 0.00146 -0.00268 0.00277
P3 0.00268 -0.00190 0.00955
P4 0.00040 -0.00192 -0.00135
P5 0.00096 -0.00020 0.00109
P6 -0.00081 -0.00285 0.00446
P7 -0.00045 0.00097 -0.00032
P8 -0.00012 0.00021 -0.00005
Tl1 -0.00018 -0.00001 0.00005
Tl2 -0.00004 0.00020 0.00018
Tl3 0.00025 -0.00107 -0.00032
Tl4 -0.00011 0.00006 0.00056
Tl5 0.00048 0.00067 -0.00122
Tl6 0.00053 -0.00151 0.00086
Tl7 -0.00048 0.00052 -0.00032
Tl8 -0.00044 0.00052 0.00029
Po1 -0.00021 0.00147 0.00242
Po2 -0.00028 -0.00060 0.00050
Po3 0.00187 -0.00013 0.02966
Po4 -0.00050 0.00203 -0.00283
Po5 0.00111 -0.00218 0.00441
Po6 0.00024 -0.00076 -0.00006
Po7 -0.00025 0.00177 -0.00012
Po8 -0.00012 -0.00326 0.00281
Po9 -0.00006 0.00067 0.00040
Po10 0.00002 0.00018 -0.00049
Po11 0.00026 0.00028 -0.00006
Po12 0.00015 0.00119 0.00081
Po13 -0.00259 0.01042 -0.05709
Po14 -0.00023 -0.00151 0.00027
Po15 -0.00222 -0.00016 0.00184
Po16 0.00177 0.00184 -0.00375
Po17 -0.00161 -0.00131 0.00458
Po18 -0.00016 -0.00089 -0.00042
Po19 -0.00004 -0.00273 -0.00081
Po20 0.00000 -0.00116 -0.00003
Po21 -0.00002 0.00041 0.00029
Po22 -0.00010 -0.00060 -0.00048
Po23 0.00003 -0.00041 0.00013
Po24 -0.00065 0.00473 0.00054

Po13 moved by 0.00014 0.00190 -0.01488; energy -503358.683440
P1 0.00056 0.00006 0.00003
P2 -0.00179 0.00193 -0.00206
P3 -0.00262 0.00137 -0.00954
P4 -0.00010 0.00116 0.00086
P5 0.00011 0.00001 -0.00029
P6 0.00097 0.00248 -0.00393
P7 0.00059 -0.00104 0.00052
P8 -0.00014 -0.00039 0.00031
Tl1 0.00011 0.00033 0.00037
Tl2 -0.00003 0.00006 0.00008
Tl3 -0.00016 0.00125 0.00069
Tl4 -0.00038 -0.00007 -0.00053
Tl5 -0.00012 -0.00089 0.00087
Tl6 -0.00052 0.00149 -0.00121
Tl7 -0.00047 -0.00028 -0.00013
Tl8 0.00114 -0.00083 -0.00040
Po1 0.00019 -0.00160 -0.00253
Po2 0.00035 0.00045 -0.00054
Po3 -0.00233 0.00004 -0.03272
Po4 0.00084 -0.00175 0.00208
Po5 -0.00184 0.00161 -0.00421
Po6 -0.00026 0.00061 0.00070
Po7 0.00005 -0.00186 0.00019
Po8 0.00023 0.00277 -0.00310
Po9 -0.00010 0.00011 -0.00035
Po10 -0.00027 0.00032 -0.00009
Po11 0.00006 -0.00083 0.00015
Po12 -0.00013 -0.00078 -0.00098
Po13 0.00279 -0.00997 0.06001
Po14 0.00026 0.00159 0.00027
Po15 0.00205 -0.00005 -0.00260
Po16 -0.00170 -0.00161 0.00305
Po17 0.00204 0.00141 -0.00435
Po18 0.00002 0.00095 0.00032
Po19 -0.00019 0.00272 0.00084
Po20 -0.00020 0.00121 0.00002
Po21 0.00020 0.00000 -0.00046
Po22 0.00014 0.00060 0.00022
Po23 0.00006 0.00031 -0.00019
Po24 0.00060 -0.00290 -0.00127

Po14 moved by 0.01500 0.00008 0.00007; energy -503358.683573
P1 0.00004 -0.00020 0.00063
P2 -0.00027 -0.00040 0.00041
P3 0.00012 -0.00032 -0.00003
P4 0.00029 -0.00072 -0.00037
P5 0.00050 -0.00037 0.00042
P6 0.00009 0.00003 0.00034
P7 0.00011 -0.00028 -0.00017
P8 -0.00027 0.00006 -0.00003
Tl1 0.00006 0.00013 0.00007
Tl2 0.00001 0.00024 0.00008
Tl3 0.00000 0.00036 -0.00010
Tl4 -0.00063 0.00002 -0.00007
Tl5 0.00281 -0.00057 0.00703
Tl6 0.00311 0.00018 -0.00370
Tl7 -0.00022 0.00085 -0.00076
Tl8 0.00028 -0.00041 -0.00010
Po1 0.00420 0.00070 0.00025
Po2 0.03729 -0.00292 -0.00212
Po3 0.00004 -0.00047 0.00016
Po4 0.00028 0.00012 -0.00052
Po5 -0.00025 -0.00052 -0.00013
Po6 0.00000 0.00005 0.00044
Po7 -0.00155 -0.00114 -0.00019
Po8 0.00058 -0.00099 0.00032
Po9 0.00024 0.00104 0.00010
Po10 -0.00020 0.00049 -0.00029
Po11 0.00034 -0.00136 0.00044
Po12 0.00046 0.00076 0.00157
Po13 -0.00098 0.00161 -0.00007
Po14 -0.04919 0.00170 -0.00165
Po15 -0.00061 0.00056 0.00028
Po16 -0.00007 -0.00006 -0.00034
Po17 -0.00004 -0.00037 -0.00025
Po18 -0.00006 0.00006 0.00003
Po19 0.00357 -0.00076 -0.00014
Po20 -0.00017 0.00059 -0.00003
Po21 -0.00050 0.00071 -0.00046
Po22 0.00023 0.00009 -0.00018
Po23 0.00019 0.00036 -0.00003
Po24 0.00018 0.00114 -0.00078

Po14 moved by -0.01500 -0.00008 -0.00007; energy -503358.683517
P1 -0.00004 -0.00002 0.00075
P2 0.00002 -0.00038 0.00022
P3 -0.00001 -0.00026 0.00042
P4 0.00001 -0.00005 -0.00006
P5 0.00057 0.00021 0.00038
P6 -0.00004 -0.00046 0.00012
P7 0.00003 0.00019 0.00036
P8 0.00001 -0.00027 0.00031
Tl1 -0.00013 0.00019 0.00037
Tl2 -0.00008 0.00001 0.00020
Tl3 0.00009 -0.00015 0.00051
Tl4 0.00013 -0.00003 0.00007
Tl5 -0.00245 0.00036 -0.00716
Tl6 -0.00308 -0.00023 0.00304
Tl7 -0.00077 -0.00068 0.00037
Tl8 0.00040 0.00015 -0.00003
Po1 -0.00439 -0.00100 -0.00032
Po2 -0.03736 0.00264 0.00236
Po3 -0.00023 0.00045 -0.00073
Po4 0.00005 0.00017 -0.00020
Po5 -0.00059 -0.00002 0.00028
Po6 -0.00001 -0.00019 0.00018
Po7 0.00143 0.00157 0.00022
Po8 -0.00051 0.00050 -0.00060
Po9 -0.00036 -0.00030 -0.00004
Po10 -0.00004 0.00001 -0.00028
Po11 -0.00002 0.00083 -0.00039
Po12 -0.00044 -0.00040 -0.00194
Po13 0.00109 -0.00137 0.00008
Po14 0.04933 -0.00165 0.00213
Po15 0.00042 -0.00077 -0.00095
Po16 0.00017 0.00032 -0.00031
Po17 0.00058 0.00049 0.00045
Po18 -0.00009 0.00003 -0.00014
Po19 -0.00385 0.00085 0.00013
Po20 0.00000 -0.00048 0.00001
Po21 0.00066 -0.00034 0.00029
Po22 -0.00019 -0.00005 -0.00003
Po23 -0.00009 -0.00050 -0.00004
Po24 -0.00023 0.00064 0.00003

Po14 moved by -0.00355 0.01457 0.00023; energy -503358.683520
P1 -0.00028 -0.00002 0.00156
P2 0.00040 -0.00015 0.00003
P3 0.00005 -0.00038 0.00093
P4 0.00044 -0.00076 0.00011
P5 0.00067 0.00035 -0.00049
P6 -0.00044 0.00029 0.00028
P7 -0.00045 -0.00074 -0.00135
P8 -0.00054 -0.00047 -0.00023
Tl1 -0.00007 0.00025 0.00028
Tl2 0.00002 -0.00020 0.00018
Tl3 0.00067 0.00021 0.00049
Tl4 -0.00012 -0.00117 -0.00018
Tl5 -0.00070 0.00040 -0.00258
Tl6 -0.00065 -0.00163 0.00044
Tl7 -0.00069 -0.00009 0.00004
Tl8 0.00026 0.00131 0.00005
Po1 -0.00096 0.01633 0.00039
Po2 -0.01044 -0.01003 0.00004
Po3 0.00006 -0.00016 0.00008
Po4 -0.00002 -0.00002 -0.00033
Po5 -0.00037 0.00035 -0.00050
Po6 0.00018 0.00068 0.00066
Po7 0.00118 0.01253 0.00234
Po8 -0.00065 0.00626 0.00128
Po9 -0.00010 0.00007 0.00046
Po10 -0.00048 0.00018 -0.00026
Po11 0.00012 0.00021 0.00053
Po12 -0.00002 -0.00016 -0.00047
Po13 -0.00039 0.00817 -0.00040
Po14 0.01358 -0.04445 -0.00224
Po15 0.00135 0.00118 0.00609
Po16 0.00016 -0.00025 -0.00058
Po17 0.00006 -0.00003 -0.00060
Po18 -0.00010 0.00037 0.00005
Po19 -0.00238 0.00711 0.00132
Po20 -0.00016 0.00202 -0.00248
Po21 0.00058 0.00228 -0.00493
Po22 0.00033 0.00014 0.00008
Po23 0.00000 -0.00047 0.00019
Po24 -0.00007 0.00051 -0.00023

Po14 moved by 0.00355 -0.01457 -0.00023; energy -503358.683609
P1 0.00029 -0.00023 -0.00020
P2 -0.00064 -0.00063 0.00060
P3 0.00005 -0.00021 -0.00056
P4 -0.00014 0.00000 -0.00056
P5 0.00041 -0.00052 0.00127
P6 0.00050 -0.00069 0.00019
P7 0.00059 0.00067 0.00150
P8 0.00027 0.00028 0.00047
Tl1 0.00001 0.00008 0.00014
Tl2 -0.00009 0.00046 0.00010
Tl3 -0.00058 0.00000 -0.00015
Tl4 -0.00037 0.00115 0.00021
Tl5 0.00110 -0.00062 0.00220
Tl6 0.00067 0.00155 -0.00079
Tl7 -0.00027 0.00030 -0.00048
Tl8 0.00042 -0.00158 -0.00015
Po1 0.00067 -0.01844 -0.00068
Po2 0.01049 0.00943 -0.00005
Po3 -0.00025 0.00010 -0.00070
Po4 0.00035 0.00030 -0.00039
Po5 -0.00044 -0.00089 0.00062
Po6 -0.00019 -0.00079 -0.00002
Po7 -0.00145 -0.01221 -0.00223
Po8 0.00078 -0.00664 -0.00152
Po9 -0.00005 0.00070 -0.00038
Po10 0.00023 0.00031 -0.00031
Po11 0.00018 -0.00077 -0.00046
Po12 0.00001 0.00053 0.00024
Po13 0.00056 -0.00746 0.00053
Po14 -0.01341 0.04533 0.00307
Po15 -0.00156 -0.00141 -0.00682
Po16 -0.00007 0.00049 -0.00007
Po17 0.00044 0.00010 0.00080
Po18 -0.00005 -0.00029 -0.00015
Po19 0.00215 -0.00601 -0.00125
Po20 -0.00007 -0.00216 0.00246
Po21 -0.00040 -0.00181 0.00467
Po22 -0.00028 -0.00011 -0.00029
Po23 0.00011 0.00040 -0.00026
Po24 0.00003 0.00127 -0.00053

Po14 moved by -0.00014 -0.00190 0.01488; energy -503358.683668
P1 -0.00005 0.00058 0.00042
P2 -0.00012 -0.00030 0.00012
P3 0.00018 -0.00062 0.00013
P4 0.00014 -0.00017 0.00007
P5 0.00044 -0.00004 0.00026
P6 -0.00003 -0.00034 0.00013
P7 -0.00013 -0.00029 -0.00007
P8 0.00012 -0.00055 0.00088
Tl1 0.00007 0.00004 0.00025
Tl2 0.00001 0.00022 -0.00035
Tl3 0.00008 0.00028 0.00035
Tl4 -0.00013 0.00039 -0.00128
Tl5 0.00385 -0.00089 0.01145
Tl6 -0.00410 -0.00023 0.00518
Tl7 -0.00047 0.00118 -0.00216
Tl8 0.00030 -0.00022 0.00004
Po1 -0.00023 -0.00148 0.00275
Po2 0.00063 0.00031 0.00107
Po3 -0.00057 0.00089 -0.00092
Po4 0.00024 0.00007 -0.00037
Po5 -0.00073 0.00009 0.00079
Po6 -0.00012 -0.00014 0.00019
Po7 0.00003 -0.00095 -0.00022
Po8 -0.00007 -0.00143 0.00023
Po9 -0.00041 -0.00065 0.00013
Po10 0.00001 0.00071 -0.00052
Po11 0.00009 -0.00073 0.00092
Po12 0.00099 -0.00017 0.00177
Po13 0.00043 0.00020 0.00021
Po14 -0.00183 0.00308 -0.02911
Po15 0.00125 0.00293 0.00248
Po16 0.00020 0.00020 -0.00020
Po17 0.00088 0.00006 0.00026
Po18 -0.00013 0.00004 -0.00003
Po19 -0.00021 -0.00067 0.00235
Po20 -0.00002 0.00121 0.00010
Po21 -0.00019 -0.00259 0.00040
Po22 0.00020 0.00014 -0.00082
Po23 0.00000 -0.00050 0.00056
Po24 -0.00060 0.00033 0.00260

Po14 moved by 0.00014 0.00190 -0.01488; energy -503358.683718
P1 0.00004 -0.00081 0.00097
P2 -0.00013 -0.00049 0.00050
P3 -0.00007 0.00004 0.00024
P4 0.00016 -0.00059 -0.00053
P5 0.00063 -0.00013 0.00053
P6 0.00009 -0.00007 0.00033
P7 0.00027 0.00017 0.00026
P8 -0.00038 0.00035 -0.00061
Tl1 -0.00013 0.00029 0.00019
Tl2 -0.00008 0.00004 0.00062
Tl3 0.00000 -0.00006 -0.00001
Tl4 -0.00037 -0.00041 0.00132
Tl5 -0.00315 0.00065 -0.01118
Tl6 0.00439 0.00020 -0.00596
Tl7 -0.00049 -0.00096 0.00171
Tl8 0.00037 -0.00005 -0.00014
Po1 0.00021 0.00131 -0.00273
Po2 -0.00047 -0.00050 -0.00111
Po3 0.00038 -0.00093 0.00035
Po4 0.00008 0.00021 -0.00034
Po5 -0.00009 -0.00063 -0.00065
Po6 0.00011 0.00002 0.00044
Po7 -0.00023 0.00081 0.00024
Po8 0.00017 0.00074 -0.00047
Po9 0.00026 0.00141 -0.00005
Po10 -0.00026 -0.00021 -0.00004
Po11 0.00022 0.00016 -0.00085
Po12 -0.00100 0.00055 -0.00200
Po13 -0.00046 0.00043 -0.00017
Po14 0.00117 -0.00311 0.02948
Po15 -0.00145 -0.00314 -0.00323
Po16 -0.00010 0.00005 -0.00045
Po17 -0.00035 0.00003 -0.00005
Po18 -0.00002 0.00005 -0.00008
Po19 -0.00003 0.00074 -0.00229
Po20 -0.00018 -0.00091 -0.00012
Po21 0.00038 0.00301 -0.00064
Po22 -0.00015 -0.00009 0.00060
Po23 0.00012 0.00037 -0.00063
Po24 0.00056 0.00145 -0.00338

Po15 moved by 0.01500 0.00008 0.00007; energy -503358.683488
P1 0.00021 -0.00021 0.00070
P2 0.00116 -0.00052 0.00373
P3 -0.00137 -0.00041 -0.00110
P4 -0.00015 -0.00039 -0.00019
P5 0.00038 0.00020 0.00056
P6 -0.00003 0.00220 -0.00458
P7 0.00532 -0.00010 -0.00007
P8 -0.00016 -0.00046 0.00040
Tl1 -0.00004 0.00023 0.00031
Tl2 0.00001 -0.00065 0.00036
Tl3 0.00005 0.00025 0.00031
Tl4 -0.00045 -0.00150 0.00013
Tl5 0.00030 -0.00020 -0.00047
Tl6 0.00095 0.00101 -0.00090
Tl7 -0.00055 0.00006 -0.00015
Tl8 0.00064 0.00270 -0.00009
Po1 0.00564 0.00031 0.00088
Po2 0.00014 -0.00010 0.00080
Po3 0.04803 -0.00015 -0.00085
Po4 0.00022 0.00034 -0.00107
Po5 -0.00052 -0.00048 0.00060
Po6 -0.00023 -0.00002 -0.00031
Po7 -0.00021 0.00009 0.00005
Po8 0.00006 -0.00039 -0.00032
Po9 -0.00005 0.00125 0.00010
Po10 -0.00016 0.00021 -0.00025
Po11 0.00000 -0.00047 0.00018
Po12 0.00008 0.00061 0.00016
Po13 -0.00016 0.00078 -0.00185
Po14 -0.00050 0.00137 0.00184
Po15 -0.05914 -0.00475 0.00225
Po16 0.00011 -0.00141 0.00191
Po17 0.00027 0.00086 -0.00163
Po18 0.00003 -0.00065 -0.00033
Po19 -0.00010 -0.00058 0.00006
Po20 -0.00031 -0.00037 -0.00007
Po21 0.00036 0.00061 -0.00015
Po22 0.00004 -0.00014 -0.00034
Po23 0.00019 0.00007 -0.00006
Po24 -0.00004 0.00079 -0.00048

Po15 moved by -0.01500 -0.00008 -0.00007; energy -503358.683455
P1 -0.00019 -0.00004 0.00067
P2 -0.00138 -0.00025 -0.00312
P3 0.00145 -0.00009 0.00124
P4 0.00045 -0.00035 -0.00030
P5 0.00069 -0.00037 0.00025
P6 0.00003 -0.00262 0.00516
P7 -0.00531 0.00008 0.00010
P8 -0.00011 0.00028 -0.00014
Tl1 -0.00002 0.00009 0.00011
Tl2 -0.00009 0.00091 -0.00011
Tl3 0.00002 -0.00005 0.00002
Tl4 -0.00004 0.00152 -0.00010
Tl5 0.00006 -0.00003 0.00007
Tl6 -0.00092 -0.00094 0.00061
Tl7 -0.00040 0.00017 -0.00031
Tl8 0.00005 -0.00311 0.00003
Po1 -0.00551 -0.00036 -0.00082
Po2 -0.00011 -0.00021 -0.00078
Po3 -0.04823 -0.00041 0.00029
Po4 0.00010 -0.00003 0.00030
Po5 -0.00028 -0.00008 -0.00053
Po6 0.00021 -0.00015 0.00094
Po7 0.00001 -0.00011 -0.00006
Po8 0.00004 0.00007 0.00006
Po9 -0.00009 -0.00047 0.00000
Po10 -0.00008 0.00028 -0.00033
Po11 0.00032 -0.00011 -0.00011
Po12 -0.00007 -0.00023 -0.00034
Po13 0.00008 -0.00028 0.00229
Po14 0.00055 -0.00140 -0.00129
Po15 0.05904 0.00483 -0.00295
Po16 0.00001 0.00170 -0.00265
Po17 0.00021 -0.00080 0.00179
Po18 -0.00018 0.00068 0.00022
Po19 -0.00013 0.00052 -0.00008
Po20 0.00012 0.00050 0.00004
Po21 -0.00018 -0.00020 0.00003
Po22 -0.00001 0.00017 0.00010
Po23 -0.00009 -0.00017 -0.00001
Po24 0.00001 0.00102 -0.00025

Po15 moved by -0.00355 0.01457 0.00023; energy -503358.683637
P1 -0.00017 -0.00058 -0.00033
P2 -0.00147 -0.00193 0.00251
P3 0.00027 0.00057 0.00116
P4 0.00038 -0.00040 -0.00003
P5 0.00068 -0.00058 -0.00001
P6 0.00046 -0.00216 0.00458
P7 -0.00005 0.00962 -0.00711
P8 -0.00019 0.00073 -0.00152
Tl1 -0.00006 -0.00022 -0.00005
Tl2 0.00002 0.00034 0.00087
Tl3 -0.00005 -0.00008 0.00047
Tl4 -0.00126 0.00375 -0.00164
Tl5 -0.00009 0.00013 -0.00082
Tl6 0.00164 0.00199 0.00020
Tl7 -0.00039 0.00031 -0.00009
Tl8 0.00245 0.00642 0.00065
Po1 -0.00170 0.00645 -0.00158
Po2 0.00012 -0.00091 0.00067
Po3 -0.01175 0.00247 -0.00198
Po4 0.00117 0.00109 -0.00141
Po5 -0.00061 -0.00110 0.00099
Po6 -0.00025 -0.00033 0.00069
Po7 -0.00005 0.00016 0.00032
Po8 0.00018 0.00007 -0.00083
Po9 -0.00033 0.00180 0.00013
Po10 -0.00014 0.00040 -0.00017
Po11 0.00003 -0.00053 -0.00030
Po12 0.00003 0.00090 0.00028
Po13 0.00099 0.00046 0.00057
Po14 0.00078 0.00123 0.00312
Po15 0.00945 -0.03602 0.00078
Po16 -0.00025 0.00134 -0.00256
Po17 0.00010 -0.00063 0.00182
Po18 -0.00052 0.00148 0.00069
Po19 -0.00003 -0.00027 -0.00005
Po20 -0.00016 -0.00021 -0.00083
Po21 0.00093 0.00309 0.00094
Po22 0.00019 0.00060 0.00044
Po23 0.00013 -0.00006 -0.00021
Po24 -0.00045 0.00059 -0.00030

Po15 moved by 0.00355 -0.01457 -0.00023; energy -503358.683637
P1 0.00017 0.00033 0.00169
P2 0.00126 0.00118 -0.00182
P3 -0.00018 -0.00113 -0.00079
P4 -0.00008 -0.00035 -0.00044
P5 0.00040 0.00040 0.00080
P6 -0.00044 0.00178 -0.00404
P7 0.00017 -0.00972 0.00715
P8 -0.00006 -0.00090 0.00175
Tl1 0.00000 0.00054 0.00047
Tl2 -0.00008 -0.00009 -0.00060
Tl3 0.00013 0.00028 -0.00012
Tl4 0.00071 -0.00351 0.00160
Tl5 0.00045 -0.00036 0.00045
Tl6 -0.00154 -0.00195 -0.00053
Tl7 -0.00057 -0.00008 -0.00036
Tl8 -0.00194 -0.00718 -0.00071
Po1 0.00165 -0.00660 0.00153
Po2 -0.00008 0.00070 -0.00064
Po3 0.01175 -0.00230 0.00137
Po4 -0.00085 -0.00079 0.00066
Po5 -0.00021 0.00055 -0.00089
Po6 0.00023 0.00018 -0.00005
Po7 -0.00015 -0.00018 -0.00031
Po8 -0.00007 -0.00048 0.00058
Po9 0.00018 -0.00102 -0.00005
Po10 -0.00011 0.00009 -0.00040
Po11 0.00028 -0.00005 0.00036
Po12 -0.00002 -0.00051 -0.00047
Po13 -0.00097 0.00006 -0.00048
Po14 -0.00073 -0.00113 -0.00259
Po15 -0.00966 0.03572 -0.00128
Po16 0.00034 -0.00110 0.00187
Po17 0.00039 0.00071 -0.00166
Po18 0.00039 -0.00145 -0.00082
Po19 -0.00019 0.00019 0.00006
Po20 -0.00004 0.00024 0.00084
Po21 -0.00077 -0.00270 -0.00109
Po22 -0.00014 -0.00054 -0.00067
Po23 -0.00002 -0.00003 0.00014
Po24 0.00041 0.00119 -0.00044

Po15 moved by -0.00014 -0.00190 0.01488; energy -503358.683584
P1 0.00037 0.00000 0.00082
P2 0.00661 0.00734 0.00114
P3 -0.00152 -0.00161 -0.00121
P4 0.00010 0.00003 0.00024
P5 0.00027 0.00014 0.00050
P6 -0.00605 0.00682 0.00277
P7 -0.00094 -0.00886 0.00989
P8 -0.00018 -0.00074 0.00077
Tl1 0.00020 0.00080 0.00069
Tl2 0.00019 -0.00408 0.00172
Tl3 0.00043 0.00026 0.00137
Tl4 -0.00006 -0.00233 -0.00067
Tl5 0.00026 -0.00002 0.00113
Tl6 0.00013 0.00000 -0.00127
Tl7 -0.00062 -0.00031 0.00020
Tl8 -0.00024 -0.00152 -0.00151
Po1 0.00417 -0.00249 0.02787
Po2 0.00009 0.00028 0.00001
Po3 -0.00006 0.00042 0.00182
Po4 -0.00250 -0.00348 0.00202
Po5 -0.00118 0.00140 -0.00135
Po6 -0.00062 0.00044 -0.00054
Po7 -0.00011 0.00018 0.00051
Po8 0.00019 -0.00017 0.00000
Po9 0.00015 0.00028 -0.00057
Po10 -0.00022 0.00022 -0.00042
Po11 -0.00004 -0.00146 0.00037
Po12 0.00047 0.00113 0.00007
Po13 -0.00469 -0.00058 0.00213
Po14 0.00050 0.00656 0.00359
Po15 0.00377 0.00718 -0.04928
Po16 0.00029 -0.00308 0.00320
Po17 0.00125 0.00188 -0.00374
Po18 -0.00017 0.00127 0.00015
Po19 -0.00018 -0.00198 0.00036
Po20 -0.00042 -0.00334 -0.00088
Po21 -0.00018 -0.00096 -0.00085
Po22 -0.00007 -0.00034 -0.00083
Po23 0.00016 0.00041 0.00005
Po24 0.00047 0.00032 -0.00024

Po15 moved by 0.00014 0.00190 -0.01488; energy -503358.683508
P1 -0.00036 -0.00025 0.00053
P2 -0.00695 -0.00820 -0.00064
P3 0.00166 0.00105 0.00164
P4 0.00020 -0.00080 -0.00069
P5 0.00080 -0.00031 0.00028
P6 0.00621 -0.00729 -0.00251
P7 0.00093 0.00915 -0.01091
P8 -0.00008 0.00052 -0.00050
Tl1 -0.00026 -0.00047 -0.00026
Tl2 -0.00026 0.00435 -0.00145
Tl3 -0.00036 -0.00004 -0.00099
Tl4 -0.00045 0.00237 0.00068
Tl5 0.00010 -0.00021 -0.00148
Tl6 -0.00009 -0.00005 0.00092
Tl7 -0.00033 0.00053 -0.00065
Tl8 0.00090 0.00122 0.00141
Po1 -0.00395 0.00207 -0.02580
Po2 -0.00003 -0.00044 0.00003
Po3 -0.00018 -0.00042 -0.00239
Po4 0.00284 0.00376 -0.00272
Po5 0.00040 -0.00193 0.00149
Po6 0.00061 -0.00055 0.00119
Po7 -0.00010 -0.00023 -0.00047
Po8 -0.00006 -0.00034 -0.00026
Po9 -0.00031 0.00050 0.00062
Po10 -0.00003 0.00028 -0.00014
Po11 0.00035 0.00086 -0.00029
Po12 -0.00047 -0.00073 -0.00027
Po13 0.00470 0.00114 -0.00205
Po14 -0.00046 -0.00639 -0.00298
Po15 -0.00410 -0.00752 0.04765
Po16 -0.00022 0.00329 -0.00381
Po17 -0.00076 -0.00180 0.00393
Po18 0.00001 -0.00119 -0.00024
Po19 -0.00004 0.00194 -0.00033
Po20 0.00023 0.00336 0.00091
Po21 0.00037 0.00140 0.00067
Po22 0.00011 0.00038 0.00059
Po23 -0.00005 -0.00049 -0.00013
Po24 -0.00051 0.00147 -0.00052

Po16 moved by 0.01500 0.00008 0.00007; energy -503358.683320
P1 -0.00023 -0.00030 0.00085
P2 -0.00194 -0.00033 0.00242
P3 0.00090 -0.00256 0.00553
P4 0.00018 -0.00053 -0.00053
P5 0.00082 -0.00069 0.00043
P6 0.00701 -0.00013 -0.00062
P7 0.00163 0.00039 -0.00393
P8 -0.00006 -0.00012 0.00011
Tl1 0.00086 -0.00063 0.00004
Tl2 0.00085 -0.00128 0.00019
Tl3 0.00019 -0.00077 -0.00043
Tl4 -0.00036 0.00015 -0.00001
Tl5 0.00029 0.00061 -0.00009
Tl6 0.00011 -0.00012 -0.00010
Tl7 -0.00007 0.00482 0.00064
Tl8 0.00033 -0.00013 -0.00012
Po1 -0.00004 -0.00007 0.00000
Po2 0.00007 -0.00019 -0.00005
Po3 0.00009 0.00096 -0.00285
Po4 0.06456 0.00204 -0.00146
Po5 0.00006 -0.00165 0.00138
Po6 0.00043 0.00017 0.00020
Po7 -0.00015 0.00000 0.00003
Po8 0.00014 0.00005 -0.00013
Po9 -0.00011 0.00033 0.00001
Po10 -0.00012 0.00015 -0.00055
Po11 0.00002 -0.00040 0.00031
Po12 -0.00048 0.00006 -0.00025
Po13 0.00004 -0.00012 0.00174
Po14 -0.00009 0.00012 0.00043
Po15 -0.00004 -0.00043 -0.00008
Po16 -0.08063 -0.00139 0.00083
Po17 0.00529 0.00003 -0.00279
Po18 -0.00081 0.00111 0.00036
Po19 -0.00008 -0.00008 0.00004
Po20 -0.00022 -0.00003 0.00000
Po21 0.00014 0.00026 -0.00015
Po22 0.00005 -0.00010 -0.00014
Po23 0.00035 -0.00031 -0.00005
Po24 0.00101 0.00110 -0.00115

Po16 moved by -0.01500 -0.00008 -0.00007; energy -503358.683288
P1 0.00023 0.00008 0.00055
P2 0.00168 -0.00061 -0.00144
P3 -0.00081 0.00206 -0.00525
P4 0.00013 -0.00021 0.00004
P5 0.00026 0.00053 0.00037
P6 -0.00703 -0.00037 0.00129
P7 -0.00147 -0.00042 0.00409
P8 -0.00019 -0.00005 0.00012
Tl1 -0.00091 0.00072 0.00039
Tl2 -0.00093 0.00175 0.00023
Tl3 -0.00011 0.00094 0.00074
Tl4 -0.00013 -0.00015 0.00006
Tl5 0.00007 -0.00083 -0.00028
Tl6 -0.00009 0.00006 -0.00024
Tl7 -0.00087 -0.00430 -0.00115
Tl8 0.00035 -0.00015 0.00000
Po1 0.00001 -0.00001 -0.00001
Po2 -0.00005 0.00000 0.00009
Po3 -0.00027 -0.00108 0.00234
Po4 -0.06418 -0.00159 0.00072
Po5 -0.00097 0.00129 -0.00167
Po6 -0.00045 -0.00038 0.00041
Po7 -0.00006 -0.00003 -0.00002
Po8 -0.00003 -0.00050 -0.00010
Po9 -0.00005 0.00046 0.00007
Po10 -0.00013 0.00034 -0.00004
Po11 0.00029 -0.00010 -0.00025
Po12 0.00046 0.00029 0.00010
Po13 -0.00006 0.00068 -0.00165
Po14 0.00016 -0.00004 0.00011
Po15 -0.00015 0.00018 -0.00052
Po16 0.08067 0.00127 -0.00154
Po17 -0.00459 0.00003 0.00277
Po18 0.00065 -0.00113 -0.00051
Po19 -0.00015 0.00002 -0.00004
Po20 0.00002 0.00005 0.00001
Po21 0.00003 0.00015 -0.00001
Po22 -0.00002 0.00011 -0.00012
Po23 -0.00025 0.00022 -0.00001
Po24 -0.00106 0.00072 0.00040

Po16 moved by -0.00355 0.01457 0.00023; energy -503358.683737
P1 -0.00011 0.00019 0.00054
P2 0.00050 0.00045 0.00050
P3 -0.00171 -0.00075 0.00195
P4 0.00010 -0.00028 -0.00018
P5 0.00058 0.00054 0.00076
P6 -0.00088 0.01000 -0.00560
P7 0.00056 -0.00201 0.00530
P8 -0.00032 0.00073 0.00075
Tl1 -0.00118 -0.00061 0.00042
Tl2 -0.00151 0.00260 0.00057
Tl3 -0.00009 0.00044 0.00049
Tl4 -0.00014 -0.00041 -0.00030
Tl5 0.00007 -0.00037 0.00021
Tl6 -0.00002 -0.00019 -0.00035
Tl7 0.00309 0.00873 0.00298
Tl8 0.00041 0.00007 -0.00019
Po1 -0.00013 -0.00010 0.00175
Po2 0.00017 -0.00029 0.00003
Po3 0.00011 0.00043 -0.00221
Po4 -0.01256 0.00209 -0.00206
Po5 -0.00253 -0.00022 0.00022
Po6 0.00016 -0.00021 0.00036
Po7 0.00002 -0.00029 0.00015
Po8 -0.00054 -0.00039 0.00100
Po9 -0.00017 0.00065 -0.00013
Po10 -0.00076 0.00347 -0.00014
Po11 0.00102 -0.00086 0.00033
Po12 0.00012 0.00064 -0.00183
Po13 0.00027 0.00066 0.00131
Po14 -0.00013 -0.00041 0.00025
Po15 -0.00157 0.00083 -0.00334
Po16 0.01801 -0.03225 0.00149
Po17 0.00008 0.00604 -0.00461
Po18 0.00019 -0.00084 -0.00149
Po19 -0.00020 -0.00010 0.00000
Po20 0.00019 0.00031 0.00054
Po21 0.00020 0.00046 -0.00009
Po22 -0.00041 0.00049 0.00030
Po23 -0.00001 -0.00002 0.00050
Po24 -0.00089 0.00078 -0.00008

Po16 moved by 0.00355 -0.01457 -0.00023; energy -503358.683562
P1 0.00011 -0.00042 0.00083
P2 -0.00076 -0.00127 0.00016
P3 0.00177 0.00016 -0.00166
P4 0.00019 -0.00046 -0.00031
P5 0.00051 -0.00070 0.00005
P6 0.00099 -0.01041 0.00615
P7 -0.00039 0.00193 -0.00521
P8 0.00006 -0.00091 -0.00050
Tl1 0.00120 0.00075 0.00002
Tl2 0.00131 -0.00211 -0.00015
Tl3 0.00018 -0.00034 -0.00019
Tl4 -0.00034 0.00041 0.00034
Tl5 0.00030 0.00016 -0.00059
Tl6 0.00004 0.00013 0.00001
Tl7 -0.00379 -0.00792 -0.00343
Tl8 0.00027 -0.00034 0.00008
Po1 0.00009 0.00003 -0.00178
Po2 -0.00014 0.00008 0.00002
Po3 -0.00031 -0.00053 0.00165
Po4 0.01273 -0.00186 0.00145
Po5 0.00172 -0.00028 -0.00025
Po6 -0.00018 0.00006 0.00027
Po7 -0.00022 0.00026 -0.00013
Po8 0.00066 -0.00004 -0.00123
Po9 0.00001 0.00013 0.00020
Po10 0.00051 -0.00300 -0.00045
Po11 -0.00071 0.00034 -0.00026
Po12 -0.00016 -0.00023 0.00169
Po13 -0.00028 -0.00011 -0.00123
Po14 0.00018 0.00047 0.00029
Po15 0.00139 -0.00106 0.00271
Po16 -0.01795 0.03194 -0.00214
Po17 0.00042 -0.00588 0.00462
Po18 -0.00036 0.00084 0.00141
Po19 -0.00002 0.00004 0.00001
Po20 -0.00039 -0.00027 -0.00051
Po21 -0.00002 -0.00004 -0.00006
Po22 0.00043 -0.00048 -0.00056
Po23 0.00014 -0.00012 -0.00056
Po24 0.00082 0.00103 -0.00069

Po16 moved by -0.00014 -0.00190 0.01488; energy -503358.683516
P1 -0.00003 0.00026 0.00071
P2 0.00153 -0.00176 -0.00214
P3 0.00665 0.00669 0.00218
P4 -0.00023 0.00040 -0.00056
P5 0.00093 0.00331 0.00087
P6 -0.00353 -0.00920 0.02110
P7 -0.00547 0.00569 0.00082
P8 0.00012 0.00050 0.00000
Tl1 -0.00004 0.00009 0.00016
Tl2 -0.00114 0.00153 0.00003
Tl3 -0.00032 0.00337 0.00119
Tl4 -0.00021 0.00022 0.00022
Tl5 -0.00013 -0.00300 -0.00100
Tl6 -0.00005 0.00010 -0.00013
Tl7 -0.00069 -0.00177 -0.00243
Tl8 0.00017 -0.00022 0.00043
Po1 0.00080 0.00081 -0.00291
Po2 -0.00004 -0.00025 0.00036
Po3 -0.00043 -0.00176 0.00402
Po4 -0.00267 -0.00006 0.00473
Po5 0.00570 0.00038 -0.00093
Po6 -0.00043 -0.00038 0.00024
Po7 -0.00003 0.00007 -0.00065
Po8 -0.00045 -0.00034 0.00052
Po9 -0.00006 0.00031 0.00055
Po10 -0.00024 -0.00021 -0.00057
Po11 -0.00012 0.00045 -0.00013
Po12 -0.00047 0.00062 0.00078
Po13 -0.00091 0.00082 -0.00353
Po14 0.00003 -0.00020 0.00037
Po15 0.00235 -0.00197 0.00335
Po16 0.00228 0.00710 -0.04548
Po17 -0.00323 -0.00380 0.01984
Po18 -0.00054 -0.00813 -0.00226
Po19 -0.00018 -0.00007 -0.00014
Po20 0.00025 -0.00017 0.00040
Po21 0.00013 0.00015 0.00010
Po22 0.00025 -0.00054 -0.00045
Po23 0.00004 0.00036 0.00025
Po24 0.00044 0.00059 0.00017

Po16 moved by 0.00014 0.00190 -0.01488; energy -503358.683633
P1 0.00004 -0.00051 0.00065
P2 -0.00175 0.00100 0.00274
P3 -0.00642 -0.00726 -0.00155
P4 0.00054 -0.00116 0.00013
P5 0.00015 -0.00351 -0.00010
P6 0.00342 0.00832 -0.01908
P7 0.00552 -0.00578 -0.00045
P8 -0.00038 -0.00070 0.00026
Tl1 -0.00003 0.00021 0.00027
Tl2 0.00103 -0.00122 0.00027
Tl3 0.00041 -0.00322 -0.00089
Tl4 -0.00028 -0.00023 -0.00017
Tl5 0.00050 0.00278 0.00060
Tl6 0.00008 -0.00018 -0.00022
Tl7 -0.00026 0.00201 0.00198
Tl8 0.00050 -0.00004 -0.00052
Po1 -0.00080 -0.00090 0.00281
Po2 0.00009 0.00004 -0.00031
Po3 0.00023 0.00172 -0.00470
Po4 0.00293 0.00030 -0.00547
Po5 -0.00657 -0.00092 0.00105
Po6 0.00042 0.00026 0.00040
Po7 -0.00017 -0.00009 0.00066
Po8 0.00057 -0.00007 -0.00080
Po9 -0.00010 0.00047 -0.00047
Po10 0.00000 0.00067 0.00000
Po11 0.00043 -0.00102 0.00018
Po12 0.00045 -0.00022 -0.00097
Po13 0.00086 -0.00030 0.00362
Po14 0.00001 0.00022 0.00018
Po15 -0.00255 0.00178 -0.00404
Po16 -0.00230 -0.00717 0.04489
Po17 0.00410 0.00464 -0.02146
Po18 0.00039 0.00824 0.00217
Po19 -0.00004 0.00002 0.00015
Po20 -0.00044 0.00023 -0.00039
Po21 0.00005 0.00026 -0.00024
Po22 -0.00021 0.00058 0.00022
Po23 0.00006 -0.00045 -0.00035
Po24 -0.00046 0.00119 -0.00098

Po17 moved by 0.01500 0.00008 0.00007; energy -503358.683565
P1 -0.00001 0.00018 0.00069
P2 -0.00030 0.00012 -0.00199
P3 -0.00035 0.00031 0.00011
P4 0.00011 0.00001 -0.00003
P5 0.00059 0.00031 0.00044
P6 -0.00151 0.00063 -0.00132
P7 0.00042 0.00041 0.00007
P8 -0.00014 -0.00033 -0.00006
Tl1 -0.00008 0.00057 0.00039
Tl2 -0.00025 -0.00002 0.00021
Tl3 -0.00038 -0.00123 0.00034
Tl4 -0.00025 0.00000 0.00002
Tl5 -0.00012 0.00051 -0.00087
Tl6 -0.00003 -0.00004 -0.00030
Tl7 -0.00065 0.00029 0.00062
Tl8 0.00026 -0.00011 0.00003
Po1 -0.00047 -0.00001 0.00048
Po2 0.00058 0.00001 0.00040
Po3 0.00020 -0.00003 -0.00003
Po4 0.00165 -0.00205 0.00543
Po5 0.03576 -0.00085 0.00094
Po6 0.00019 -0.00046 0.00010
Po7 0.00017 -0.00024 0.00017
Po8 0.00028 -0.00140 -0.00058
Po9 -0.00012 0.00052 -0.00004
Po10 -0.00032 0.00016 -0.00033
Po11 0.00028 0.00043 -0.00018
Po12 0.00334 -0.00212 -0.00155
Po13 0.00012 0.00021 -0.00182
Po14 -0.00029 -0.00025 0.00086
Po15 -0.00008 -0.00028 0.00063
Po16 0.00492 0.00116 -0.00361
Po17 -0.04324 0.00292 0.00153
Po18 -0.00045 -0.00099 -0.00034
Po19 -0.00044 0.00035 -0.00005
Po20 0.00022 0.00142 0.00067
Po21 0.00009 0.00004 -0.00013
Po22 0.00009 0.00018 -0.00004
Po23 0.00015 -0.00061 -0.00016
Po24 0.00005 0.00024 -0.00062

Po17 moved by -0.01500 -0.00008 -0.00007; energy -503358.683607
P1 0.00001 -0.00039 0.00069
P2 0.00009 -0.00091 0.00250
P3 0.00045 -0.00084 0.00021
P4 0.00020 -0.00077 -0.00045
P5 0.00050 -0.00046 0.00036
P6 0.00158 -0.00103 0.00173
P7 -0.00025 -0.00043 0.00012
P8 -0.00012 0.00016 0.00032
Tl1 0.00001 -0.00027 0.00005
Tl2 0.00018 0.00030 0.00007
Tl3 0.00045 0.00138 0.00005
Tl4 -0.00024 0.00000 0.00002
Tl5 0.00049 -0.00069 0.00051
Tl6 0.00005 -0.00001 -0.00005
Tl7 -0.00031 -0.00003 -0.00103
Tl8 0.00042 -0.00018 -0.00014
Po1 0.00046 -0.00007 -0.00056
Po2 -0.00054 -0.00021 -0.00036
Po3 -0.00040 -0.00007 -0.00057
Po4 -0.00130 0.00213 -0.00550
Po5 -0.03678 0.00076 -0.00110
Po6 -0.00021 0.00027 0.00052
Po7 -0.00038 0.00023 -0.00015
Po8 -0.00016 0.00094 0.00031
Po9 -0.00004 0.00025 0.00011
Po10 0.00007 0.00031 -0.00024
Po11 0.00004 -0.00094 0.00020
Po12 -0.00334 0.00268 0.00145
Po13 -0.00016 0.00034 0.00185
Po14 0.00033 0.00032 -0.00029
Po15 -0.00012 0.00003 -0.00134
Po16 -0.00496 -0.00102 0.00324
Po17 0.04402 -0.00321 -0.00176
Po18 0.00030 0.00099 0.00020
Po19 0.00021 -0.00041 0.00006
Po20 -0.00041 -0.00139 -0.00068
Po21 0.00009 0.00036 -0.00004
Po22 -0.00004 -0.00021 -0.00017
Po23 -0.00005 0.00053 0.00008
Po24 -0.00010 0.00156 -0.00017

Po17 moved by -0.00355 0.01457 0.00023; energy -503358.683430
P1 -0.00008 -0.00025 0.00085
P2 -0.00018 -0.00028 0.00059
P3 0.00080 0.00081 -0.00128
P4 -0.00004 -0.00069 -0.00077
P5 0.00086 0.00024 0.00066
P6 0.00094 -0.00110 -0.00405
P7 -0.00064 0.00050 -0.00176
P8 -0.00009 0.00044 0.00040
Tl1 0.00029 -0.00040 0.00026
Tl2 0.00016 -0.00006 -0.00106
Tl3 -0.00114 0.02166 0.00455
Tl4 -0.00038 0.00005 -0.00016
Tl5 0.00093 0.00797 -0.00198
Tl6 0.00004 -0.00001 -0.00044
Tl7 -0.00048 0.00028 0.00019
Tl8 0.00034 -0.00023 0.00000
Po1 0.00040 0.00013 -0.00090
Po2 0.00014 -0.00034 -0.00013
Po3 -0.00018 -0.00059 0.00117
Po4 -0.00101 0.00088 -0.00107
Po5 -0.01029 0.00538 0.00094
Po6 -0.00015 -0.00028 0.00029
Po7 -0.00013 -0.00053 0.00034
Po8 -0.00002 0.00079 -0.00043
Po9 -0.00014 0.00049 -0.00011
Po10 -0.00045 0.00169 -0.00094
Po11 -0.00001 -0.00010 -0.00052
Po12 -0.00273 -0.00094 -0.00032
Po13 -0.00048 0.00055 -0.00077
Po14 -0.00033 -0.00008 0.00012
Po15 0.00067 -0.00055 0.00113
Po16 -0.00121 0.00570 -0.00241
Po17 0.01387 -0.04511 0.00282
Po18 -0.00025 -0.00150 0.00020
Po19 -0.00005 -0.00031 0.00039
Po20 0.00001 0.00100 -0.00010
Po21 0.00029 0.00025 -0.00026
Po22 0.00035 0.00027 0.00055
Po23 0.00009 0.00328 0.00203
Po24 0.00026 0.00101 0.00208

Po17 moved by 0.00355 -0.01457 -0.00023; energy -503358.683696
P1 0.00008 0.00000 0.00052
P2 -0.00007 -0.00052 0.00004
P3 -0.00067 -0.00135 0.00165
P4 0.00033 -0.00005 0.00029
P5 0.00022 -0.00039 0.00014
P6 -0.00088 0.00074 0.00443
P7 0.00078 -0.00056 0.00192
P8 -0.00016 -0.00062 -0.00015
Tl1 -0.00036 0.00070 0.00017
Tl2 -0.00024 0.00036 0.00136
Tl3 0.00125 -0.02278 -0.00434
Tl4 -0.00011 -0.00007 0.00020
Tl5 -0.00050 -0.00766 0.00153
Tl6 -0.00001 -0.00005 0.00009
Tl7 -0.00047 0.00003 -0.00057
Tl8 0.00034 -0.00004 -0.00012
Po1 -0.00044 -0.00020 0.00082
Po2 -0.00009 0.00014 0.00017
Po3 -0.00002 0.00050 -0.00175
Po4 0.00133 -0.00059 0.00040
Po5 0.00931 -0.00599 -0.00091
Po6 0.00014 0.00016 0.00034
Po7 -0.00008 0.00049 -0.00034
Po8 0.00013 -0.00126 0.00021
Po9 -0.00002 0.00029 0.00018
Po10 0.00021 -0.00119 0.00038
Po11 0.00031 -0.00027 0.00054
Po12 0.00269 0.00148 0.00018
Po13 0.00047 0.00002 0.00082
Po14 0.00036 0.00015 0.00041
Po15 -0.00086 0.00033 -0.00178
Po16 0.00125 -0.00562 0.00204
Po17 -0.01323 0.04581 -0.00265
Po18 0.00010 0.00151 -0.00034
Po19 -0.00019 0.00024 -0.00039
Po20 -0.00020 -0.00097 0.00015
Po21 -0.00011 0.00017 0.00012
Po22 -0.00030 -0.00026 -0.00077
Po23 0.00001 -0.00340 -0.00211
Po24 -0.00031 0.00075 -0.00282

Po17 moved by -0.00014 -0.00190 0.01488; energy -503358.683641
P1 0.00015 -0.00034 0.00048
P2 -0.00007 0.00025 0.00021
P3 -0.00110 -0.00325 0.00288
P4 0.00050 -0.00127 0.00010
P5 0.00012 -0.00244 -0.00014
P6 -0.00149 -0.00461 0.00993
P7 0.00109 -0.00210 0.00398
P8 -0.00019 -0.00060 0.00036
Tl1 -0.00007 0.00024 0.00035
Tl2 0.00018 0.00012 0.00022
Tl3 0.00027 -0.00190 -0.00111
Tl4 -0.00045 -0.00013 -0.00011
Tl5 0.00018 0.00053 0.00003
Tl6 0.00014 -0.00004 -0.00033
Tl7 0.00005 0.00222 0.00213
Tl8 0.00047 -0.00008 -0.00046
Po1 0.00051 -0.00075 0.00440
Po2 0.00052 -0.00022 -0.00037
Po3 0.00018 0.00147 -0.00339
Po4 0.00265 -0.00036 -0.00135
Po5 -0.00029 -0.00150 0.00343
Po6 -0.00002 0.00024 0.00059
Po7 -0.00019 -0.00040 0.00054
Po8 0.00012 0.00072 0.00108
Po9 -0.00001 0.00061 -0.00024
Po10 0.00009 0.00042 0.00000
Po11 0.00007 -0.00013 -0.00019
Po12 0.00031 0.00033 0.00000
Po13 -0.00078 -0.00013 0.00459
Po14 -0.00026 -0.00073 0.00031
Po15 -0.00189 0.00138 -0.00421
Po16 -0.00298 -0.00676 0.02092
Po17 0.00218 0.01020 -0.04735
Po18 0.00057 0.00588 0.00144
Po19 0.00001 -0.00001 0.00007
Po20 -0.00026 0.00156 0.00118
Po21 0.00008 0.00045 -0.00004
Po22 -0.00020 0.00050 -0.00007
Po23 -0.00014 -0.00087 -0.00066
Po24 -0.00004 0.00150 0.00085

Po17 moved by 0.00014 0.00190 -0.01488; energy -503358.683476
P1 -0.00014 0.00010 0.00089
P2 -0.00016 -0.00107 0.00043
P3 0.00113 0.00266 -0.00262
P4 -0.00020 0.00051 -0.00059
P5 0.00096 0.00225 0.00094
P6 0.00149 0.00420 -0.00905
P7 -0.00085 0.00198 -0.00388
P8 -0.00007 0.00043 -0.00011
Tl1 0.00000 0.00003 0.00008
Tl2 -0.00024 0.00018 0.00008
Tl3 -0.00019 0.00214 0.00147
Tl4 -0.00004 0.00012 0.00016
Tl5 0.00019 -0.00074 -0.00039
Tl6 -0.00011 -0.00003 -0.00002
Tl7 -0.00099 -0.00182 -0.00251
Tl8 0.00021 -0.00019 0.00036
Po1 -0.00058 0.00067 -0.00455
Po2 -0.00049 0.00002 0.00040
Po3 -0.00036 -0.00156 0.00281
Po4 -0.00229 0.00058 0.00071
Po5 -0.00048 0.00090 -0.00328
Po6 0.00000 -0.00040 0.00005
Po7 -0.00002 0.00037 -0.00054
Po8 -0.00001 -0.00118 -0.00136
Po9 -0.00014 0.00017 0.00032
Po10 -0.00033 0.00007 -0.00057
Po11 0.00023 -0.00043 0.00026
Po12 -0.00030 0.00002 -0.00017
Po13 0.00080 0.00068 -0.00460
Po14 0.00031 0.00082 0.00021
Po15 0.00169 -0.00160 0.00361
Po16 0.00276 0.00626 -0.01981
Po17 -0.00148 -0.00930 0.04546
Po18 -0.00072 -0.00585 -0.00154
Po19 -0.00023 -0.00005 -0.00007
Po20 0.00006 -0.00153 -0.00119
Po21 0.00010 -0.00004 -0.00011
Po22 0.00024 -0.00049 -0.00020
Po23 0.00023 0.00081 0.00059
Po24 0.00000 0.00032 -0.00159

Po18 moved by 0.01500 0.00008 0.00007; energy -503358.683449
P1 -0.00537 -0.00087 0.00008
P2 -0.00482 -0.00047 -0.00022
P3 0.00104 0.00472 -0.00091
P4 0.00112 0.00485 -0.00139
P5 0.00949 0.00185 -0.00026
P6 0.00836 0.00107 -0.00079
P7 0.00147 -0.00537 0.00208
P8 0.00140 -0.00590 0.00132
Tl1 0.00019 0.00016 0.00005
Tl2 0.00020 0.00106 -0.00017
Tl3 0.00000 0.00004 0.00022
Tl4 -0.00023 0.00060 -0.00026
Tl5 0.00014 -0.00005 -0.00006
Tl6 -0.00006 0.00009 -0.00021
Tl7 -0.00049 0.00028 -0.00034
Tl8 0.00093 -0.00020 -0.00089
Po1 -0.00006 0.00003 -0.00003
Po2 0.00001 -0.00001 -0.00005
Po3 0.00052 -0.00017 0.00002
Po4 0.00052 0.00005 -0.00059
Po5 0.00008 -0.00041 -0.00023
Po6 0.05047 -0.00128 -0.00040
Po7 -0.00032 0.00020 0.00075
Po8 0.00023 -0.00031 -0.00048
Po9 -0.00088 0.00029 -0.00070
Po10 0.00001 0.00023 0.00010
Po11 0.00024 -0.00016 0.00012
Po12 0.00016 0.00042 -0.00008
Po13 0.00014 0.00019 -0.00007
Po14 0.00004 0.00000 0.00021
Po15 0.00001 -0.00054 -0.00046
Po16 -0.00068 0.00023 -0.00088
Po17 -0.00014 -0.00025 0.00076
Po18 -0.06520 0.00120 0.00323
Po19 0.00023 0.00004 -0.00020
Po20 -0.00022 -0.00018 -0.00010
Po21 0.00044 0.00043 0.00007
Po22 -0.00010 -0.00061 -0.00012
Po23 -0.00009 0.00019 -0.00012
Po24 0.00121 -0.00146 0.00109

Po18 moved by -0.01500 -0.00008 -0.00007; energy -503358.683421
P1 0.00538 0.00032 0.00141
P2 0.00456 -0.00004 0.00072
P3 -0.00097 -0.00521 0.00133
P4 -0.00077 -0.00561 0.00088
P5 -0.00855 -0.00222 0.00126
P6 -0.00818 -0.00123 0.00116
P7 -0.00131 0.00524 -0.00183
P8 -0.00167 0.00576 -0.00116
Tl1 -0.00026 0.00016 0.00024
Tl2 -0.00027 -0.00080 0.00041
Tl3 0.00007 0.00017 0.00014
Tl4 -0.00026 -0.00062 0.00031
Tl5 0.00023 -0.00019 -0.00030
Tl6 0.00009 -0.00016 -0.00012
Tl7 -0.00046 -0.00006 -0.00014
Tl8 -0.00030 -0.00010 0.00100
Po1 0.00002 -0.00012 -0.00004
Po2 0.00002 -0.00020 0.00008
Po3 -0.00071 0.00013 -0.00059
Po4 -0.00017 0.00025 -0.00019
Po5 -0.00089 -0.00015 0.00038
Po6 -0.05042 0.00117 0.00084
Po7 0.00011 -0.00023 -0.00075
Po8 -0.00010 -0.00012 0.00021
Po9 0.00073 0.00048 0.00081
Po10 -0.00026 0.00031 -0.00069
Po11 0.00008 -0.00040 0.00001
Po12 -0.00016 -0.00006 -0.00012
Po13 -0.00014 0.00034 0.00015
Po14 0.00001 0.00004 0.00032
Po15 -0.00020 0.00031 -0.00019
Po16 0.00076 0.00003 0.00015
Po17 0.00064 0.00033 -0.00052
Po18 0.06500 -0.00122 -0.00329
Po19 -0.00045 -0.00010 0.00018
Po20 0.00002 0.00023 0.00009
Po21 -0.00027 -0.00001 -0.00017
Po22 0.00016 0.00062 -0.00016
Po23 0.00016 -0.00027 0.00007
Po24 -0.00124 0.00320 -0.00183

Po18 moved by -0.00355 0.01457 0.00023; energy -503358.683522
P1 -0.00035 -0.00106 -0.00175
P2 -0.00080 -0.00107 -0.00224
P3 0.00583 -0.00216 0.00758
P4 0.00678 -0.00196 0.00775
P5 -0.00200 0.02454 -0.00562
P6 -0.00287 0.01830 -0.00620
P7 -0.00328 0.00228 0.00436
P8 -0.00383 0.00218 0.00379
Tl1 -0.00008 -0.00035 0.00025
Tl2 0.00045 0.00168 0.00060
Tl3 -0.00004 -0.00049 -0.00019
Tl4 -0.00038 0.00141 0.00016
Tl5 0.00024 0.00063 -0.00032
Tl6 0.00015 0.00062 -0.00013
Tl7 -0.00011 0.00096 0.00027
Tl8 0.00057 -0.00040 0.00022
Po1 0.00008 0.00006 -0.00116
Po2 0.00007 0.00052 0.00008
Po3 -0.00009 -0.00041 0.00038
Po4 -0.00035 -0.00015 -0.00106
Po5 -0.00030 -0.00063 0.00058
Po6 -0.01180 0.00437 -0.00097
Po7 -0.00028 0.00015 0.00471
Po8 0.00001 -0.00062 -0.00016
Po9 0.00066 -0.00165 -0.00645
Po10 -0.00014 -0.00001 -0.00008
Po11 0.00000 -0.00053 -0.00113
Po12 -0.00001 0.00096 -0.00077
Po13 -0.00025 0.00055 -0.00081
Po14 0.00002 0.00037 0.00033
Po15 -0.00079 0.00130 0.00109
Po16 0.00135 -0.00036 -0.00833
Po17 -0.00065 -0.00172 0.00547
Po18 0.01686 -0.05344 0.00236
Po19 -0.00034 -0.00006 0.00004
Po20 -0.00004 -0.00041 -0.00003
Po21 -0.00015 0.00033 -0.00019
Po22 -0.00027 0.00093 0.00217
Po23 0.00039 0.00016 -0.00057
Po24 -0.00426 0.00518 -0.00399

Po18 moved by 0.00355 -0.01457 -0.00023; energy -503358.683458
P1 0.00037 0.00082 0.00307
P2 0.00050 0.00026 0.00287
P3 -0.00564 0.00167 -0.00720
P4 -0.00656 0.00105 -0.00824
P5 0.00290 -0.02653 0.00673
P6 0.00305 -0.01744 0.00625
P7 0.00333 -0.00214 -0.00422
P8 0.00370 -0.00266 -0.00355
Tl1 0.00003 0.00068 0.00019
Tl2 -0.00051 -0.00140 -0.00030
Tl3 0.00012 0.00069 0.00055
Tl4 -0.00010 -0.00142 -0.00014
Tl5 0.00013 -0.00086 -0.00006
Tl6 -0.00012 -0.00067 -0.00022
Tl7 -0.00085 -0.00073 -0.00071
Tl8 0.00007 0.00011 -0.00032
Po1 -0.00013 -0.00014 0.00110
Po2 -0.00001 -0.00072 -0.00003
Po3 -0.00010 0.00031 -0.00097
Po4 0.00066 0.00042 0.00036
Po5 -0.00050 0.00011 -0.00049
Po6 0.01177 -0.00445 0.00166
Po7 0.00008 -0.00016 -0.00463
Po8 0.00010 0.00019 -0.00010
Po9 -0.00081 0.00237 0.00647
Po10 -0.00010 0.00050 -0.00047
Po11 0.00032 -0.00007 0.00116
Po12 0.00003 -0.00056 0.00057
Po13 0.00025 -0.00001 0.00089
Po14 0.00001 -0.00031 0.00022
Po15 0.00059 -0.00149 -0.00171
Po16 -0.00126 0.00061 0.00764
Po17 0.00114 0.00179 -0.00528
Po18 -0.01693 0.05413 -0.00237
Po19 0.00011 -0.00001 -0.00002
Po20 -0.00015 0.00045 0.00004
Po21 0.00033 0.00010 0.00002
Po22 0.00031 -0.00091 -0.00238
Po23 -0.00029 -0.00026 0.00048
Po24 0.00419 -0.00336 0.00322

Po18 moved by -0.00014 -0.00190 0.01488; energy -503358.683774
P1 0.00065 0.00032 0.00254
P2 0.00072 -0.00026 0.00200
P3 -0.00169 0.00443 -0.00219
P4 -0.00168 0.00486 -0.00203
P5 0.00065 -0.01255 0.01158
P6 -0.00054 -0.01155 0.01291
P7 0.00049 0.00355 -0.00158
P8 -0.00041 0.00497 -0.00031
Tl1 0.00021 0.00010 -0.00044
Tl2 -0.00047 -0.00078 0.00010
Tl3 -0.00001 -0.00007 0.00005
Tl4 -0.00059 -0.00040 0.00034
Tl5 0.00027 0.00001 -0.00028
Tl6 0.00014 0.00004 -0.00020
Tl7 -0.00032 0.00007 -0.00042
Tl8 -0.00025 0.00002 0.00285
Po1 -0.00011 -0.00014 0.00006
Po2 -0.00008 0.00006 0.00003
Po3 -0.00033 0.00059 -0.00026
Po4 0.00022 0.00020 -0.00054
Po5 -0.00042 0.00043 0.00059
Po6 -0.00204 -0.00136 -0.00402
Po7 -0.00013 0.00018 -0.00012
Po8 -0.00033 -0.00031 0.00075
Po9 -0.00008 -0.00185 0.00079
Po10 -0.00023 0.00155 -0.00013
Po11 0.00001 0.00005 -0.00005
Po12 -0.00021 -0.00145 -0.00004
Po13 0.00003 0.00012 -0.00023
Po14 0.00010 0.00010 0.00030
Po15 -0.00029 0.00042 -0.00023
Po16 0.00036 -0.00113 -0.00166
Po17 0.00010 0.00046 0.00087
Po18 0.00371 0.01045 -0.02235
Po19 -0.00008 0.00002 0.00008
Po20 -0.00005 0.00010 -0.00010
Po21 0.00001 -0.00003 -0.00014
Po22 0.00007 0.00167 0.00027
Po23 -0.00005 -0.00013 -0.00025
Po24 0.00263 -0.00277 0.00152

Po18 moved by 0.00014 0.00190 -0.01488; energy -503358.683710
P1 -0.00065 -0.00051 -0.00122
P2 -0.00097 -0.00055 -0.00141
P3 0.00177 -0.00507 0.00253
P4 0.00201 -0.00561 0.00158
P5 0.00043 0.01235 -0.01094
P6 0.00061 0.01139 -0.01250
P7 -0.00033 -0.00371 0.00171
P8 0.00012 -0.00515 0.00059
Tl1 -0.00027 0.00023 0.00084
Tl2 0.00041 0.00103 0.00017
Tl3 0.00009 0.00029 0.00030
Tl4 0.00009 0.00039 -0.00031
Tl5 0.00010 -0.00025 -0.00008
Tl6 -0.00011 -0.00010 -0.00014
Tl7 -0.00064 0.00015 -0.00003
Tl8 0.00080 -0.00031 -0.00280
Po1 0.00006 0.00004 -0.00011
Po2 0.00012 -0.00027 0.00001
Po3 0.00015 -0.00067 -0.00033
Po4 0.00011 0.00011 -0.00014
Po5 -0.00039 -0.00096 -0.00050
Po6 0.00204 0.00128 0.00530
Po7 -0.00008 -0.00020 0.00011
Po8 0.00043 -0.00012 -0.00099
Po9 -0.00008 0.00260 -0.00064
Po10 -0.00004 -0.00106 -0.00045
Po11 0.00031 -0.00063 0.00012
Po12 0.00022 0.00184 -0.00016
Po13 -0.00004 0.00041 0.00031
Po14 -0.00006 -0.00005 0.00023
Po15 0.00009 -0.00066 -0.00045
Po16 -0.00026 0.00142 0.00100
Po17 0.00040 -0.00039 -0.00070
Po18 -0.00377 -0.01053 0.02174
Po19 -0.00014 -0.00008 -0.00007
Po20 -0.00015 -0.00006 0.00009
Po21 0.00017 0.00045 -0.00001
Po22 -0.00001 -0.00166 -0.00051
Po23 0.00014 0.00003 0.00017
Po24 -0.00268 0.00458 -0.00229

Po19 moved by 0.01500 0.00008 0.00007; energy -503358.683452
P1 -0.00073 -0.00018 -0.00011
P2 -0.00009 -0.00042 0.00054
P3 -0.00003 -0.00061 -0.00020
P4 0.00008 -0.00036 -0.00030
P5 -0.00022 0.00012 -0.00070
P6 0.00011 -0.00013 0.00036
P7 0.00009 0.00044 0.00017
P8 -0.00040 -0.00016 -0.00025
Tl1 -0.00007 0.00019 0.00028
Tl2 0.00001 0.00007 0.00019
Tl3 0.00005 -0.00023 -0.00027
Tl4 -0.00028 -0.00027 0.00006
Tl5 0.00017 -0.00063 0.00012
Tl6 0.00006 -0.00038 -0.00032
Tl7 -0.00039 0.00024 -0.00031
Tl8 0.00042 -0.00008 -0.00001
Po1 -0.00002 0.00109 -0.00001
Po2 -0.00119 0.00034 -0.00018
Po3 -0.00017 -0.00022 -0.00033
Po4 0.00011 0.00017 -0.00039
Po5 -0.00022 -0.00055 -0.00022
Po6 -0.00048 -0.00011 0.00012
Po7 0.05634 0.00103 0.00026
Po8 0.00282 -0.00105 -0.00003
Po9 0.00023 0.00035 0.00352
Po10 -0.00025 0.00008 0.00078
Po11 0.00000 -0.00047 -0.00092
Po12 -0.00019 0.00073 0.00015
Po13 -0.00001 0.00049 0.00015
Po14 0.00364 -0.00142 0.00004
Po15 -0.00009 -0.00002 -0.00044
Po16 0.00008 0.00004 -0.00041
Po17 -0.00006 0.00004 0.00022
Po18 0.00027 -0.00009 -0.00003
Po19 -0.06462 -0.00007 0.00190
Po20 -0.00070 -0.00051 0.00004
Po21 0.00574 0.00072 -0.00328
Po22 0.00005 0.00004 -0.00072
Po23 -0.00012 0.00031 0.00090
Po24 0.00005 0.00144 -0.00034

Po19 moved by -0.01500 -0.00008 -0.00007; energy -503358.683410
P1 0.00069 -0.00008 0.00157
P2 -0.00016 -0.00039 0.00007
P3 0.00014 0.00003 0.00061
P4 0.00019 -0.00046 -0.00014
P5 0.00127 -0.00030 0.00167
P6 -0.00005 -0.00031 0.00011
P7 0.00006 -0.00053 0.00001
P8 0.00015 -0.00007 0.00054
Tl1 0.00001 0.00016 0.00016
Tl2 -0.00008 0.00018 0.00009
Tl3 0.00004 0.00047 0.00066
Tl4 -0.00021 0.00029 0.00001
Tl5 0.00019 0.00038 -0.00047
Tl6 -0.00005 0.00036 -0.00008
Tl7 -0.00056 -0.00004 -0.00014
Tl8 0.00025 -0.00024 -0.00011
Po1 -0.00002 -0.00106 0.00000
Po2 0.00135 -0.00074 0.00025
Po3 -0.00003 0.00015 -0.00032
Po4 0.00022 0.00010 -0.00033
Po5 -0.00060 0.00001 0.00036
Po6 0.00047 0.00004 0.00052
Po7 -0.05638 -0.00107 -0.00010
Po8 -0.00270 0.00075 -0.00026
Po9 -0.00041 0.00047 -0.00400
Po10 0.00001 0.00043 -0.00133
Po11 0.00037 -0.00012 0.00098
Po12 0.00019 -0.00039 -0.00038
Po13 0.00003 -0.00008 -0.00004
Po14 -0.00379 0.00134 0.00049
Po15 -0.00012 -0.00019 -0.00030
Po16 0.00001 0.00020 -0.00025
Po17 0.00058 0.00005 -0.00001
Po18 -0.00041 0.00021 -0.00007
Po19 0.06424 0.00000 -0.00184
Po20 0.00050 0.00079 -0.00003
Po21 -0.00545 -0.00033 0.00307
Po22 -0.00002 0.00003 0.00051
Po23 0.00017 -0.00039 -0.00100
Po24 -0.00010 0.00033 -0.00046

Po19 moved by -0.00355 0.01457 0.00023; energy -503358.683546
P1 0.00051 -0.00282 0.00005
P2 -0.00054 -0.00068 0.00025
P3 -0.00010 -0.00032 0.00015
P4 -0.00002 -0.00017 -0.00091
P5 0.00058 -0.00005 0.00050
P6 0.00030 -0.00023 0.00014
P7 0.00032 -0.00028 0.00075
P8 0.00015 0.00003 -0.00032
Tl1 0.00001 -0.00002 0.00026
Tl2 -0.00008 0.00031 0.00006
Tl3 -0.00116 0.00053 0.00125
Tl4 -0.00039 -0.00015 0.00005
Tl5 -0.00124 0.00043 -0.00106
Tl6 -0.00077 0.00017 0.00049
Tl7 -0.00041 0.00024 -0.00030
Tl8 0.00089 -0.00017 -0.00055
Po1 0.00198 0.00673 0.00301
Po2 0.00273 0.01282 0.00042
Po3 0.00009 -0.00002 0.00043
Po4 0.00029 0.00024 -0.00027
Po5 -0.00054 -0.00045 -0.00004
Po6 0.00010 0.00023 0.00065
Po7 -0.01503 -0.00947 -0.00054
Po8 -0.00070 0.00418 0.00076
Po9 -0.00014 0.00040 -0.00116
Po10 0.00034 0.00024 0.00019
Po11 0.00047 -0.00072 -0.00063
Po12 0.00017 0.00048 0.00011
Po13 -0.00084 0.00622 -0.00196
Po14 -0.00168 0.00612 0.00044
Po15 -0.00063 -0.00046 -0.00226
Po16 -0.00001 0.00005 -0.00036
Po17 0.00070 -0.00013 0.00006
Po18 -0.00009 0.00008 0.00000
Po19 0.01537 -0.04260 0.00336
Po20 0.00067 0.01225 0.00005
Po21 -0.00118 0.00636 -0.00198
Po22 -0.00026 -0.00001 0.00041
Po23 -0.00008 -0.00010 -0.00072
Po24 0.00021 0.00075 -0.00071

Po19 moved by 0.00355 -0.01457 -0.00023; energy -503358.683605
P1 -0.00052 0.00258 0.00136
P2 0.00028 -0.00011 0.00036
P3 0.00020 -0.00028 0.00023
P4 0.00032 -0.00062 0.00048
P5 0.00050 -0.00010 0.00027
P6 -0.00024 -0.00017 0.00032
P7 -0.00018 0.00018 -0.00059
P8 -0.00043 -0.00026 0.00060
Tl1 -0.00007 0.00035 0.00018
Tl2 0.00002 -0.00005 0.00021
Tl3 0.00122 -0.00030 -0.00087
Tl4 -0.00010 0.00011 -0.00004
Tl5 0.00161 -0.00068 0.00070
Tl6 0.00079 -0.00032 -0.00085
Tl7 -0.00055 -0.00002 -0.00016
Tl8 -0.00019 -0.00004 0.00045
Po1 -0.00214 -0.00751 -0.00306
Po2 -0.00264 -0.01318 -0.00043
Po3 -0.00027 -0.00002 -0.00099
Po4 0.00004 0.00005 -0.00044
Po5 -0.00026 -0.00008 0.00013
Po6 -0.00011 -0.00029 0.00000
Po7 0.01478 0.00916 0.00068
Po8 0.00077 -0.00399 -0.00099
Po9 -0.00001 0.00038 0.00120
Po10 -0.00061 0.00027 -0.00078
Po11 -0.00017 0.00012 0.00071
Po12 -0.00018 -0.00011 -0.00032
Po13 0.00097 -0.00499 0.00204
Po14 0.00171 -0.00730 0.00003
Po15 0.00042 0.00024 0.00163
Po16 0.00010 0.00018 -0.00029
Po17 -0.00020 0.00022 0.00011
Po18 -0.00006 0.00002 -0.00010
Po19 -0.01553 0.04309 -0.00326
Po20 -0.00089 -0.01164 -0.00013
Po21 0.00136 -0.00598 0.00173
Po22 0.00031 0.00007 -0.00066
Po23 0.00018 0.00001 0.00065
Po24 -0.00024 0.00102 -0.00005

Po19 moved by -0.00014 -0.00190 0.01488; energy -503358.683396
P1 -0.00325 -0.00186 0.00895
P2 -0.00044 -0.00187 -0.00036
P3 -0.00039 -0.00040 0.00074
P4 0.00081 -0.00341 0.00437
P5 0.00152 0.00051 -0.00002
P6 0.00006 -0.00005 0.00018
P7 0.00029 -0.00098 0.00030
P8 -0.00092 -0.00219 0.00303
Tl1 -0.00001 0.00032 0.00024
Tl2 -0.00005 0.00011 0.00008
Tl3 0.00065 0.00068 -0.00086
Tl4 0.00031 0.00063 0.00082
Tl5 0.00018 -0.00114 -0.00094
Tl6 -0.00043 0.00097 0.00040
Tl7 -0.00055 0.00006 -0.00041
Tl8 -0.00012 -0.00081 0.00066
Po1 -0.00020 -0.00050 -0.00130
Po2 0.00019 0.00029 -0.00026
Po3 -0.00005 0.00004 0.00034
Po4 0.00026 -0.00011 -0.00079
Po5 -0.00052 -0.00001 0.00029
Po6 0.00084 0.00464 0.00111
Po7 0.00008 0.00074 0.00223
Po8 -0.00018 -0.00133 0.00073
Po9 0.00126 -0.00020 0.00224
Po10 -0.00190 0.00283 -0.00328
Po11 -0.00109 -0.00090 0.00479
Po12 -0.00040 -0.00095 0.00013
Po13 -0.00004 -0.00110 -0.00060
Po14 -0.00009 0.00044 0.00272
Po15 0.00003 -0.00011 0.00026
Po16 0.00010 0.00014 -0.00047
Po17 0.00014 0.00045 0.00022
Po18 -0.00028 0.00004 0.00001
Po19 0.00247 0.01021 -0.05889
Po20 0.00006 -0.00240 -0.00014
Po21 -0.00108 -0.00364 0.03316
Po22 0.00096 0.00155 -0.00318
Po23 0.00177 -0.00118 0.00473
Po24 0.00003 0.00049 -0.00118

Po19 moved by 0.00014 0.00190 -0.01488; energy -503358.683512
P1 0.00329 0.00159 -0.00796
P2 0.00019 0.00110 0.00096
P3 0.00050 -0.00019 -0.00035
P4 -0.00060 0.00266 -0.00481
P5 -0.00043 -0.00066 0.00085
P6 0.00000 -0.00036 0.00028
P7 -0.00016 0.00088 -0.00012
P8 0.00074 0.00200 -0.00267
Tl1 -0.00004 0.00001 0.00021
Tl2 -0.00003 0.00015 0.00018
Tl3 -0.00058 -0.00046 0.00125
Tl4 -0.00081 -0.00066 -0.00081
Tl5 0.00019 0.00088 0.00059
Tl6 0.00047 -0.00107 -0.00076
Tl7 -0.00040 0.00017 -0.00005
Tl8 0.00080 0.00056 -0.00078
Po1 0.00015 0.00049 0.00127
Po2 -0.00011 -0.00047 0.00029
Po3 -0.00016 -0.00010 -0.00095
Po4 0.00007 0.00038 0.00005
Po5 -0.00028 -0.00054 -0.00015
Po6 -0.00084 -0.00471 -0.00048
Po7 -0.00028 -0.00080 -0.00224
Po8 0.00030 0.00092 -0.00106
Po9 -0.00143 0.00100 -0.00231
Po10 0.00168 -0.00235 0.00275
Po11 0.00134 0.00033 -0.00468
Po12 0.00040 0.00131 -0.00032
Po13 0.00005 0.00156 0.00070
Po14 0.00008 -0.00041 -0.00221
Po15 -0.00024 -0.00010 -0.00094
Po16 0.00000 0.00010 -0.00019
Po17 0.00036 -0.00036 -0.00001
Po18 0.00013 0.00007 -0.00012
Po19 -0.00295 -0.01061 0.06181
Po20 -0.00026 0.00246 0.00015
Po21 0.00146 0.00435 -0.03587
Po22 -0.00093 -0.00150 0.00290
Po23 -0.00161 0.00112 -0.00479
Po24 -0.00006 0.00126 0.00040

Po20 moved by 0.01500 0.00008 0.00007; energy -503358.683524
P1 0.00002 -0.00020 0.00072
P2 -0.00017 -0.00022 0.00030
P3 0.00004 -0.00038 0.00010
P4 0.00013 -0.00028 -0.00019
P5 0.00058 0.00001 0.00044
P6 0.00007 -0.00014 0.00012
P7 0.00006 -0.00010 0.00015
P8 -0.00011 -0.00014 0.00022
Tl1 -0.00019 0.00060 -0.00042
Tl2 -0.00002 0.00010 0.00005
Tl3 0.00479 -0.00050 0.00956
Tl4 -0.00028 -0.00002 -0.00005
Tl5 0.00013 -0.00023 -0.00021
Tl6 0.00009 -0.00001 -0.00015
Tl7 -0.00051 -0.00001 -0.00020
Tl8 0.00084 0.00011 0.00186
Po1 0.00255 0.00010 0.00022
Po2 -0.00032 0.00089 0.00035
Po3 0.00014 -0.00015 -0.00015
Po4 0.00009 0.00018 -0.00039
Po5 -0.00058 -0.00016 0.00019
Po6 0.00042 -0.00040 0.00147
Po7 0.00454 -0.00054 0.00011
Po8 0.03899 0.00144 -0.00009
Po9 -0.00047 0.00028 -0.00010
Po10 -0.00004 -0.00009 -0.00040
Po11 0.00017 -0.00022 -0.00010
Po12 0.00002 0.00021 -0.00046
Po13 -0.00080 -0.00093 -0.00010
Po14 -0.00006 -0.00009 0.00034
Po15 -0.00032 -0.00023 -0.00069
Po16 -0.00008 0.00038 0.00005
Po17 0.00057 0.00023 -0.00003
Po18 -0.00020 0.00007 0.00000
Po19 -0.00072 0.00055 0.00021
Po20 -0.04974 -0.00062 -0.01192
Po21 0.00001 0.00004 -0.00051
Po22 0.00000 0.00018 -0.00002
Po23 0.00039 -0.00051 0.00013
Po24 -0.00005 0.00077 -0.00031

Po20 moved by -0.01500 -0.00008 -0.00007; energy -503358.683559
P1 -0.00002 -0.00005 0.00065
P2 -0.00008 -0.00057 0.00033
P3 0.00007 -0.00021 0.00030
P4 0.00017 -0.00048 -0.00028
P5 0.00050 -0.00019 0.00037
P6 -0.00001 -0.00027 0.00035
P7 0.00008 0.00000 0.00004
P8 -0.00015 -0.00005 0.00004
Tl1 0.00013 -0.00027 0.00086
Tl2 -0.00004 0.00016 0.00023
Tl3 -0.00467 0.00067 -0.00886
Tl4 -0.00021 0.00001 0.00010
Tl5 0.00023 0.00000 -0.00015
Tl6 -0.00007 -0.00006 -0.00021
Tl7 -0.00044 0.00024 -0.00025
Tl8 -0.00016 -0.00037 -0.00208
Po1 -0.00257 -0.00001 -0.00033
Po2 0.00035 -0.00099 -0.00031
Po3 -0.00035 0.00011 -0.00042
Po4 0.00023 0.00011 -0.00032
Po5 -0.00022 -0.00038 -0.00008
Po6 -0.00043 0.00028 -0.00083
Po7 -0.00473 0.00027 -0.00014
Po8 -0.03914 -0.00184 -0.00012
Po9 0.00031 0.00052 0.00020
Po10 -0.00021 0.00058 -0.00015
Po11 0.00014 -0.00038 0.00015
Po12 -0.00001 0.00020 0.00026
Po13 0.00081 0.00187 0.00009
Po14 0.00010 0.00005 0.00019
Po15 0.00012 0.00000 0.00004
Po16 0.00017 -0.00016 -0.00071
Po17 -0.00008 -0.00016 0.00021
Po18 0.00005 0.00002 -0.00010
Po19 0.00049 -0.00088 -0.00025
Po20 0.04973 0.00059 0.01173
Po21 0.00018 0.00035 0.00039
Po22 0.00004 -0.00015 -0.00020
Po23 -0.00028 0.00043 -0.00022
Po24 0.00000 0.00101 -0.00045

Po20 moved by -0.00355 0.01457 0.00023; energy -503358.683488
P1 -0.00017 -0.00036 0.00115
P2 -0.00039 -0.00079 0.00043
P3 0.00014 -0.00004 -0.00012
P4 0.00032 -0.00014 -0.00048
P5 0.00097 -0.00064 -0.00026
P6 0.00018 -0.00047 0.00036
P7 0.00025 0.00059 0.00048
P8 -0.00028 0.00027 -0.00008
Tl1 0.00017 -0.00011 0.00068
Tl2 -0.00003 0.00032 0.00014
Tl3 -0.00201 0.00123 -0.00382
Tl4 -0.00011 0.00075 0.00019
Tl5 -0.00101 -0.00022 0.00016
Tl6 -0.00077 0.00093 -0.00071
Tl7 -0.00061 0.00004 -0.00027
Tl8 0.00071 -0.00167 -0.00037
Po1 -0.00100 0.00496 0.00170
Po2 0.00230 0.00706 -0.00044
Po3 0.00007 -0.00025 -0.00071
Po4 0.00036 0.00036 -0.00062
Po5 -0.00046 -0.00065 0.00042
Po6 -0.00023 -0.00012 -0.00023
Po7 -0.00043 0.01231 -0.00091
Po8 -0.00906 -0.00805 0.00063
Po9 -0.00074 0.00234 0.00523
Po10 -0.00039 0.00020 -0.00026
Po11 -0.00001 -0.00104 -0.00012
Po12 0.00017 0.00049 -0.00039
Po13 -0.00025 0.00976 0.00004
Po14 0.00057 0.00234 0.00160
Po15 -0.00045 -0.00036 -0.00363
Po16 0.00003 0.00035 -0.00057
Po17 0.00154 0.00130 0.00184
Po18 -0.00024 -0.00044 -0.00005
Po19 -0.00063 0.01172 -0.00092
Po20 0.01114 -0.04320 0.00081
Po21 0.00005 -0.00057 -0.00017
Po22 0.00029 -0.00011 -0.00002
Po23 0.00002 0.00066 -0.00048
Po24 -0.00003 0.00125 -0.00017

Po20 moved by 0.00355 -0.01457 -0.00023; energy -503358.683654
P1 0.00018 0.00012 0.00021
P2 0.00013 0.00001 0.00019
P3 -0.00004 -0.00055 0.00048
P4 -0.00003 -0.00062 0.00002
P5 0.00010 0.00049 0.00104
P6 -0.00013 0.00006 0.00010
P7 -0.00012 -0.00068 -0.00032
P8 0.00002 -0.00047 0.00034
Tl1 -0.00024 0.00043 -0.00024
Tl2 -0.00004 -0.00007 0.00013
Tl3 0.00214 -0.00102 0.00420
Tl4 -0.00038 -0.00078 -0.00015
Tl5 0.00136 -0.00002 -0.00056
Tl6 0.00077 -0.00102 0.00038
Tl7 -0.00035 0.00019 -0.00018
Tl8 -0.00004 0.00141 0.00026
Po1 0.00087 -0.00464 -0.00181
Po2 -0.00229 -0.00774 0.00043
Po3 -0.00026 0.00017 0.00010
Po4 -0.00003 -0.00007 -0.00011
Po5 -0.00035 0.00012 -0.00029
Po6 0.00022 0.00000 0.00088
Po7 0.00028 -0.01413 0.00091
Po8 0.00908 0.00712 -0.00085
Po9 0.00059 -0.00160 -0.00523
Po10 0.00014 0.00030 -0.00030
Po11 0.00033 0.00045 0.00019
Po12 -0.00016 -0.00011 0.00018
Po13 0.00028 -0.00864 0.00007
Po14 -0.00047 -0.00200 -0.00100
Po15 0.00026 0.00015 0.00288
Po16 0.00006 -0.00011 -0.00009
Po17 -0.00103 -0.00119 -0.00163
Po18 0.00010 0.00053 -0.00005
Po19 0.00045 -0.01156 0.00096
Po20 -0.01131 0.04449 -0.00066
Po21 0.00013 0.00099 -0.00001
Po22 -0.00024 0.00015 -0.00020
Po23 0.00007 -0.00075 0.00041
Po24 -0.00001 0.00053 -0.00059

Po20 moved by -0.00014 -0.00190 0.01488; energy -503358.683730
P1 0.00003 -0.00040 0.00055
P2 -0.00015 -0.00015 0.00047
P3 0.00007 -0.00064 0.00017
P4 0.00018 -0.00042 -0.00028
P5 0.00061 -0.00019 0.00022
P6 0.00007 -0.00001 0.00031
P7 0.00019 0.00019 0.00046
P8 -0.00010 -0.00014 0.00003
Tl1 -0.00065 0.00122 -0.00174
Tl2 0.00005 0.00004 0.00005
Tl3 0.00872 -0.00179 0.01683
Tl4 -0.00015 -0.00035 -0.00052
Tl5 0.00042 -0.00002 -0.00015
Tl6 0.00005 -0.00029 0.00018
Tl7 -0.00041 -0.00008 -0.00030
Tl8 0.00207 0.00041 0.00432
Po1 0.00035 0.00125 0.00117
Po2 -0.00052 0.00095 0.00022
Po3 0.00001 -0.00034 -0.00004
Po4 -0.00009 0.00010 -0.00050
Po5 -0.00025 -0.00020 0.00020
Po6 0.00099 -0.00085 0.00323
Po7 -0.00046 -0.00140 0.00240
Po8 0.00019 0.00122 0.00060
Po9 -0.00066 0.00353 0.00161
Po10 0.00007 -0.00015 -0.00034
Po11 0.00012 -0.00007 0.00044
Po12 -0.00033 0.00065 -0.00042
Po13 -0.00012 -0.00253 -0.00020
Po14 -0.00005 -0.00285 -0.00012
Po15 -0.00009 -0.00091 -0.00090
Po16 0.00004 0.00060 0.00016
Po17 0.00074 -0.00012 0.00106
Po18 -0.00014 0.00005 -0.00015
Po19 0.00002 -0.00142 -0.00001
Po20 -0.01135 0.00414 -0.02887
Po21 0.00004 0.00058 -0.00005
Po22 -0.00003 0.00009 -0.00021
Po23 0.00055 -0.00075 0.00037
Po24 -0.00002 0.00104 -0.00016

Po20 moved by 0.00014 0.00190 -0.01488; energy -503358.683667
P1 -0.00002 0.00016 0.00081
P2 -0.00010 -0.00064 0.00015
P3 0.00005 0.00006 0.00021
P4 0.00011 -0.00035 -0.00019
P5 0.00048 0.00000 0.00059
P6 -0.00001 -0.00039 0.00015
P7 -0.00005 -0.00029 -0.00029
P8 -0.00016 -0.00005 0.00022
Tl1 0.00057 -0.00088 0.00216
Tl2 -0.00012 0.00022 0.00023
Tl3 -0.00812 0.00187 -0.01562
Tl4 -0.00034 0.00034 0.00056
Tl5 -0.00006 -0.00020 -0.00022
Tl6 -0.00003 0.00022 -0.00053
Tl7 -0.00054 0.00031 -0.00015
Tl8 -0.00155 -0.00065 -0.00484
Po1 -0.00038 -0.00125 -0.00123
Po2 0.00057 -0.00096 -0.00017
Po3 -0.00021 0.00026 -0.00057
Po4 0.00041 0.00019 -0.00021
Po5 -0.00056 -0.00035 -0.00008
Po6 -0.00102 0.00074 -0.00263
Po7 0.00024 0.00121 -0.00232
Po8 -0.00008 -0.00172 -0.00081
Po9 0.00051 -0.00273 -0.00161
Po10 -0.00031 0.00064 -0.00021
Po11 0.00019 -0.00048 -0.00035
Po12 0.00034 -0.00025 0.00023
Po13 0.00011 0.00308 0.00027
Po14 0.00009 0.00275 0.00064
Po15 -0.00011 0.00071 0.00023
Po16 0.00005 -0.00038 -0.00080
Po17 -0.00024 0.00018 -0.00088
Po18 0.00000 0.00004 0.00006
Po19 -0.00024 0.00146 0.00003
Po20 0.01080 -0.00405 0.02845
Po21 0.00014 -0.00016 -0.00010
Po22 0.00007 -0.00007 -0.00003
Po23 -0.00043 0.00065 -0.00045
Po24 -0.00002 0.00074 -0.00061

Po21 moved by 0.01500 0.00008 0.00007; energy -503358.683377
P1 0.00598 0.00000 -0.00064
P2 0.00011 -0.00083 0.00020
P3 0.00002 -0.00072 0.00044
P4 0.00065 0.00026 -0.00314
P5 -0.00146 0.00012 0.00123
P6 -0.00008 0.00008 0.00024
P7 0.00020 -0.00004 0.00041
P8 0.00027 -0.00163 0.00513
Tl1 -0.00003 0.00011 0.00014
Tl2 -0.00017 -0.00007 0.00003
Tl3 0.00006 0.00013 0.00003
Tl4 0.00040 0.00257 0.00069
Tl5 0.00020 0.00005 -0.00050
Tl6 0.00082 -0.00194 0.00011
Tl7 -0.00045 0.00028 -0.00052
Tl8 0.00152 0.00310 0.00027
Po1 -0.00014 -0.00009 -0.00032
Po2 0.00031 0.00023 0.00039
Po3 -0.00011 -0.00092 -0.00031
Po4 0.00025 0.00039 -0.00036
Po5 -0.00041 -0.00022 0.00000
Po6 -0.00068 0.00132 0.00044
Po7 0.00038 -0.00058 0.00157
Po8 -0.00049 -0.00057 -0.00047
Po9 0.05524 0.00064 0.00034
Po10 0.00010 0.00005 -0.00008
Po11 0.00019 -0.00066 0.00196
Po12 -0.00013 -0.00035 -0.00030
Po13 0.00008 0.00028 -0.00008
Po14 -0.00055 0.00044 0.00001
Po15 0.00017 0.00084 -0.00047
Po16 0.00010 0.00024 -0.00027
Po17 0.00024 0.00024 0.00011
Po18 0.00029 -0.00009 -0.00014
Po19 0.00542 0.00006 -0.00104
Po20 -0.00018 -0.00009 -0.00006
Po21 -0.06941 -0.00465 -0.00322
Po22 0.00027 0.00100 -0.00244
Po23 0.00017 -0.00018 -0.00035
Po24 0.00086 0.00119 0.00104

Po21 moved by -0.01500 -0.00008 -0.00007; energy -503358.683409
P1 -0.00586 -0.00018 0.00184
P2 -0.00036 0.00007 0.00040
P3 0.00009 0.00013 -0.00004
P4 -0.00035 -0.00103 0.00267
P5 0.00254 -0.00022 -0.00074
P6 0.00013 -0.00049 0.00022
P7 -0.00007 -0.00008 -0.00022
P8 -0.00047 0.00139 -0.00475
Tl1 -0.00003 0.00021 0.00028
Tl2 0.00010 0.00033 0.00022
Tl3 0.00002 0.00008 0.00031
Tl4 -0.00089 -0.00272 -0.00072
Tl5 0.00017 -0.00029 0.00010
Tl6 -0.00079 0.00172 -0.00038
Tl7 -0.00051 -0.00005 0.00006
Tl8 -0.00083 -0.00320 -0.00035
Po1 0.00010 0.00001 0.00021
Po2 -0.00028 -0.00032 -0.00039
Po3 -0.00011 0.00091 -0.00023
Po4 0.00008 -0.00012 -0.00037
Po5 -0.00040 -0.00031 0.00012
Po6 0.00066 -0.00137 0.00020
Po7 -0.00053 0.00053 -0.00116
Po8 0.00061 0.00004 0.00020
Po9 -0.05533 -0.00007 -0.00019
Po10 -0.00034 0.00047 -0.00052
Po11 0.00013 0.00007 -0.00192
Po12 0.00013 0.00072 0.00008
Po13 -0.00009 0.00024 0.00012
Po14 0.00061 -0.00027 0.00052
Po15 -0.00037 -0.00108 -0.00015
Po16 -0.00001 0.00000 -0.00039
Po17 0.00025 -0.00016 0.00008
Po18 -0.00042 0.00023 0.00006
Po19 -0.00576 -0.00013 0.00109
Po20 -0.00001 0.00004 0.00005
Po21 0.06940 0.00519 0.00324
Po22 -0.00025 -0.00092 0.00212
Po23 -0.00008 0.00009 0.00021
Po24 -0.00090 0.00056 -0.00182

Po21 moved by -0.00355 0.01457 0.00023; energy -503358.683636
P1 -0.00191 0.01002 -0.00456
P2 0.00004 0.00049 0.00103
P3 0.00039 -0.00017 -0.00056
P4 0.00090 -0.00132 0.00325
P5 0.00082 0.00075 0.00072
P6 -0.00009 -0.00029 0.00031
P7 -0.00014 0.00098 0.00077
P8 -0.00036 -0.00079 0.00292
Tl1 -0.00009 0.00035 0.00032
Tl2 -0.00015 -0.00034 -0.00039
Tl3 0.00033 0.00027 -0.00043
Tl4 0.00193 0.00440 0.00181
Tl5 0.00023 -0.00017 0.00038
Tl6 -0.00311 0.00317 0.00083
Tl7 -0.00041 -0.00009 -0.00055
Tl8 0.00252 0.00366 0.00040
Po1 0.00008 -0.00034 0.00009
Po2 -0.00053 -0.00027 -0.00165
Po3 -0.00034 0.00225 0.00039
Po4 0.00027 0.00042 -0.00036
Po5 -0.00038 -0.00016 -0.00001
Po6 -0.00016 -0.00214 -0.00155
Po7 -0.00073 0.00055 -0.00070
Po8 -0.00021 0.00222 0.00272
Po9 -0.01197 0.00031 0.00000
Po10 -0.00089 0.00134 -0.00216
Po11 0.00010 -0.00040 0.00104
Po12 -0.00018 -0.00028 -0.00029
Po13 -0.00012 -0.00047 0.00017
Po14 0.00066 0.00205 -0.00213
Po15 0.00022 0.00270 -0.00107
Po16 0.00008 0.00035 -0.00036
Po17 0.00009 -0.00002 0.00034
Po18 0.00006 0.00025 -0.00024
Po19 -0.00099 0.00625 -0.00225
Po20 -0.00023 -0.00079 0.00027
Po21 0.01176 -0.03506 0.00124
Po22 0.00046 0.00090 -0.00171
Po23 0.00020 -0.00061 0.00133
Po24 0.00184 0.00001 0.00071

Po21 moved by 0.00355 -0.01457 -0.00023; energy -503358.683637
P1 0.00189 -0.01033 0.00588
P2 -0.00029 -0.00128 -0.00041
P3 -0.00029 -0.00043 0.00096
P4 -0.00064 0.00057 -0.00367
P5 0.00028 -0.00092 0.00005
P6 0.00015 -0.00011 0.00016
P7 0.00028 -0.00109 -0.00059
P8 0.00014 0.00062 -0.00261
Tl1 0.00003 -0.00002 0.00011
Tl2 0.00008 0.00059 0.00067
Tl3 -0.00025 -0.00006 0.00079
Tl4 -0.00255 -0.00461 -0.00192
Tl5 0.00013 -0.00007 -0.00075
Tl6 0.00329 -0.00356 -0.00115
Tl7 -0.00054 0.00031 0.00008
Tl8 -0.00171 -0.00368 -0.00052
Po1 -0.00013 0.00027 -0.00016
Po2 0.00058 0.00010 0.00170
Po3 0.00015 -0.00238 -0.00099
Po4 0.00006 -0.00014 -0.00037
Po5 -0.00042 -0.00038 0.00013
Po6 0.00015 0.00210 0.00214
Po7 0.00050 -0.00059 0.00076
Po8 0.00033 -0.00260 -0.00298
Po9 0.01185 0.00056 0.00003
Po10 0.00063 -0.00083 0.00158
Po11 0.00021 -0.00018 -0.00101
Po12 0.00018 0.00067 0.00009
Po13 0.00011 0.00100 -0.00010
Po14 -0.00063 -0.00204 0.00266
Po15 -0.00041 -0.00289 0.00042
Po16 0.00001 -0.00012 -0.00029
Po17 0.00040 0.00009 -0.00014
Po18 -0.00020 -0.00016 0.00014
Po19 0.00078 -0.00629 0.00232
Po20 0.00004 0.00082 -0.00027
Po21 -0.01180 0.03559 -0.00120
Po22 -0.00042 -0.00085 0.00145
Po23 -0.00009 0.00052 -0.00145
Po24 -0.00187 0.00177 -0.00146

Po21 moved by -0.00014 -0.00190 0.01488; energy -503358.683560
P1 0.00014 -0.00941 0.02093
P2 0.00025 0.00220 0.00079
P3 0.00050 -0.00010 0.00000
P4 -0.00474 0.00580 -0.00252
P5 0.00212 -0.00122 -0.00116
P6 -0.00001 -0.00027 0.00024
P7 -0.00033 0.00076 -0.00012
P8 0.00447 0.00580 -0.00058
Tl1 -0.00003 -0.00003 0.00068
Tl2 -0.00008 0.00032 0.00015
Tl3 -0.00017 0.00035 0.00128
Tl4 0.00119 0.00236 -0.00025
Tl5 0.00060 -0.00022 0.00108
Tl6 0.00007 0.00067 -0.00134
Tl7 -0.00025 0.00020 0.00006
Tl8 -0.00024 -0.00162 -0.00126
Po1 0.00017 0.00138 0.00056
Po2 -0.00016 -0.00014 0.00030
Po3 0.00009 -0.00126 -0.00110
Po4 -0.00003 -0.00010 -0.00013
Po5 -0.00026 -0.00057 0.00018
Po6 -0.00107 -0.00662 -0.00075
Po7 0.00329 -0.00012 0.00216
Po8 -0.00028 0.00582 0.00236
Po9 -0.00083 0.00047 0.00180
Po10 0.00239 -0.00330 0.00482
Po11 -0.00088 0.00078 -0.00402
Po12 0.00048 0.00085 0.00010
Po13 0.00006 -0.00105 0.00023
Po14 -0.00040 -0.00527 0.00051
Po15 -0.00024 0.00050 -0.00087
Po16 -0.00003 0.00005 -0.00016
Po17 0.00022 -0.00017 0.00008
Po18 0.00001 -0.00007 -0.00010
Po19 -0.00367 -0.00425 0.03581
Po20 -0.00052 -0.00003 -0.00003
Po21 -0.00151 0.00647 -0.06017
Po22 -0.00099 -0.00192 0.00417
Po23 0.00036 0.00208 -0.00312
Po24 0.00032 0.00088 -0.00055

Po21 moved by 0.00014 0.00190 -0.01488; energy -503358.683372
P1 -0.00002 0.00955 -0.02079
P2 -0.00050 -0.00299 -0.00015
P3 -0.00039 -0.00048 0.00036
P4 0.00515 -0.00660 0.00193
P5 -0.00108 0.00107 0.00201
P6 0.00008 -0.00013 0.00023
P7 0.00046 -0.00084 0.00030
P8 -0.00482 -0.00604 0.00072
Tl1 -0.00003 0.00036 -0.00025
Tl2 0.00001 -0.00006 0.00011
Tl3 0.00026 -0.00014 -0.00091
Tl4 -0.00174 -0.00242 0.00027
Tl5 -0.00026 -0.00001 -0.00143
Tl6 -0.00004 -0.00074 0.00100
Tl7 -0.00070 0.00003 -0.00051
Tl8 0.00093 0.00137 0.00115
Po1 -0.00022 -0.00150 -0.00061
Po2 0.00022 -0.00014 -0.00028
Po3 -0.00030 0.00121 0.00047
Po4 0.00036 0.00039 -0.00059
Po5 -0.00055 0.00003 -0.00007
Po6 0.00106 0.00650 0.00135
Po7 -0.00349 0.00009 -0.00210
Po8 0.00038 -0.00616 -0.00255
Po9 0.00074 0.00033 -0.00173
Po10 -0.00264 0.00378 -0.00538
Po11 0.00123 -0.00136 0.00408
Po12 -0.00047 -0.00043 -0.00031
Po13 -0.00005 0.00160 -0.00013
Po14 0.00042 0.00527 0.00010
Po15 0.00004 -0.00075 0.00018
Po16 0.00012 0.00019 -0.00049
Po17 0.00027 0.00024 0.00012
Po18 -0.00017 0.00013 -0.00001
Po19 0.00317 0.00387 -0.03316
Po20 0.00032 0.00014 0.00003
Po21 0.00184 -0.00604 0.05854
Po22 0.00103 0.00193 -0.00437
Po23 -0.00029 -0.00217 0.00308
Po24 -0.00033 0.00091 -0.00016

Po22 moved by 0.01500 0.00008 0.00007; energy -503358.683345
P1 0.00179 -0.00129 0.00568
P2 -0.00025 -0.00063 0.00025
P3 -0.00006 -0.00019 0.00008
P4 -0.00124 -0.00040 -0.00175
P5 0.00134 0.00197 -0.00521
P6 -0.00024 -0.00010 0.00011
P7 0.00012 -0.00023 0.00018
P8 0.00561 0.00024 0.00042
Tl1 0.00204 0.00607 -0.00048
Tl2 -0.00010 -0.00037 0.00005
Tl3 0.00000 -0.00026 0.00022
Tl4 -0.00016 -0.00048 0.00027
Tl5 -0.00031 0.00003 -0.00014
Tl6 -0.00004 -0.00002 -0.00018
Tl7 -0.00036 0.00015 0.00017
Tl8 0.00033 -0.00016 -0.00015
Po1 0.00002 -0.00017 0.00002
Po2 0.00028 -0.00026 -0.00014
Po3 -0.00012 0.00000 -0.00031
Po4 0.00030 0.00110 -0.00082
Po5 -0.00187 0.00023 0.00083
Po6 0.00012 0.00055 0.00018
Po7 -0.00007 0.00008 -0.00210
Po8 -0.00007 -0.00057 -0.00010
Po9 0.00006 -0.00036 0.00293
Po10 0.06324 -0.00019 0.00090
Po11 0.00629 -0.00143 0.00015
Po12 0.00236 0.00068 -0.00065
Po13 -0.00003 0.00045 -0.00007
Po14 0.00024 0.00037 0.00049
Po15 -0.00007 0.00008 -0.00041
Po16 0.00008 -0.00029 -0.00016
Po17 0.00031 0.00043 -0.00007
Po18 -0.00020 -0.00023 -0.00005
Po19 -0.00009 -0.00033 0.00094
Po20 -0.00011 0.00031 -0.00002
Po21 0.00035 0.00072 -0.00099
Po22 -0.07755 -0.00668 0.00096
Po23 -0.00196 0.00039 -0.00120
Po24 0.00005 0.00077 0.00025

Po22 moved by -0.01500 -0.00008 -0.00007; energy -503358.683311
P1 -0.00183 0.00105 -0.00431
P2 -0.00001 -0.00015 0.00035
P3 0.00017 -0.00039 0.00034
P4 0.00154 -0.00051 0.00164
P5 -0.00018 -0.00210 0.00588
P6 0.00030 -0.00032 0.00036
P7 0.00002 0.00012 0.00001
P8 -0.00577 -0.00053 0.00002
Tl1 -0.00214 -0.00541 0.00087
Tl2 0.00003 0.00062 0.00022
Tl3 0.00008 0.00050 0.00015
Tl4 -0.00033 0.00046 -0.00021
Tl5 0.00067 -0.00033 -0.00028
Tl6 0.00006 -0.00005 -0.00017
Tl7 -0.00059 -0.00015 -0.00063
Tl8 0.00035 -0.00011 0.00005
Po1 -0.00006 0.00009 -0.00008
Po2 -0.00026 0.00002 0.00020
Po3 -0.00008 -0.00006 -0.00030
Po4 0.00004 -0.00086 0.00008
Po5 0.00108 -0.00074 -0.00066
Po6 -0.00013 -0.00059 0.00046
Po7 -0.00011 -0.00009 0.00214
Po8 0.00018 0.00018 -0.00015
Po9 -0.00024 0.00110 -0.00277
Po10 -0.06362 0.00085 -0.00161
Po11 -0.00615 0.00074 -0.00028
Po12 -0.00240 -0.00046 0.00034
Po13 0.00003 0.00009 0.00014
Po14 -0.00018 -0.00035 0.00004
Po15 -0.00012 -0.00029 -0.00027
Po16 0.00001 0.00056 -0.00051
Po17 0.00017 -0.00029 0.00028
Po18 0.00006 0.00039 -0.00007
Po19 -0.00015 0.00027 -0.00088
Po20 -0.00008 -0.00023 0.00002
Po21 -0.00016 -0.00034 0.00088
Po22 0.07775 0.00651 -0.00090
Po23 0.00216 -0.00015 0.00073
Po24 -0.00010 0.00095 -0.00106

Po22 moved by -0.00355 0.01457 0.00023; energy -503358.683724
P1 -0.00209 -0.00295 0.00109
P2 -0.00020 0.00003 -0.00057
P3 0.00010 -0.00057 0.00027
P4 0.00089 -0.00035 0.00109
P5 0.00167 -0.00296 0.00416
P6 0.00002 -0.00042 0.00009
P7 0.00008 -0.00029 0.00017
P8 -0.00197 0.01207 -0.00858
Tl1 0.00569 0.00753 -0.00050
Tl2 0.00011 0.00277 -0.00066
Tl3 0.00006 0.00029 0.00024
Tl4 -0.00022 0.00055 -0.00015
Tl5 0.00013 -0.00048 0.00051
Tl6 0.00007 0.00012 -0.00032
Tl7 -0.00044 0.00069 0.00005
Tl8 0.00036 -0.00036 -0.00025
Po1 -0.00010 -0.00028 -0.00005
Po2 -0.00009 -0.00020 0.00020
Po3 -0.00005 0.00011 -0.00035
Po4 0.00023 0.00000 0.00077
Po5 0.00089 0.00814 0.00499
Po6 0.00017 0.00069 0.00025
Po7 -0.00014 -0.00027 0.00265
Po8 -0.00006 -0.00034 0.00019
Po9 -0.00038 0.00167 -0.00310
Po10 -0.01627 0.00259 0.00001
Po11 -0.00185 0.00212 -0.00144
Po12 -0.00074 0.00533 0.00412
Po13 0.00012 0.00037 -0.00051
Po14 0.00005 0.00007 0.00034
Po15 -0.00026 0.00039 -0.00062
Po16 -0.00007 0.00069 -0.00087
Po17 0.00041 0.00028 0.00067
Po18 -0.00067 0.00092 0.00168
Po19 -0.00013 -0.00001 0.00123
Po20 0.00007 -0.00012 0.00007
Po21 0.00093 0.00117 -0.00151
Po22 0.01215 -0.04025 -0.00400
Po23 0.00149 0.00017 -0.00109
Po24 0.00004 0.00104 -0.00021

Po22 moved by 0.00355 -0.01457 -0.00023; energy -503358.683469
P1 0.00203 0.00269 0.00019
P2 -0.00005 -0.00081 0.00120
P3 0.00001 -0.00002 0.00011
P4 -0.00058 -0.00045 -0.00152
P5 -0.00055 0.00279 -0.00345
P6 0.00003 0.00001 0.00039
P7 0.00006 0.00016 0.00003
P8 0.00172 -0.01237 0.00921
Tl1 -0.00551 -0.00678 0.00083
Tl2 -0.00019 -0.00260 0.00096
Tl3 0.00003 -0.00005 0.00013
Tl4 -0.00027 -0.00056 0.00017
Tl5 0.00024 0.00020 -0.00091
Tl6 -0.00004 -0.00019 -0.00003
Tl7 -0.00050 -0.00052 -0.00052
Tl8 0.00031 0.00010 0.00015
Po1 0.00006 0.00020 -0.00001
Po2 0.00012 -0.00003 -0.00015
Po3 -0.00015 -0.00018 -0.00025
Po4 0.00012 0.00028 -0.00153
Po5 -0.00173 -0.00891 -0.00494
Po6 -0.00015 -0.00077 0.00040
Po7 -0.00006 0.00024 -0.00260
Po8 0.00017 -0.00007 -0.00044
Po9 0.00022 -0.00090 0.00318
Po10 0.01602 -0.00207 -0.00042
Po11 0.00218 -0.00272 0.00154
Po12 0.00072 -0.00546 -0.00486
Po13 -0.00012 0.00015 0.00059
Po14 0.00001 -0.00004 0.00021
Po15 0.00006 -0.00061 -0.00006
Po16 0.00016 -0.00047 0.00021
Po17 0.00007 -0.00017 -0.00047
Po18 0.00050 -0.00080 -0.00177
Po19 -0.00009 -0.00004 -0.00120
Po20 -0.00026 0.00018 -0.00007
Po21 -0.00075 -0.00076 0.00138
Po22 -0.01229 0.04077 0.00406
Po23 -0.00143 -0.00016 0.00089
Po24 -0.00009 0.00073 -0.00055

Po22 moved by -0.00014 -0.00190 0.01488; energy -503358.683348
P1 0.00681 0.00633 0.00423
P2 -0.00032 -0.00141 0.00064
P3 0.00015 -0.00010 0.00090
P4 -0.00145 -0.00158 -0.00267
P5 -0.00717 0.00569 0.00587
P6 -0.00013 -0.00055 0.00065
P7 0.00018 -0.00071 0.00048
P8 0.00169 -0.00759 0.00797
Tl1 -0.00243 -0.00468 -0.00047
Tl2 0.00005 -0.00092 -0.00104
Tl3 0.00007 -0.00265 0.00053
Tl4 -0.00031 -0.00372 0.00252
Tl5 -0.00012 -0.00002 0.00005
Tl6 -0.00004 -0.00034 0.00040
Tl7 -0.00044 0.00090 -0.00045
Tl8 0.00027 0.00014 -0.00001
Po1 -0.00005 0.00007 0.00008
Po2 0.00005 0.00002 -0.00043
Po3 -0.00026 0.00011 -0.00039
Po4 0.00081 0.00080 -0.00067
Po5 -0.00044 0.00198 -0.00035
Po6 0.00008 0.00159 0.00049
Po7 0.00062 0.00031 -0.00434
Po8 0.00014 -0.00016 -0.00029
Po9 0.00060 -0.00149 0.00485
Po10 0.00108 -0.00166 0.00512
Po11 0.00358 -0.00837 0.02514
Po12 -0.00018 0.01207 0.00631
Po13 0.00008 0.00049 -0.00021
Po14 -0.00006 0.00020 -0.00043
Po15 -0.00029 0.00034 -0.00093
Po16 0.00005 0.00049 -0.00054
Po17 0.00029 0.00068 0.00019
Po18 0.00001 0.00227 0.00042
Po19 -0.00073 0.00042 -0.00318
Po20 -0.00003 0.00014 -0.00008
Po21 -0.00230 -0.00215 0.00409
Po22 0.00275 0.00268 -0.05280
Po23 -0.00289 0.00041 -0.00138
Po24 0.00030 -0.00005 -0.00019

Po22 moved by 0.00014 0.00190 -0.01488; energy -503358.683678
P1 -0.00672 -0.00655 -0.00262
P2 0.00009 0.00065 0.00002
P3 -0.00004 -0.00047 -0.00054
P4 0.00171 0.00078 0.00219
P5 0.00813 -0.00584 -0.00482
P6 0.00019 0.00015 -0.00016
P7 -0.00004 0.00062 -0.00031
P8 -0.00179 0.00686 -0.00661
Tl1 0.00239 0.00513 0.00096
Tl2 -0.00013 0.00120 0.00131
Tl3 0.00001 0.00288 -0.00018
Tl4 -0.00018 0.00371 -0.00248
Tl5 0.00049 -0.00025 -0.00046
Tl6 0.00007 0.00028 -0.00074
Tl7 -0.00050 -0.00068 0.00000
Tl8 0.00041 -0.00042 -0.00010
Po1 0.00002 -0.00015 -0.00015
Po2 0.00000 -0.00022 0.00048
Po3 0.00006 -0.00019 -0.00021
Po4 -0.00051 -0.00061 -0.00004
Po5 -0.00037 -0.00249 0.00049
Po6 -0.00011 -0.00175 0.00013
Po7 -0.00080 -0.00034 0.00439
Po8 -0.00003 -0.00027 0.00005
Po9 -0.00076 0.00230 -0.00489
Po10 -0.00130 0.00219 -0.00563
Po11 -0.00340 0.00833 -0.02736
Po12 0.00017 -0.01208 -0.00677
Po13 -0.00010 0.00005 0.00028
Po14 0.00010 -0.00013 0.00098
Po15 0.00010 -0.00056 0.00027
Po16 0.00004 -0.00027 -0.00011
Po17 0.00022 -0.00060 0.00001
Po18 -0.00015 -0.00217 -0.00050
Po19 0.00047 -0.00050 0.00319
Po20 -0.00016 -0.00011 0.00009
Po21 0.00249 0.00260 -0.00431
Po22 -0.00270 -0.00241 0.05357
Po23 0.00301 -0.00050 0.00121
Po24 -0.00035 0.00184 -0.00057

Po23 moved by 0.01500 0.00008 0.00007; energy -503358.683670
P1 -0.00035 -0.00073 0.00057
P2 -0.00023 0.00006 0.00035
P3 0.00016 -0.00072 0.00034
P4 -0.00105 -0.00099 0.00114
P5 0.00053 -0.00046 0.00009
P6 -0.00003 -0.00066 0.00034
P7 0.00001 -0.00002 -0.00009
P8 -0.00029 -0.00018 0.00159
Tl1 0.00119 -0.00062 -0.00061
Tl2 -0.00032 0.00000 0.00007
Tl3 0.00048 0.00054 0.00009
Tl4 -0.00018 -0.00005 0.00013
Tl5 0.00067 0.00045 -0.00008
Tl6 -0.00002 -0.00008 -0.00016
Tl7 0.00022 0.00031 -0.00045
Tl8 0.00029 -0.00014 0.00006
Po1 -0.00012 -0.00004 -0.00008
Po2 0.00008 -0.00005 0.00005
Po3 -0.00011 -0.00001 -0.00028
Po4 0.00015 -0.00016 -0.00057
Po5 -0.00031 -0.00042 0.00007
Po6 -0.00034 0.00027 -0.00032
Po7 -0.00019 -0.00015 -0.00140
Po8 0.00050 -0.00007 -0.00067
Po9 -0.00016 0.00037 -0.00052
Po10 0.00536 -0.00021 0.00243
Po11 0.03182 0.00013 0.00002
Po12 -0.00105 -0.00083 0.00020
Po13 0.00008 0.00019 0.00001
Po14 0.00017 -0.00002 0.00021
Po15 0.00004 0.00000 -0.00021
Po16 0.00035 0.00013 -0.00033
Po17 0.00033 0.00018 -0.00009
Po18 -0.00019 0.00038 -0.00011
Po19 -0.00023 -0.00022 0.00169
Po20 0.00023 0.00009 0.00050
Po21 0.00021 0.00037 0.00026
Po22 -0.00209 0.00096 -0.00270
Po23 -0.03590 0.00119 -0.00113
Po24 0.00029 0.00122 -0.00036

Po23 moved by -0.01500 -0.00008 -0.00007; energy -503358.683614
P1 0.00035 0.00054 0.00078
P2 -0.00001 -0.00084 0.00026
P3 -0.00005 0.00016 0.00007
P4 0.00134 0.00024 -0.00173
P5 0.00054 0.00036 0.00068
P6 0.00008 0.00024 0.00012
P7 0.00013 -0.00008 0.00028
P8 0.00004 0.00004 -0.00149
Tl1 -0.00128 0.00099 0.00117
Tl2 0.00025 0.00026 0.00019
Tl3 -0.00040 -0.00019 0.00027
Tl4 -0.00031 0.00001 -0.00008
Tl5 -0.00031 -0.00074 -0.00029
Tl6 0.00004 0.00000 -0.00019
Tl7 -0.00117 -0.00009 0.00000
Tl8 0.00039 -0.00013 -0.00016
Po1 0.00009 -0.00005 0.00002
Po2 -0.00006 -0.00019 -0.00001
Po3 -0.00009 -0.00005 -0.00033
Po4 0.00018 0.00043 -0.00015
Po5 -0.00049 -0.00011 0.00004
Po6 0.00033 -0.00036 0.00092
Po7 -0.00007 0.00015 0.00139
Po8 -0.00039 -0.00033 0.00041
Po9 0.00000 0.00037 0.00058
Po10 -0.00550 0.00070 -0.00285
Po11 -0.03154 -0.00120 -0.00018
Po12 0.00106 0.00105 -0.00033
Po13 -0.00009 0.00034 0.00006
Po14 -0.00011 0.00003 0.00033
Po15 -0.00024 -0.00021 -0.00046
Po16 -0.00026 0.00013 -0.00032
Po17 0.00014 -0.00001 0.00027
Po18 0.00005 -0.00027 0.00000
Po19 0.00006 0.00018 -0.00171
Po20 -0.00043 -0.00002 -0.00050
Po21 -0.00002 0.00002 -0.00043
Po22 0.00202 -0.00113 0.00303
Po23 0.03605 -0.00074 0.00086
Po24 -0.00033 0.00051 -0.00044

Po23 moved by -0.00355 0.01457 0.00023; energy -503358.683609
P1 -0.00055 0.00122 -0.00068
P2 0.00039 -0.00075 0.00012
P3 0.00013 0.00055 0.00056
P4 -0.00063 -0.00159 -0.00525
P5 0.00110 0.00118 -0.00105
P6 -0.00027 -0.00012 -0.00041
P7 -0.00023 -0.00015 -0.00009
P8 -0.00002 -0.00059 -0.00014
Tl1 -0.00106 0.00249 -0.00018
Tl2 0.00010 -0.00031 0.00012
Tl3 -0.00007 -0.00093 0.00149
Tl4 -0.00019 -0.00012 0.00003
Tl5 0.00012 0.01554 0.00370
Tl6 0.00005 -0.00019 -0.00016
Tl7 -0.00077 -0.00069 0.00020
Tl8 0.00021 -0.00002 -0.00010
Po1 0.00009 -0.00024 -0.00080
Po2 -0.00042 -0.00033 -0.00061
Po3 -0.00013 0.00014 -0.00019
Po4 -0.00042 -0.00005 -0.00033
Po5 -0.00019 -0.00046 0.00017
Po6 0.00067 -0.00002 0.00212
Po7 -0.00023 0.00027 -0.00052
Po8 0.00055 0.00040 -0.00065
Po9 -0.00066 -0.00026 0.00178
Po10 -0.00100 0.00598 -0.00648
Po11 -0.00665 0.00532 -0.00029
Po12 0.00057 0.00128 -0.00004
Po13 -0.00013 0.00004 -0.00033
Po14 0.00041 -0.00030 -0.00015
Po15 -0.00002 -0.00013 0.00008
Po16 -0.00029 0.00013 0.00007
Po17 -0.00034 0.00329 -0.00029
Po18 0.00018 0.00022 -0.00009
Po19 0.00029 0.00006 -0.00144
Po20 -0.00064 0.00061 -0.00073
Po21 -0.00008 -0.00045 0.00182
Po22 0.00075 -0.00006 0.00104
Po23 0.00947 -0.03059 0.00787
Po24 -0.00009 -0.00041 -0.00008

Po23 moved by 0.00355 -0.01457 -0.00023; energy -503358.683738
P1 0.00054 -0.00144 0.00204
P2 -0.00063 -0.00003 0.00050
P3 -0.00003 -0.00111 -0.00018
P4 0.00090 0.00086 0.00472
P5 -0.00002 -0.00131 0.00184
P6 0.00032 -0.00029 0.00088
P7 0.00037 0.00005 0.00028
P8 -0.00023 0.00038 0.00039
Tl1 0.00095 -0.00207 0.00070
Tl2 -0.00018 0.00056 0.00015
Tl3 0.00015 0.00117 -0.00113
Tl4 -0.00030 0.00010 0.00001
Tl5 0.00019 -0.01678 -0.00429
Tl6 -0.00002 0.00012 -0.00019
Tl7 -0.00018 0.00090 -0.00065
Tl8 0.00047 -0.00026 0.00000
Po1 -0.00013 0.00015 0.00074
Po2 0.00047 0.00010 0.00068
Po3 -0.00007 -0.00021 -0.00042
Po4 0.00075 0.00032 -0.00039
Po5 -0.00062 -0.00009 -0.00006
Po6 -0.00068 -0.00010 -0.00149
Po7 0.00002 -0.00028 0.00053
Po8 -0.00043 -0.00082 0.00038
Po9 0.00049 0.00102 -0.00169
Po10 0.00081 -0.00547 0.00617
Po11 0.00727 -0.00578 0.00030
Po12 -0.00054 -0.00100 -0.00017
Po13 0.00013 0.00049 0.00042
Po14 -0.00037 0.00033 0.00073
Po15 -0.00018 -0.00008 -0.00076
Po16 0.00037 0.00015 -0.00072
Po17 0.00084 -0.00316 0.00048
Po18 -0.00032 -0.00013 -0.00002
Po19 -0.00050 -0.00011 0.00144
Po20 0.00043 -0.00056 0.00073
Po21 0.00026 0.00085 -0.00193
Po22 -0.00071 0.00003 -0.00123
Po23 -0.00964 0.03132 -0.00801
Po24 0.00005 0.00216 -0.00070

Po23 moved by -0.00014 -0.00190 0.01488; energy -503358.683543
P1 0.00142 -0.00259 0.00348
P2 -0.00053 -0.00070 0.00077
P3 0.00026 -0.00198 -0.00115
P4 0.00264 -0.00421 0.01059
P5 -0.00077 -0.00353 0.00392
P6 0.00049 -0.00038 0.00074
P7 0.00006 0.00005 0.00001
P8 -0.00073 0.00081 0.00040
Tl1 -0.00313 0.00333 0.00225
Tl2 -0.00016 0.00021 0.00035
Tl3 0.00011 0.00007 -0.00045
Tl4 -0.00029 0.00008 -0.00011
Tl5 -0.00028 -0.00097 -0.00158
Tl6 0.00004 -0.00010 -0.00042
Tl7 -0.00060 -0.00043 0.00052
Tl8 0.00027 -0.00012 -0.00022
Po1 0.00002 -0.00005 0.00003
Po2 0.00010 0.00010 0.00048
Po3 -0.00004 -0.00025 -0.00032
Po4 0.00020 -0.00032 -0.00023
Po5 -0.00018 -0.00048 0.00022
Po6 0.00070 -0.00029 0.00115
Po7 -0.00171 -0.00051 0.00540
Po8 -0.00012 -0.00092 0.00021
Po9 0.00142 0.00202 -0.00360
Po10 0.00119 -0.00995 0.03272
Po11 0.00077 0.00036 0.00533
Po12 0.00025 0.00073 -0.00080
Po13 -0.00006 0.00042 0.00026
Po14 -0.00003 0.00027 0.00095
Po15 -0.00014 -0.00029 -0.00033
Po16 0.00005 0.00065 -0.00002
Po17 0.00019 0.00173 -0.00020
Po18 -0.00019 -0.00054 -0.00033
Po19 0.00075 -0.00058 0.00481
Po20 0.00013 -0.00046 0.00043
Po21 -0.00017 0.00169 -0.00326
Po22 -0.00095 -0.00127 -0.00151
Po23 -0.00057 0.01325 -0.06166
Po24 -0.00044 0.00515 0.00124

Po23 moved by 0.00014 0.00190 -0.01488; energy -503358.683362
P1 -0.00133 0.00232 -0.00223
P2 0.00029 -0.00007 -0.00016
P3 -0.00016 0.00140 0.00155
P4 -0.00231 0.00340 -0.01065
P5 0.00174 0.00334 -0.00317
P6 -0.00044 -0.00003 -0.00028
P7 0.00008 -0.00017 0.00017
P8 0.00048 -0.00102 -0.00019
Tl1 0.00298 -0.00283 -0.00172
Tl2 0.00008 0.00005 -0.00008
Tl3 -0.00003 0.00016 0.00081
Tl4 -0.00020 -0.00010 0.00016
Tl5 0.00064 0.00076 0.00119
Tl6 -0.00001 0.00004 0.00006
Tl7 -0.00035 0.00060 -0.00098
Tl8 0.00041 -0.00016 0.00011
Po1 -0.00006 -0.00004 -0.00009
Po2 -0.00006 -0.00034 -0.00045
Po3 -0.00016 0.00019 -0.00027
Po4 0.00012 0.00058 -0.00050
Po5 -0.00063 -0.00003 -0.00008
Po6 -0.00071 0.00021 -0.00050
Po7 0.00153 0.00050 -0.00542
Po8 0.00023 0.00052 -0.00046
Po9 -0.00155 -0.00127 0.00367
Po10 -0.00126 0.00957 -0.03075
Po11 -0.00043 -0.00081 -0.00535
Po12 -0.00025 -0.00048 0.00059
Po13 0.00005 0.00011 -0.00019
Po14 0.00008 -0.00026 -0.00042
Po15 -0.00005 0.00008 -0.00034
Po16 0.00004 -0.00041 -0.00065
Po17 0.00030 -0.00161 0.00041
Po18 0.00005 0.00065 0.00022
Po19 -0.00100 0.00053 -0.00484
Po20 -0.00033 0.00053 -0.00044
Po21 0.00033 -0.00128 0.00312
Po22 0.00097 0.00124 0.00147
Po23 0.00052 -0.01247 0.05879
Po24 0.00041 -0.00341 -0.00202

Po24 moved by 0.01500 0.00008 0.00007; energy -503358.683619
P1 0.00054 -0.00500 0.00217
P2 0.00078 -0.00476 0.00180
P3 0.01155 -0.00029 0.00052
P4 0.01142 0.00158 -0.00023
P5 0.00081 0.00544 -0.00130
P6 0.00094 0.00529 -0.00215
P7 0.00047 -0.00007 0.00015
P8 0.00051 -0.00009 0.00091
Tl1 -0.00013 -0.00011 0.00020
Tl2 0.00430 -0.00009 -0.00031
Tl3 0.00006 0.00004 0.00006
Tl4 0.00417 -0.00008 0.00346
Tl5 0.00016 -0.00005 -0.00022
Tl6 -0.00070 0.00012 -0.00057
Tl7 -0.00089 -0.00018 0.00103
Tl8 0.00012 -0.00034 -0.00007
Po1 0.00007 -0.00003 0.00007
Po2 -0.00019 -0.00024 -0.00026
Po3 -0.00077 -0.00065 0.00061
Po4 0.00161 0.00227 -0.00018
Po5 -0.00049 -0.00055 0.00023
Po6 0.00132 0.00256 -0.00073
Po7 -0.00006 -0.00003 -0.00040
Po8 0.00000 -0.00025 0.00010
Po9 0.00067 0.00061 0.00023
Po10 -0.00089 -0.00001 -0.00002
Po11 0.00013 -0.00009 0.00019
Po12 -0.00043 -0.00034 0.00004
Po13 0.00010 0.00031 -0.00057
Po14 0.00023 0.00003 -0.00031
Po15 -0.00013 -0.00056 0.00010
Po16 0.00109 -0.00054 0.00004
Po17 0.00032 0.00036 0.00015
Po18 0.00116 -0.00403 0.00211
Po19 -0.00004 0.00022 0.00006
Po20 -0.00012 0.00001 0.00001
Po21 0.00096 0.00234 0.00054
Po22 0.00010 0.00009 0.00021
Po23 0.00036 -0.00004 -0.00042
Po24 -0.03909 -0.00287 -0.00719

Po24 moved by -0.01500 -0.00008 -0.00007; energy -503358.683628
P1 -0.00049 0.00478 -0.00080
P2 -0.00108 0.00397 -0.00117
P3 -0.01146 -0.00032 -0.00013
P4 -0.01118 -0.00235 -0.00024
P5 0.00023 -0.00563 0.00209
P6 -0.00084 -0.00571 0.00260
P7 -0.00033 -0.00005 0.00001
P8 -0.00075 -0.00007 -0.00067
Tl1 0.00007 0.00046 0.00023
Tl2 -0.00439 0.00037 0.00042
Tl3 0.00002 0.00017 0.00030
Tl4 -0.00438 0.00005 -0.00321
Tl5 0.00021 -0.00019 -0.00016
Tl6 0.00072 -0.00018 0.00022
Tl7 -0.00006 0.00039 -0.00146
Tl8 0.00055 0.00006 -0.00004
Po1 -0.00011 -0.00006 -0.00014
Po2 0.00023 0.00003 0.00031
Po3 0.00057 0.00058 -0.00117
Po4 -0.00128 -0.00203 -0.00058
Po5 -0.00030 0.00001 -0.00010
Po6 -0.00133 -0.00267 0.00137
Po7 -0.00014 0.00000 0.00040
Po8 0.00012 -0.00017 -0.00035
Po9 -0.00083 0.00020 -0.00015
Po10 0.00064 0.00051 -0.00059
Po11 0.00018 -0.00051 -0.00011
Po12 0.00045 0.00075 -0.00023
Po13 -0.00011 0.00021 0.00062
Po14 -0.00018 0.00001 0.00084
Po15 -0.00007 0.00036 -0.00077
Po16 -0.00098 0.00073 -0.00073
Po17 0.00017 -0.00028 0.00008
Po18 -0.00131 0.00413 -0.00221
Po19 -0.00019 -0.00027 -0.00007
Po20 -0.00007 0.00003 0.00000
Po21 -0.00078 -0.00189 -0.00066
Po22 -0.00005 -0.00007 -0.00045
Po23 -0.00026 -0.00005 0.00037
Po24 0.03882 0.00467 0.00639

Po24 moved by -0.00355 0.01457 0.00023; energy -503358.683646
P1 -0.00696 0.00050 0.00782
P2 -0.00704 -0.00077 0.00749
P3 -0.00243 0.01696 -0.00654
P4 -0.00156 0.01925 -0.00783
P5 0.00719 -0.00055 0.00786
P6 0.00586 -0.00210 0.00799
P7 0.00020 0.00033 -0.00059
P8 0.00045 -0.00007 -0.00107
Tl1 -0.00039 0.00069 0.00030
Tl2 -0.00070 0.00074 0.00041
Tl3 0.00007 0.00022 0.00002
Tl4 -0.00055 0.00045 -0.00001
Tl5 0.00027 -0.00052 -0.00013
Tl6 0.00052 -0.00054 -0.00024
Tl7 -0.00050 0.00063 -0.00198
Tl8 0.00023 0.00043 -0.00009
Po1 -0.00016 -0.00005 -0.00003
Po2 -0.00021 -0.00035 -0.00037
Po3 -0.00061 -0.00171 -0.00705
Po4 -0.00041 -0.00066 -0.00023
Po5 0.00025 0.00048 -0.00051
Po6 0.00405 0.00376 -0.00307
Po7 -0.00074 0.00003 -0.00029
Po8 0.00017 0.00049 -0.00016
Po9 -0.00038 -0.00028 0.00048
Po10 -0.00055 0.00061 -0.00729
Po11 0.00023 -0.00038 0.00001
Po12 0.00003 -0.00004 0.00006
Po13 0.00045 0.00052 0.00399
Po14 0.00022 -0.00029 -0.00014
Po15 -0.00019 -0.00031 -0.00104
Po16 -0.00003 0.00020 -0.00070
Po17 -0.00042 -0.00002 0.00069
Po18 -0.00262 0.00472 -0.00368
Po19 0.00041 -0.00008 -0.00039
Po20 -0.00021 0.00036 0.00019
Po21 0.00021 -0.00110 -0.00033
Po22 -0.00007 0.00015 -0.00109
Po23 0.00031 -0.00131 0.00410
Po24 0.00560 -0.04037 0.00349

Po24 moved by 0.00355 -0.01457 -0.00023; energy -503358.683565
P1 0.00687 -0.00054 -0.00646
P2 0.00690 -0.00023 -0.00687
P3 0.00266 -0.01935 0.00717
P4 0.00174 -0.01809 0.00710
P5 -0.00604 0.00054 -0.00705
P6 -0.00590 0.00155 -0.00754
P7 -0.00004 -0.00043 0.00075
P8 -0.00072 -0.00012 0.00133
Tl1 0.00033 -0.00038 0.00014
Tl2 0.00067 -0.00053 -0.00021
Tl3 0.00000 -0.00001 0.00034
Tl4 0.00008 -0.00043 0.00011
Tl5 0.00009 0.00030 -0.00025
Tl6 -0.00049 0.00046 -0.00006
Tl7 -0.00045 -0.00040 0.00147
Tl8 0.00045 -0.00070 -0.00002
Po1 0.00012 -0.00003 -0.00003
Po2 0.00023 0.00015 0.00039
Po3 0.00041 0.00158 0.00645
Po4 0.00074 0.00099 -0.00047
Po5 -0.00105 -0.00103 0.00060
Po6 -0.00406 -0.00389 0.00370
Po7 0.00054 -0.00004 0.00032
Po8 -0.00006 -0.00091 -0.00009
Po9 0.00021 0.00104 -0.00041
Po10 0.00031 -0.00006 0.00674
Po11 0.00008 -0.00019 0.00005
Po12 -0.00003 0.00040 -0.00025
Po13 -0.00045 0.00002 -0.00388
Po14 -0.00016 0.00034 0.00066
Po15 0.00001 0.00010 0.00037
Po16 0.00011 0.00005 0.00006
Po17 0.00091 0.00012 -0.00049
Po18 0.00246 -0.00465 0.00358
Po19 -0.00064 0.00003 0.00041
Po20 0.00002 -0.00031 -0.00019
Po21 -0.00005 0.00147 0.00017
Po22 0.00011 -0.00011 0.00087
Po23 -0.00021 0.00121 -0.00422
Po24 -0.00570 0.04209 -0.00422

Po24 moved by -0.00014 -0.00190 0.01488; energy -503358.683499
P1 0.00098 0.00446 -0.00034
P2 0.00065 0.00394 -0.00076
P3 0.00051 -0.00897 0.01195
P4 -0.00003 -0.01087 0.01155
P5 -0.00007 0.00440 -0.00030
P6 -0.00031 0.00413 -0.00072
P7 -0.00018 0.00054 0.00038
P8 -0.00063 0.00093 0.00024
Tl1 -0.00024 -0.00020 0.00037
Tl2 0.00215 -0.00089 0.00223
Tl3 0.00006 -0.00065 -0.00008
Tl4 0.00401 -0.00119 0.00224
Tl5 0.00036 0.00028 -0.00228
Tl6 -0.00177 -0.00003 0.00460
Tl7 0.00076 -0.00099 0.00992
Tl8 0.00024 -0.00038 -0.00012
Po1 -0.00008 0.00009 -0.00017
Po2 0.00082 -0.00003 0.00348
Po3 -0.00036 -0.00221 -0.00129
Po4 0.00063 0.00128 -0.00003
Po5 -0.00022 -0.00063 -0.00052
Po6 -0.00325 -0.00393 0.00231
Po7 -0.00004 -0.00079 -0.00064
Po8 -0.00009 -0.00018 0.00004
Po9 -0.00008 0.00112 -0.00004
Po10 -0.00025 -0.00079 -0.00211
Po11 0.00008 0.00020 0.00027
Po12 -0.00033 -0.00071 0.00049
Po13 0.00004 0.00123 0.00057
Po14 -0.00045 0.00007 0.00334
Po15 -0.00020 -0.00001 -0.00011
Po16 -0.00076 0.00026 0.00027
Po17 0.00009 0.00245 0.00155
Po18 0.00167 -0.00375 0.00183
Po19 -0.00012 -0.00035 -0.00078
Po20 -0.00002 0.00021 0.00023
Po21 0.00145 0.00175 -0.00005
Po22 0.00068 0.00032 0.00023
Po23 0.00003 0.00041 0.00113
Po24 -0.00572 0.00949 -0.04883

Po24 moved by 0.00014 0.00190 -0.01488; energy -503358.683592
P1 -0.00092 -0.00478 0.00169
P2 -0.00096 -0.00464 0.00141
P3 -0.00041 0.00828 -0.01159
P4 0.00033 0.01020 -0.01200
P5 0.00110 -0.00466 0.00106
P6 0.00041 -0.00449 0.00123
P7 0.00033 -0.00065 -0.00017
P8 0.00035 -0.00111 -0.00001
Tl1 0.00017 0.00052 0.00006
Tl2 -0.00223 0.00113 -0.00206
Tl3 0.00002 0.00086 0.00044
Tl4 -0.00437 0.00120 -0.00210
Tl5 0.00000 -0.00053 0.00195
Tl6 0.00173 -0.00008 -0.00457
Tl7 -0.00177 0.00133 -0.01113
Tl8 0.00043 0.00011 0.00001
Po1 0.00004 -0.00018 0.00009
Po2 -0.00074 -0.00018 -0.00345
Po3 0.00018 0.00208 0.00076
Po4 -0.00028 -0.00098 -0.00073
Po5 -0.00059 0.00009 0.00065
Po6 0.00324 0.00382 -0.00167
Po7 -0.00016 0.00076 0.00066
Po8 0.00020 -0.00024 -0.00030
Po9 -0.00007 -0.00034 0.00013
Po10 0.00000 0.00133 0.00149
Po11 0.00023 -0.00076 -0.00020
Po12 0.00034 0.00107 -0.00068
Po13 -0.00005 -0.00068 -0.00052
Po14 0.00045 -0.00002 -0.00279
Po15 0.00000 -0.00019 -0.00055
Po16 0.00085 0.00000 -0.00096
Po17 0.00041 -0.00240 -0.00135
Po18 -0.00181 0.00386 -0.00193
Po19 -0.00011 0.00028 0.00078
Po20 -0.00018 -0.00016 -0.00023
Po21 -0.00128 -0.00133 -0.00008
Po22 -0.00064 -0.00029 -0.00048
Po23 0.00007 -0.00052 -0.00117
Po24 0.00568 -0.00771 0.04834
```

The force constants are Φ(iα, jβ) = −ΔF(jβ)/Δu(iα), with the forces at rest taken off. In the first cell the force on P1 changes by -0.20765 eV/Å along its shift, so its spring that way is 0.20765/0.015 = 13.843 eV/Å² from this one sense. The two senses are averaged, and symmetry supplies the other atoms.

An exact Φ is symmetric, and each row sums to zero over the atoms, since moving the whole crystal costs nothing. The raw one is asymmetric by 0.00015 eV/Å² in root mean square and 0.0022 at most, and its sums miss zero by up to 0.00079. Both faults were taken out. That repair, weighted by the masses and applied to a mode's eigenvector, measures the mode's noise, which is taken as no less than the root-mean-square asymmetry divided by the mode's mean mass, weighted by the squared displacements. For the lowest mode its size is 1.08e-06 eV/Å²/amu, which is worth 521.47 × √1.08e-06 = 0.5 cm⁻¹. A mode whose frequency is under its own noise can't be told from zero.

Each site's own block of Φ gives the springs that hold it when all other atoms stand still, and the frequencies at which it would rattle alone:

| Site | Atoms | Principal springs (eV/Å²) | Lone frequencies (cm⁻¹) |
| --- | --- | --- | --- |
| P1 | 1 | 6.25 12.65 13.93 | 234 333 350 |
| P2 | 1 | 6.38 12.64 13.59 | 237 333 345 |
| P3 | 1 | 5.97 12.47 13.85 | 229 331 349 |
| P4 | 1 | 6.21 12.60 13.87 | 233 333 349 |
| P5 | 1 | 6.72 12.73 13.55 | 243 334 345 |
| P6 | 1 | 6.43 12.32 13.45 | 238 329 344 |
| P7 | 1 | 4.45 12.18 13.12 | 198 327 339 |
| P8 | 1 | 3.92 12.23 13.20 | 185 328 340 |
| Tl1 | 1 | 0.53 0.96 1.91 | 27 36 50 |
| Tl2 | 1 | 0.90 1.62 2.07 | 35 46 52 |
| Tl3 | 1 | 0.63 2.19 2.68 | 29 54 60 |
| Tl4 | 1 | 0.65 1.18 1.37 | 29 40 43 |
| Tl5 | 1 | 0.83 1.97 2.59 | 33 51 59 |
| Tl6 | 1 | 1.00 1.34 1.90 | 37 42 50 |
| Tl7 | 1 | 0.95 1.39 1.93 | 36 43 51 |
| Tl8 | 1 | 0.32 1.03 1.47 | 21 37 44 |
| Po1 | 1 | 3.28 3.53 4.58 | 65 68 77 |
| Po2 | 1 | 1.98 2.77 3.32 | 51 60 66 |
| Po3 | 1 | 2.34 3.61 4.24 | 55 69 74 |
| Po4 | 1 | 2.69 3.18 5.52 | 59 64 85 |
| Po5 | 1 | 2.73 2.93 4.32 | 60 62 75 |
| Po6 | 1 | 2.53 3.45 4.34 | 57 67 75 |
| Po7 | 1 | 3.02 4.18 4.53 | 63 74 77 |
| Po8 | 1 | 1.49 3.41 3.49 | 44 67 67 |
| Po9 | 1 | 2.45 4.08 4.80 | 56 73 79 |
| Po10 | 1 | 2.56 3.83 5.62 | 58 71 86 |
| Po11 | 1 | 1.66 2.79 3.98 | 46 60 72 |
| Po12 | 1 | 1.46 2.59 3.90 | 44 58 71 |
| Po13 | 1 | 3.44 3.91 4.53 | 67 71 77 |
| Po14 | 1 | 1.95 3.03 3.34 | 50 63 66 |
| Po15 | 1 | 2.45 3.20 4.06 | 57 64 73 |
| Po16 | 1 | 2.18 3.05 5.38 | 53 63 84 |
| Po17 | 1 | 2.61 3.10 3.36 | 58 63 66 |
| Po18 | 1 | 1.41 3.69 4.37 | 43 69 75 |
| Po19 | 1 | 2.85 4.04 4.37 | 61 72 75 |
| Po20 | 1 | 1.59 3.01 3.67 | 45 63 69 |
| Po21 | 1 | 2.45 3.94 4.71 | 56 72 78 |
| Po22 | 1 | 2.75 3.65 5.25 | 60 69 83 |
| Po23 | 1 | 1.94 2.40 4.15 | 50 56 73 |
| Po24 | 1 | 2.23 3.02 3.48 | 54 63 67 |

### The modes

Where an element has no stable isotope, one isotope's mass is used: Po-209. Dividing Φ by the square roots of the two masses gives the dynamical matrix, whose eigenvalues are the squared frequencies. Three are the crystal's rigid translations, which leaves 117 optical modes. The matrix was first split by the point group's representations, so that each mode has a label however close two frequencies lie. By symmetry the optical modes are 117A, allowed in both Raman and infrared spectra.

For the highest mode the eigenvalue is 0.8566 eV/Å²/amu, and 521.47 × √0.8566 = 482.6 cm⁻¹. The number of atoms that take part is the inverse of the sum of the squares of their shares of the kinetic energy.

| Mode | cm⁻¹ | THz | Symmetry | Allowed in | Atoms taking part | Kinetic energy and motion |
| --- | --- | --- | --- | --- | --- | --- |
| 1 | 9.9 | 0.30 | A | Raman and infrared | 21.5 | Po 72%, Tl 28% |
| 2 | 11.4 | 0.34 | A | Raman and infrared | 23.7 | Po 82%, Tl 17% |
| 3 | 13.2 | 0.40 | A | Raman and infrared | 21.7 | Po 66%, Tl 28% |
| 4 | 13.8 | 0.41 | A | Raman and infrared | 20.2 | Po 66%, Tl 30% |
| 5 | 14.5 | 0.44 | A | Raman and infrared | 17.2 | Po 77%, Tl 21% |
| 6 | 15.8 | 0.47 | A | Raman and infrared | 11.1 | Tl 57%, Po 40% |
| 7 | 15.9 | 0.48 | A | Raman and infrared | 11.7 | Tl 52%, Po 47% |
| 8 | 18.0 | 0.54 | A | Raman and infrared | 21.4 | Po 64%, Tl 34% |
| 9 | 18.7 | 0.56 | A | Raman and infrared | 19.5 | Po 56%, Tl 42% |
| 10 | 19.6 | 0.59 | A | Raman and infrared | 10.6 | Tl 59%, Po 40% |
| 11 | 21.0 | 0.63 | A | Raman and infrared | 11.7 | Tl 62%, Po 37% |
| 12 | 21.4 | 0.64 | A | Raman and infrared | 12.4 | Tl 53%, Po 44% |
| 13 | 21.7 | 0.65 | A | Raman and infrared | 18.0 | Po 61%, Tl 38% |
| 14 | 23.5 | 0.71 | A | Raman and infrared | 11.8 | Po 74%, Tl 26% |
| 15 | 25.5 | 0.76 | A | Raman and infrared | 19.4 | Po 59%, Tl 39% |
| 16 | 26.1 | 0.78 | A | Raman and infrared | 11.5 | Tl 50%, Po 48% |
| 17 | 26.7 | 0.80 | A | Raman and infrared | 10.1 | Po 55%, Tl 45% |
| 18 | 27.8 | 0.83 | A | Raman and infrared | 14.2 | Tl 51%, Po 47% |
| 19 | 28.1 | 0.84 | A | Raman and infrared | 7.5 | Po 50%, Tl 49% |
| 20 | 29.3 | 0.88 | A | Raman and infrared | 19.4 | Po 71%, Tl 23% |
| 21 | 30.4 | 0.91 | A | Raman and infrared | 16.1 | Po 55%, Tl 43% |
| 22 | 30.7 | 0.92 | A | Raman and infrared | 19.1 | Po 72%, Tl 26% |
| 23 | 31.7 | 0.95 | A | Raman and infrared | 11.1 | Tl 54%, Po 46% |
| 24 | 32.4 | 0.97 | A | Raman and infrared | 22.9 | Po 68%, Tl 29% |
| 25 | 34.0 | 1.02 | A | Raman and infrared | 10.9 | Tl 60%, Po 39% |
| 26 | 34.2 | 1.03 | A | Raman and infrared | 18.2 | Po 67%, Tl 32% |
| 27 | 35.5 | 1.06 | A | Raman and infrared | 18.0 | Po 76%, Tl 22% |
| 28 | 36.8 | 1.10 | A | Raman and infrared | 22.4 | Po 63%, Tl 36% |
| 29 | 37.2 | 1.12 | A | Raman and infrared | 17.2 | Po 55%, Tl 44% |
| 30 | 37.9 | 1.13 | A | Raman and infrared | 15.3 | Po 62%, Tl 37% |
| 31 | 38.3 | 1.15 | A | Raman and infrared | 20.9 | Po 71%, Tl 29% |
| 32 | 38.9 | 1.16 | A | Raman and infrared | 18.8 | Po 75%, Tl 24% |
| 33 | 39.9 | 1.20 | A | Raman and infrared | 18.6 | Po 58%, Tl 41% |
| 34 | 40.4 | 1.21 | A | Raman and infrared | 16.5 | Po 55%, Tl 45% |
| 35 | 41.3 | 1.24 | A | Raman and infrared | 16.1 | Po 60%, Tl 39% |
| 36 | 41.4 | 1.24 | A | Raman and infrared | 18.0 | Po 59%, Tl 40% |
| 37 | 43.0 | 1.29 | A | Raman and infrared | 20.5 | Po 71%, Tl 28% |
| 38 | 43.7 | 1.31 | A | Raman and infrared | 19.7 | Po 61%, Tl 39% |
| 39 | 44.4 | 1.33 | A | Raman and infrared | 14.5 | Po 59%, Tl 40% |
| 40 | 45.1 | 1.35 | A | Raman and infrared | 15.1 | Po 78%, Tl 21% |
| 41 | 45.9 | 1.38 | A | Raman and infrared | 9.7 | Tl 51%, Po 48% |
| 42 | 46.9 | 1.41 | A | Raman and infrared | 11.7 | Po 72%, Tl 26% |
| 43 | 47.2 | 1.42 | A | Raman and infrared | 15.6 | Po 69%, Tl 31% |
| 44 | 47.5 | 1.42 | A | Raman and infrared | 12.5 | Po 83%, Tl 17% |
| 45 | 49.8 | 1.49 | A | Raman and infrared | 7.3 | Po 53%, Tl 47% |
| 46 | 51.0 | 1.53 | A | Raman and infrared | 11.0 | Po 85% |
| 47 | 51.3 | 1.54 | A | Raman and infrared | 15.1 | Po 74%, Tl 24% |
| 48 | 51.8 | 1.55 | A | Raman and infrared | 14.6 | Po 68%, Tl 32% |
| 49 | 53.1 | 1.59 | A | Raman and infrared | 16.3 | Po 81%, Tl 18% |
| 50 | 54.3 | 1.63 | A | Raman and infrared | 16.2 | Po 84%, Tl 16% |
| 51 | 54.8 | 1.64 | A | Raman and infrared | 13.4 | Po 79%, Tl 20% |
| 52 | 55.3 | 1.66 | A | Raman and infrared | 17.1 | Po 75%, Tl 25% |
| 53 | 56.6 | 1.70 | A | Raman and infrared | 13.6 | Po 78%, Tl 21% |
| 54 | 57.4 | 1.72 | A | Raman and infrared | 9.6 | Po 88% |
| 55 | 58.2 | 1.75 | A | Raman and infrared | 12.8 | Po 73%, Tl 27% |
| 56 | 58.5 | 1.75 | A | Raman and infrared | 9.1 | Po 74%, Tl 24% |
| 57 | 59.0 | 1.77 | A | Raman and infrared | 13.2 | Po 83% |
| 58 | 59.9 | 1.80 | A | Raman and infrared | 11.2 | Po 75%, Tl 24% |
| 59 | 61.1 | 1.83 | A | Raman and infrared | 16.5 | Po 85% |
| 60 | 61.2 | 1.84 | A | Raman and infrared | 16.8 | Po 67%, Tl 32% |
| 61 | 62.0 | 1.86 | A | Raman and infrared | 8.2 | Po 69%, Tl 27% |
| 62 | 63.4 | 1.90 | A | Raman and infrared | 10.8 | Po 89% |
| 63 | 63.7 | 1.91 | A | Raman and infrared | 16.5 | Po 74%, Tl 25% |
| 64 | 64.8 | 1.94 | A | Raman and infrared | 14.9 | Po 87% |
| 65 | 65.6 | 1.97 | A | Raman and infrared | 14.5 | Po 75%, Tl 21% |
| 66 | 65.9 | 1.97 | A | Raman and infrared | 12.7 | Po 78%, Tl 21% |
| 67 | 66.8 | 2.00 | A | Raman and infrared | 18.6 | Po 76%, Tl 20% |
| 68 | 67.8 | 2.03 | A | Raman and infrared | 11.9 | Po 78%, Tl 20% |
| 69 | 69.9 | 2.10 | A | Raman and infrared | 16.7 | P 63%, Po 33% |
| 70 | 71.4 | 2.14 | A | Raman and infrared | 12.3 | Po 80%, Tl 19% |
| 71 | 72.6 | 2.18 | A | Raman and infrared | 10.2 | Po 63%, Tl 33% |
| 72 | 73.0 | 2.19 | A | Raman and infrared | 4.1 | Po 74%, Tl 24% |
| 73 | 75.8 | 2.27 | A | Raman and infrared | 15.9 | Po 87% |
| 74 | 78.2 | 2.34 | A | Raman and infrared | 3.2 | Po 98% |
| 75 | 79.1 | 2.37 | A | Raman and infrared | 13.3 | Po 87% |
| 76 | 79.5 | 2.38 | A | Raman and infrared | 10.6 | Po 85% |
| 77 | 81.7 | 2.45 | A | Raman and infrared | 11.1 | Po 97% |
| 78 | 83.6 | 2.50 | A | Raman and infrared | 5.4 | Po 95% |
| 79 | 84.5 | 2.53 | A | Raman and infrared | 9.9 | Po 73%, P 26% |
| 80 | 86.3 | 2.59 | A | Raman and infrared | 10.8 | Po 74%, P 25% |
| 81 | 86.6 | 2.60 | A | Raman and infrared | 9.3 | Po 94% |
| 82 | 89.0 | 2.67 | A | Raman and infrared | 6.0 | Po 95% |
| 83 | 89.8 | 2.69 | A | Raman and infrared | 8.0 | Po 94% |
| 84 | 89.8 | 2.69 | A | Raman and infrared | 12.0 | Po 96% |
| 85 | 90.4 | 2.71 | A | Raman and infrared | 14.4 | Po 94% |
| 86 | 91.8 | 2.75 | A | Raman and infrared | 10.8 | Po 91% |
| 87 | 95.1 | 2.85 | A | Raman and infrared | 4.5 | Po 97% |
| 88 | 96.4 | 2.89 | A | Raman and infrared | 2.9 | Po 99% |
| 89 | 97.1 | 2.91 | A | Raman and infrared | 10.0 | Po 98% |
| 90 | 97.9 | 2.94 | A | Raman and infrared | 12.2 | Po 97% |
| 91 | 101.8 | 3.05 | A | Raman and infrared | 4.2 | Po 99% |
| 92 | 105.5 | 3.16 | A | Raman and infrared | 2.7 | Po 100% |
| 93 | 106.3 | 3.19 | A | Raman and infrared | 4.7 | Po 99% |
| 94 | 111.4 | 3.34 | A | Raman and infrared | 3.7 | Po 99% |
| 95 | 111.4 | 3.34 | A | Raman and infrared | 3.7 | Po 98% |
| 96 | 134.8 | 4.04 | A | Raman and infrared | 6.9 | P 86% |
| 97 | 139.0 | 4.17 | A | Raman and infrared | 7.1 | P 88% |
| 98 | 159.5 | 4.78 | A | Raman and infrared | 6.8 | P 93% |
| 99 | 175.0 | 5.25 | A | Raman and infrared | 4.7 | P 97% |
| 100 | 194.2 | 5.82 | A | Raman and infrared | 7.8 | P 98% |
| 101 | 196.3 | 5.88 | A | Raman and infrared | 5.6 | P 97% |
| 102 | 196.9 | 5.90 | A | Raman and infrared | 5.0 | P 96% |
| 103 | 204.1 | 6.12 | A | Raman and infrared | 8.1 | P 96% |
| 104 | 211.1 | 6.33 | A | Raman and infrared | 5.1 | P 96% |
| 105 | 229.4 | 6.88 | A | Raman and infrared | 5.3 | P 99% |
| 106 | 236.1 | 7.08 | A | Raman and infrared | 4.6 | P 96% |
| 107 | 249.0 | 7.47 | A | Raman and infrared | 4.4 | P 99% |
| 108 | 274.8 | 8.24 | A | Raman and infrared | 3.7 | P 98% |
| 109 | 276.9 | 8.30 | A | Raman and infrared | 3.4 | P 98% |
| 110 | 429.5 | 12.88 | A | Raman and infrared | 5.0 | P 100%; stretches P–P |
| 111 | 433.7 | 13.00 | A | Raman and infrared | 4.0 | P 100%; stretches P–P |
| 112 | 434.6 | 13.03 | A | Raman and infrared | 5.2 | P 100%; stretches P–P |
| 113 | 438.1 | 13.13 | A | Raman and infrared | 5.8 | P 100%; stretches P–P |
| 114 | 453.5 | 13.60 | A | Raman and infrared | 3.9 | P 100%; stretches P–P |
| 115 | 458.1 | 13.73 | A | Raman and infrared | 3.9 | P 100%; stretches P–P |
| 116 | 475.9 | 14.27 | A | Raman and infrared | 7.8 | P 100%; stretches P–P |
| 117 | 482.6 | 14.47 | A | Raman and infrared | 7.9 | P 100%; stretches P–P |

The eigenvectors of the lowest and highest modes follow, weighted by mass and of unit length, with one partner of any degenerate set:

| Atom | 10 cm⁻¹ (A) | 11 cm⁻¹ (A) | 13 cm⁻¹ (A) | 476 cm⁻¹ (A) | 483 cm⁻¹ (A) |
| --- | --- | --- | --- | --- | --- |
| P1 | 0.009 0.011 0.000 | -0.019 -0.024 -0.014 | -0.089 -0.039 -0.018 | -0.018 -0.241 -0.248 | 0.007 -0.270 -0.263 |
| P2 | 0.015 0.012 -0.003 | 0.006 -0.024 0.016 | -0.059 -0.031 -0.009 | 0.010 -0.271 -0.259 | -0.020 0.254 0.231 |
| P3 | 0.015 0.010 -0.001 | 0.006 -0.022 0.011 | -0.060 -0.038 -0.003 | -0.054 0.234 0.241 | 0.037 -0.246 -0.231 |
| P4 | 0.009 0.010 0.000 | -0.018 -0.032 -0.004 | -0.090 -0.042 -0.018 | -0.013 0.205 0.240 | -0.012 0.258 0.272 |
| P5 | 0.008 0.007 0.004 | -0.018 -0.023 -0.014 | -0.090 -0.036 -0.023 | 0.024 -0.222 -0.240 | -0.003 -0.260 -0.260 |
| P6 | 0.013 0.006 0.005 | 0.002 -0.024 0.020 | -0.061 -0.030 -0.014 | 0.081 -0.269 -0.236 | -0.028 0.253 0.212 |
| P7 | 0.013 0.010 0.001 | 0.004 -0.018 0.013 | -0.060 -0.034 -0.006 | -0.036 0.303 0.254 | 0.019 -0.247 -0.219 |
| P8 | 0.009 0.011 0.000 | -0.019 -0.034 -0.003 | -0.089 -0.033 -0.024 | 0.011 0.259 0.239 | 0.006 0.260 0.247 |
| Tl1 | 0.206 0.026 -0.096 | 0.043 -0.147 -0.030 | 0.061 0.015 -0.055 | 0.000 0.002 0.000 | 0.000 0.000 -0.002 |
| Tl2 | 0.128 0.040 0.027 | 0.012 -0.089 0.021 | -0.019 -0.103 -0.022 | 0.000 -0.001 -0.002 | 0.001 -0.004 0.000 |
| Tl3 | -0.227 -0.025 0.031 | 0.017 -0.138 -0.059 | 0.179 0.143 -0.025 | 0.000 -0.001 0.000 | 0.000 0.000 0.000 |
| Tl4 | -0.140 0.010 0.044 | -0.139 -0.006 0.078 | -0.216 -0.124 -0.024 | 0.000 0.000 -0.002 | 0.000 0.003 0.000 |
| Tl5 | 0.202 -0.005 -0.020 | 0.050 -0.159 -0.040 | 0.208 0.185 0.075 | 0.000 0.001 0.000 | 0.000 0.000 -0.001 |
| Tl6 | -0.174 -0.014 -0.029 | -0.102 0.113 -0.027 | -0.173 -0.062 0.018 | 0.000 -0.001 0.000 | 0.000 0.000 0.001 |
| Tl7 | 0.164 -0.007 -0.018 | 0.016 -0.164 -0.025 | 0.069 -0.087 -0.015 | 0.000 -0.001 0.000 | 0.000 0.000 -0.001 |
| Tl8 | -0.177 -0.001 0.029 | -0.065 0.086 -0.009 | -0.094 -0.070 -0.037 | 0.000 0.001 0.000 | 0.000 0.000 0.002 |
| Po1 | -0.176 -0.035 0.001 | 0.052 0.232 0.075 | 0.114 0.000 0.002 | -0.001 0.001 -0.003 | 0.000 -0.001 0.003 |
| Po2 | -0.054 -0.023 -0.099 | -0.008 0.243 -0.042 | 0.058 -0.001 -0.023 | 0.000 0.000 0.000 | 0.000 0.000 0.000 |
| Po3 | -0.088 0.001 -0.006 | 0.067 0.109 0.070 | 0.004 -0.034 0.018 | 0.001 -0.001 0.002 | -0.001 0.001 -0.004 |
| Po4 | 0.130 0.043 0.005 | 0.023 -0.124 0.042 | -0.112 -0.017 0.004 | 0.000 0.001 -0.001 | -0.001 -0.001 0.004 |
| Po5 | 0.277 0.032 0.020 | 0.052 -0.183 0.002 | 0.112 0.137 0.074 | -0.001 -0.002 0.000 | 0.001 0.003 -0.002 |
| Po6 | 0.027 0.023 -0.036 | -0.031 -0.066 -0.027 | -0.242 -0.113 -0.005 | 0.000 0.002 -0.002 | -0.001 -0.002 0.000 |
| Po7 | -0.202 -0.037 -0.015 | -0.040 0.237 -0.001 | 0.066 0.010 -0.026 | -0.001 -0.001 0.001 | -0.001 -0.001 0.002 |
| Po8 | -0.260 -0.053 -0.017 | 0.029 0.220 -0.009 | 0.215 0.017 -0.005 | 0.000 -0.001 0.000 | 0.000 0.000 0.000 |
| Po9 | -0.105 0.012 0.003 | -0.065 0.086 -0.015 | -0.136 -0.066 -0.032 | 0.000 0.001 0.001 | 0.000 0.000 -0.001 |
| Po10 | 0.125 0.012 -0.002 | -0.014 -0.145 -0.025 | -0.056 -0.029 -0.009 | 0.000 0.000 0.001 | 0.000 -0.001 0.004 |
| Po11 | 0.209 0.001 -0.015 | 0.022 -0.203 -0.050 | 0.108 0.169 0.004 | 0.000 0.001 -0.001 | 0.000 0.000 -0.002 |
| Po12 | 0.222 0.035 0.032 | 0.030 -0.167 -0.032 | 0.129 0.132 0.100 | 0.000 0.001 0.001 | 0.000 0.000 0.000 |
| Po13 | -0.181 -0.053 0.007 | 0.052 0.244 0.072 | 0.116 0.020 -0.002 | -0.001 0.001 -0.001 | 0.001 -0.001 0.003 |
| Po14 | -0.056 -0.056 0.038 | -0.011 0.246 0.013 | 0.068 0.009 0.104 | 0.000 0.001 0.000 | 0.000 0.000 0.000 |
| Po15 | -0.092 -0.010 -0.016 | 0.070 0.057 0.071 | 0.009 -0.063 0.037 | 0.001 -0.001 0.006 | -0.001 0.000 -0.005 |
| Po16 | 0.129 0.011 0.027 | 0.022 -0.148 0.048 | -0.107 -0.051 0.003 | 0.000 0.000 -0.001 | 0.000 -0.001 0.003 |
| Po17 | 0.267 0.000 0.030 | 0.053 -0.162 0.043 | 0.097 0.134 0.025 | -0.001 -0.001 0.000 | 0.001 0.001 -0.001 |
| Po18 | 0.027 0.019 0.046 | -0.028 -0.061 0.002 | -0.237 -0.105 -0.066 | 0.000 0.000 -0.002 | 0.000 0.001 -0.001 |
| Po19 | -0.203 -0.032 -0.022 | -0.039 0.245 0.003 | 0.060 -0.005 -0.006 | 0.000 -0.001 0.000 | 0.000 -0.001 0.002 |
| Po20 | -0.263 -0.019 0.064 | 0.026 0.234 -0.040 | 0.214 0.007 -0.079 | 0.000 -0.001 0.000 | 0.000 0.000 0.000 |
| Po21 | -0.104 0.005 0.000 | -0.069 0.088 -0.023 | -0.139 -0.082 -0.020 | 0.000 0.000 0.001 | 0.000 0.000 -0.001 |
| Po22 | 0.122 0.049 0.018 | -0.016 -0.132 -0.040 | -0.064 0.083 0.003 | 0.000 -0.002 0.006 | 0.000 -0.002 0.007 |
| Po23 | 0.201 0.000 -0.023 | 0.023 -0.190 -0.047 | 0.131 0.203 0.017 | -0.001 0.001 -0.001 | -0.001 0.002 -0.003 |
| Po24 | 0.031 0.025 -0.011 | -0.011 -0.086 -0.011 | -0.193 -0.144 0.012 | 0.000 0.002 0.002 | -0.001 0.001 0.000 |

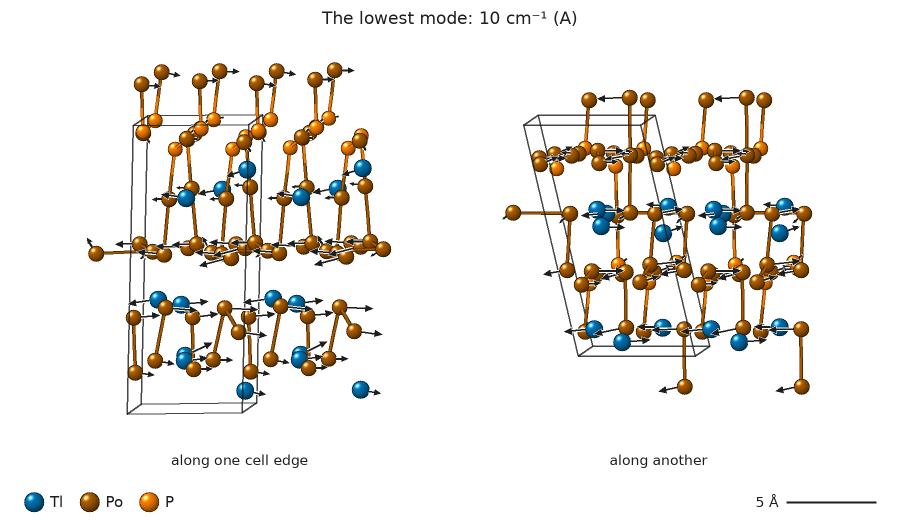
The lowest mode of polymorph S2 of TlPPo3, at 10 cm⁻¹ (A). Its kinetic energy and motion: Po 72%, Tl 28%. The arrows give the atoms' displacements, much enlarged and seen along two edges of the cell. Those under 15% of the largest are left out.

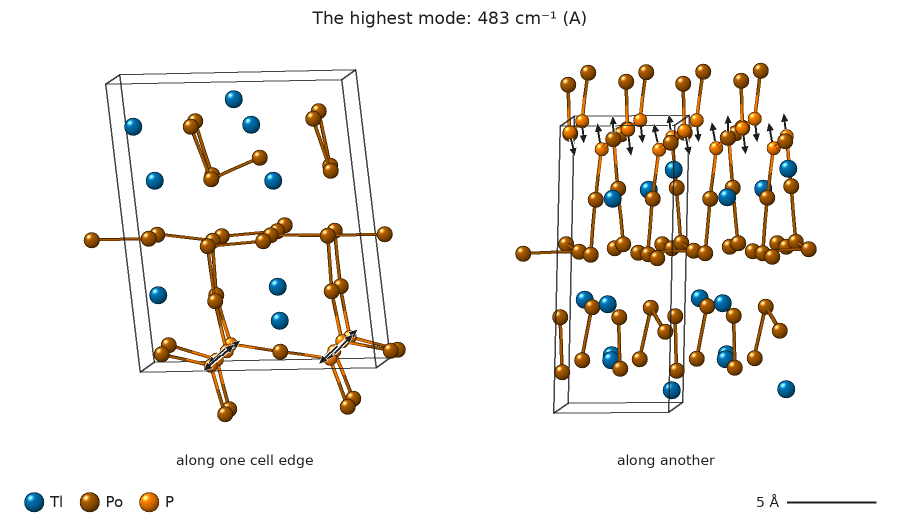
The highest mode of polymorph S2 of TlPPo3, at 483 cm⁻¹ (A). Its kinetic energy and motion: P 100%; stretches P–P. The arrows give the atoms' displacements, much enlarged and seen along two edges of the cell. Those under 15% of the largest are left out.

### Convergence and error bars

To test the settings, a mode was frozen in, by 0.03 Å for the atom that moves most, in both senses. The table has its normal coordinate Q in Å √amu, and the returned forces projected on it, in eV/(Å √amu). The frequency is 521.47 times the root of (F₋ − F₊)/2Q.

| Mode | k-mesh | Cutoff (eV) | Q | F₊ | F₋ | cm⁻¹ |
| --- | --- | --- | --- | --- | --- | --- |
| 10 cm⁻¹ (A) | 6×3×3 | 500 | 1.55094 | -0.000563 | 0.000555 | 9.90 |
| 10 cm⁻¹ (A) | 8×4×4 | 500 | 1.55094 | -0.001492 | -0.000428 | 9.66 |
| 10 cm⁻¹ (A) | 6×3×3 | 650 | 1.55094 | -0.000561 | 0.000555 | 9.89 |
| 483 cm⁻¹ (A) | 6×3×3 | 500 | 0.44285 | -0.399653 | 0.358218 | 482.38 |
| 483 cm⁻¹ (A) | 8×4×4 | 500 | 0.44285 | -0.421026 | 0.336355 | 482.22 |
| 483 cm⁻¹ (A) | 6×3×3 | 650 | 0.44285 | -0.399660 | 0.358270 | 482.39 |

So the mode at 10 cm⁻¹ (A) moves by 0.24 for the finer mesh, 0.01 for the higher cutoff, 0.00 for freezing the mode in place of single atoms and 0.01 for the noise in the force constants, which add in quadrature to ±0.3 cm⁻¹.

So the mode at 483 cm⁻¹ (A) moves by 0.16 for the finer mesh, 0.02 for the higher cutoff, 0.27 for freezing the mode in place of single atoms and 0.01 for the noise in the force constants, which add in quadrature to ±0.4 cm⁻¹.

The error bars are numerical, and rounded up. They leave out the functional's own error, which is usually the larger, and all effects of temperature.

### Against the learned potential

The search kept no frequencies for this cell, so they can't be compared.

```
Our DFT code, r²SCAN+rVV10, a relaxation of the cell and the atoms: 40 atoms (P1 at rest), 6×3×3 k-points, 500 eV, 11.5 min on one NVIDIA GB200 GPU
Our DFT code, r²SCAN+rVV10, the forces and stress at rest: 40 atoms (P1 at rest), 6×3×3 k-points, 500 eV, 17 s on one NVIDIA GB200 GPU
Our DFT code, r²SCAN+rVV10, the forces of a displaced cell: 40 atoms (P1 at rest), 6×3×3 k-points, 500 eV, 15 s (median of 240 runs) on one NVIDIA GB200 GPU
Our DFT code, r²SCAN+rVV10, the forces of a frozen mode: 40 atoms (P1 at rest), 6×3×3 k-points, 500 eV, 16 s (median of 4 runs) on one NVIDIA GB200 GPU
Our DFT code, r²SCAN+rVV10, the forces of a frozen mode: 40 atoms (P1 at rest), 8×4×4 k-points, 500 eV, 30 s (median of 4 runs) on one NVIDIA GB200 GPU
Our DFT code, r²SCAN+rVV10, the forces of a frozen mode: 40 atoms (P1 at rest), 6×3×3 k-points, 650 eV, 21 s (median of 4 runs) on one NVIDIA GB200 GPU
```

### Limits

Only Γ was calculated, so these modes say nothing of distortions that enlarge the cell. They are harmonic, at 0 K.

## Surface energies, cleavage and equilibrium shape of TlPPo₃, polymorph S2

### Set-up

The slabs are cut from polymorph S2, as DFT relaxed it. Miller indices refer to the conventional P1 cell with a = 6.477, b = 13.608 and c = 16.333 Å, α = 97.9°, β = 90.8° and γ = 103.6°.

A face's energy γ is what it costs to make a unit of its area, found from a slab with two faces: γ = (E_slab − N e_crystal)/2A, where the slab has N atoms and A is the area of one side. It sets which faces a crystal shows, where it cleaves, and how much small particles or thin films pay for their surface.

The many faces and cuts are ranked first in PET-MAD, an open machine-learned potential trained on r²SCAN, with the D3 dispersion correction added. The faces tried are the lattice's densest planes and those whose planes of atoms lie furthest apart. Each is cut between every two planes of atoms, through a plane whose atoms can be shared between the two sides, and along the path that breaks the weakest bonds, which needn't be flat. Every slab has the crystal's own composition. The lowest cuts are relaxed with their middle held, first in their own symmetry and then after a random shake of 0.1 Å.

### The ranking in PET-MAD

| Face | Spacing of lattice planes (Å) | Widest empty space between planes of atoms (Å) | Faces of its kind, with their opposites |
| --- | --- | --- | --- |
| (001) | 16.16 | 2.78 | 2 |
| (010) | 13.09 | 2.09 | 2 |
| (0 1 −1) | 10.98 | 0.81 | 2 |
| (011) | 9.52 | 1.29 | 2 |
| (0 1 −2) | 7.37 | 0.86 | 2 |
| (012) | 6.47 | 0.60 | 2 |
| (0 2 −1) | 6.40 | 0.82 | 2 |
| (100) | 6.29 | 0.60 | 2 |
| (1 −1 0) | 6.29 | 0.60 | 2 |
| (1 0 −1) | 5.96 | 0.48 | 2 |
| (021) | 5.78 | 1.14 | 2 |

For the cuts that were relaxed the program returned the following, with energies in J/m². Each relaxation has at most 90 steps, and a shake is kept only if it gains over 0.02 J/m² and 4%. A result is rejected if an atom moves over 3 Å, atoms come too close, the slab swells by 2.4 Å or its surface energy falls below −0.03 J/m², which may also drop a real reconstruction. Broken bonds are counted for one surface cell, whose area is given. A bond's cutoff is put in the widest gap among that pair's distances in the crystal, between 1.15 and 1.4 times the shortest, which gives 2.76 Å for P–P, 3.55 Å for P–Po, 3.97 Å for Po–Po and 4.08 Å for Tl–Po.

| Face | Atoms | Area (Å²) | Like sides | Broken bonds | Largest move (Å) | As cut | Relaxed | Shaken |
| --- | --- | --- | --- | --- | --- | --- | --- | --- |
| (001) | 40 | 85.7 | no | 4 Tl–Po, 4 Po–Po | 0.80 | 0.276 | 0.251 | 0.251 |
| (001) | 80 | 171.4 | no | 14 Tl–Po, 8 Po–Po | 0.83 | 0.301 | 0.270 | 0.270 |
| (001) | 40 | 85.7 | no | 7 Tl–Po, 4 Po–Po | 0.83 | 0.301 | 0.270 | 0.270 |
| (001) | 80 | 171.4 | no | 14 Tl–Po, 8 Po–Po | 1.13 | 0.317 | 0.281 | 0.281 |
| (010) | 40 | 105.8 | no | 2 Po–Po, 8 Tl–Po, 2 P–Po | 1.16 | 0.362 | 0.287 | 0.287 |
| (0 1 −1) | 80 | 126.1 | no | 4 Po–Po, 8 Tl–Po, 3 P–Po | 0.85 | 0.358 | 0.298 | 0.298 |
| (010) | 40 | 105.8 | no | 2 P–Po, 2 Po–Po, 7 Tl–Po | 1.23 | 0.341 | 0.298 | 0.298 |
| (021) | 80 | 239.5 | no | 18 Tl–Po, 3 P–Po, 9 Po–Po | 2.96 | 0.367 | 0.302 | 0.302 |
| (010) | 80 | 211.6 | no | 16 Tl–Po, 4 P–Po, 4 Po–Po | 1.03 | 0.361 | 0.309 | 0.307 |
| (0 1 −1) | 160 | 252.2 | no | 17 Tl–Po, 8 Po–Po, 6 P–Po | 0.94 | 0.380 | 0.310 | 0.310 |
| (011) | 80 | 145.5 | no | 13 Tl–Po, 3 P–Po, 4 Po–Po | 1.16 | 0.371 | 0.311 | 0.311 |
| (012) | 160 | 428.1 | no | 32 Tl–Po, 10 P–Po, 12 Po–Po | 2.36 | 0.397 | 0.312 | 0.312 |
| (0 1 −1) | 160 | 252.2 | no | 17 Tl–Po, 8 Po–Po, 6 P–Po | 0.99 | 0.382 | 0.313 | 0.313 |
| (012) | 160 | 428.1 | no | 32 Tl–Po, 10 P–Po, 12 Po–Po | 2.31 | 0.398 | 0.313 | 0.313 |
| (021) | 80 | 239.5 | no | 3 P–Po, 18 Tl–Po, 9 Po–Po | 0.70 | 0.380 | 0.316 | 0.316 |
| (011) | 80 | 145.5 | no | 11 Tl–Po, 6 Po–Po, 2 P–Po | 0.66 | 0.368 | 0.316 | 0.316 |
| (021) | 80 | 239.5 | no | 18 Tl–Po, 9 Po–Po, 3 P–Po | 0.65 | 0.375 | 0.318 | rejected |
| (010) | 40 | 105.8 | no | 8 Tl–Po, 2 P–Po, 2 Po–Po | 0.44 | 0.354 | 0.321 | 0.321 |
| (012) | 80 | 214.1 | no | 16 Tl–Po, 5 P–Po, 6 Po–Po | 1.09 | 0.392 | 0.322 | 0.322 |
| (011) | 80 | 145.5 | no | 5 Po–Po, 10 Tl–Po, 3 P–Po | 1.34 | 0.423 | 0.329 | 0.329 |
| (011) | 80 | 145.5 | no | 7 Po–Po, 11 Tl–Po, 1 P–Po | 1.02 | 0.386 | 0.331 | 0.331 |
| (011) | 160 | 290.9 | no | 25 Tl–Po, 10 Po–Po, 6 P–Po | 1.89 | 0.426 | 0.331 | 0.331 |
| (0 1 −1) | 80 | 126.1 | no | 6 Po–Po, 10 Tl–Po, 1 P–Po | 0.63 | 0.401 | 0.332 | 0.332 |
| (0 2 −1) | 80 | 216.4 | no | 7 P–Po, 13 Tl–Po, 5 Po–Po | 1.29 | 0.430 | 0.333 | 0.333 |
| (011) | 80 | 145.5 | no | 11 Tl–Po, 6 Po–Po, 2 P–Po | 0.70 | 0.372 | 0.335 | 0.335 |
| (010) | 40 | 105.8 | no | 10 Tl–Po, 1 P–Po, 3 Po–Po | 0.99 | 0.401 | 0.336 | 0.336 |
| (012) | 80 | 214.1 | no | 20 Tl–Po, 3 P–Po, 8 Po–Po | 0.68 | 0.370 | 0.338 | 0.338 |
| (0 1 −2) | 80 | 187.8 | no | 6 Po–Po, 13 Tl–Po, 5 P–Po | 1.56 | 0.429 | 0.339 | 0.338 |
| (0 2 −1) | 160 | 432.8 | no | 32 Tl–Po, 16 Po–Po, 6 P–Po | 2.34 | 0.442 | 0.346 | 0.346 |
| (021) | 80 | 239.5 | no | 18 Tl–Po, 8 Po–Po, 4 P–Po | 0.62 | 0.375 | 0.346 | 0.346 |
| (0 1 −1) | 80 | 126.1 | no | 6 Po–Po, 2 P–Po, 8 Tl–Po | 0.52 | 0.389 | 0.347 | 0.347 |
| (0 2 −1) | 80 | 216.4 | no | 16 Tl–Po, 8 Po–Po, 3 P–Po | 1.29 | 0.440 | 0.348 | 0.348 |
| (0 1 −2) | 80 | 187.8 | no | 12 Tl–Po, 8 Po–Po, 3 P–Po | 1.04 | 0.434 | 0.350 | 0.350 |
| (0 2 −1) | 80 | 216.4 | no | 9 Po–Po, 19 Tl–Po, 3 P–Po | 0.90 | 0.431 | 0.350 | 0.350 |
| (0 1 −2) | 80 | 187.8 | no | 14 Tl–Po, 8 Po–Po, 3 P–Po | 0.89 | 0.430 | 0.353 | 0.353 |
| (0 1 −2) | 80 | 187.8 | no | 12 Tl–Po, 4 P–Po, 8 Po–Po | 0.94 | 0.425 | 0.357 | 0.357 |
| (100) | 80 | 220.1 | no | 14 Po–Po, 11 Tl–Po, 2 P–P | 2.65 | 0.512 | 0.390 | 0.388 |
| (100) | 80 | 220.1 | no | 10 Tl–Po, 13 Po–Po, 2 P–P | 2.44 | 0.504 | 0.395 | 0.395 |
| (100) | 80 | 220.1 | no | 11 Tl–Po, 13 Po–Po, 2 P–P | 2.22 | 0.510 | 0.396 | 0.396 |
| (1 −1 0) | 80 | 220.3 | no | 2 P–P, 13 Po–Po, 14 Tl–Po | 2.38 | 0.509 | 0.396 | 0.396 |
| (1 −1 0) | 80 | 220.3 | no | 14 Po–Po, 15 Tl–Po, 2 P–P | 2.55 | 0.494 | 0.400 | 0.400 |
| (1 0 −1) | 80 | 232.4 | no | 12 Tl–Po, 15 Po–Po, 1 P–Po, 2 P–P | 2.09 | 0.530 | 0.401 | 0.401 |
| (1 −1 0) | 160 | 440.5 | no | 25 Po–Po, 27 Tl–Po, 1 P–Po, 4 P–P | 2.39 | 0.517 | 0.402 | 0.402 |
| (100) | 80 | 220.1 | no | 18 Tl–Po, 12 Po–Po, 2 P–P | 0.78 | 0.508 | 0.407 | 0.407 |
| (1 0 −1) | 80 | 232.4 | no | 3 P–Po, 13 Po–Po, 14 Tl–Po, 2 P–P | 1.65 | 0.541 | 0.410 | 0.408 |
| (1 −1 0) | 80 | 220.3 | no | 1 P–Po, 2 P–P, 15 Tl–Po, 13 Po–Po | 1.02 | 0.508 | 0.413 | 0.413 |
| (100) | 80 | 220.1 | no | 19 Tl–Po, 1 P–Po, 2 P–P, 13 Po–Po | 1.68 | 0.525 | 0.413 | 0.413 |
| (1 0 −1) | 80 | 232.4 | no | 14 Po–Po, 2 P–Po, 16 Tl–Po, 2 P–P | 1.56 | 0.551 | 0.422 | 0.422 |
| (1 0 −1) | 80 | 232.4 | no | 1 P–Po, 12 Tl–Po, 14 Po–Po, 2 P–P | 1.27 | 0.551 | 0.428 | 0.427 |
| (1 0 −1) | 80 | 232.4 | no | 17 Tl–Po, 15 Po–Po, 1 P–Po, 2 P–P | 1.94 | 0.528 | 0.433 | 0.433 |
| (1 0 −1) | 80 | 232.4 | no | 14 Po–Po, 19 Tl–Po, 2 P–Po, 2 P–P | 1.32 | 0.547 | 0.436 | rejected |

A face's best cut is its lowest, though a tie within 5% goes to one with like sides, and then to the one with fewest atoms.

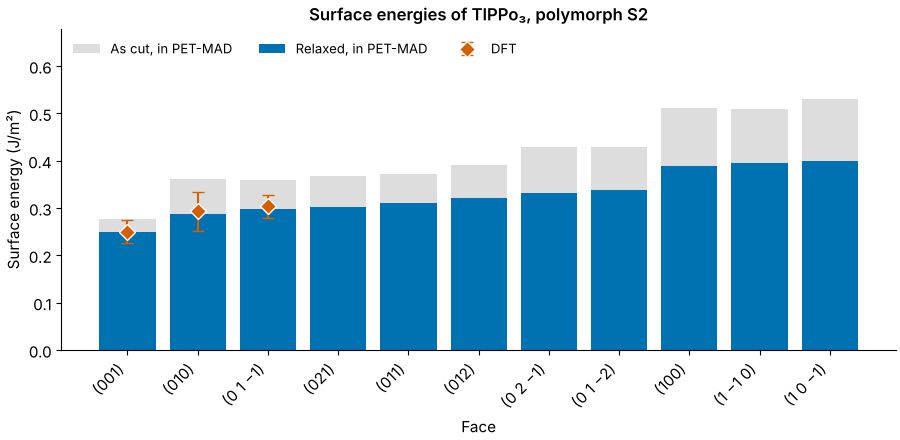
The energy of each face's best cut, before and after relaxing in PET-MAD, and in DFT for the faces that were run there, with their numerical errors where those are larger than the markers.

### The equilibrium shape

By Wulff's construction, the shape of least surface energy for its volume has each face at a distance from the centre in proportion to its γ. A face whose plane lies outside the others' doesn't appear. Where a slab's sides differ, both get their mean energy.

| Face | γ (J/m²) | Share of the area |
| --- | --- | --- |
| (001) | 0.251 | 30% |
| (010) | 0.287 | 16% |
| (0 1 −1) | 0.298 | 14% |
| (021) | 0.302 | 6% |
| (011) | 0.311 | 4% |
| (012) | 0.322 | none |
| (0 2 −1) | 0.333 | none |
| (0 1 −2) | 0.339 | none |
| (100) | 0.390 | 11% |
| (1 −1 0) | 0.396 | 13% |
| (1 0 −1) | 0.401 | 6% |

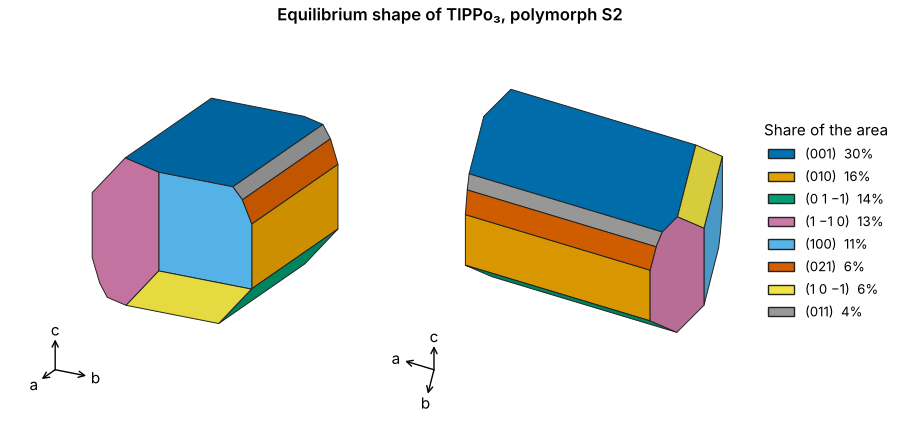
The equilibrium shape by Wulff's construction from PET-MAD's surface energies, seen from two directions. Faces that symmetry makes equal share a colour with their opposites, and the arrows are the cell's edges.

The mean over the area is Σ share × γ = 0.311 J/m², and the faces' spread about it is 18% of that. With the distances in units of γ, the shape has an area of 1.851 and a volume of 0.1921, so its shape factor A/V^(2/3) is 5.56, against (36π)^(1/3) = 4.84 for a sphere. The crystal has 34.61 Å³ an atom, so a particle whose volume is that of a cube of side L has a surface energy per atom of 19.43 meV/Å² × 5.56 × 34.61 Å³/L, which is 75 meV for 5 nm, 19 meV for 20 nm and 4 meV for 100 nm.

### Slabs in DFT

The faces (001), (010) and (0 1 −1) are calculated in r²SCAN+rVV10, in VASP with a 600 eV cutoff. As it is calculated here, without spin or U, the crystal is a metal, so its levels are smeared by a Gaussian of 0.1 eV, and the energies used are energy(sigma->0). Each run starts from PET-MAD's slab. After each DFT point, the next geometry is the least of PET-MAD's energy with its slope corrected to DFT's forces, within 0.2 Å.

#### The (001) face

The slab has 40 atoms in 1 repeat of the crystal, and as cut is 13.4 Å thick between its outermost atoms, with 14.4 Å of vacuum. Its surface cell is 6.477 by 13.608 Å at 103.6°, with an area of 85.68 Å², and its k-mesh is 8×4×1. The cut breaks 4 Tl–Po bonds and 4 Po–Po bonds in each surface cell. Its two sides differ, so a dipole correction is applied, and the energy is the mean of the two. The 13 atoms nearest the middle are held.

The crystal itself is calculated first, in a cell with the same surface vectors and a 8×4×3 mesh, so that errors of the mesh cancel. VASP printed:

```
  FREE ENERGIE OF THE ION-ELECTRON SYSTEM (eV)
  ---------------------------------------------------
  free  energy   TOTEN  =     -1904.18903595 eV

  energy  without entropy=    -1904.12210803  energy(sigma->0) =    -1904.15557199

 POSITION                                       TOTAL-FORCE (eV/Angst)
 -----------------------------------------------------------------------------------
     -0.81457      8.77943      8.63282         0.019116     -0.107866     -0.019476
      2.87549      1.10771      7.33147         0.051422     -0.012415      0.185678
      1.25088      2.17142      8.32201         0.033437     -0.030899     -0.030432
      0.81362      7.79662      7.56594         0.031562      0.141379     -0.037967
      2.44878      8.77769      8.60778        -0.001375      0.120429      0.013534
     -0.36512      1.10591      7.32196        -0.052985      0.088807     -0.009091
      4.49759      2.25201      8.22458        -0.043199     -0.117981      0.095205
      4.06317      7.67502      7.66998        -0.013873      0.017213      0.031220
     -1.63951     11.92730      4.78329        -0.005885     -0.025963      0.028842
      4.09240      4.70523      6.22929         0.025233     -0.023148      0.022442
      1.10943      0.06641      1.41745        -0.018369      0.024716      0.062514
      4.07362      5.26750      9.90420        -0.008726      0.098926     -0.025628
      0.51491      6.91190      1.38892        -0.029577      0.001037      0.072288
      0.71669      4.75464     11.60660        -0.016426      0.037298     -0.072969
      0.53362      5.42717      4.46507         0.012882     -0.008564      0.006228
      0.83826     11.52123     11.45527        -0.010883     -0.049008     -0.084704
      5.14577      1.33419     14.23864        -0.043946     -0.152122     -0.011490
      2.02172      4.52164     14.67191         0.115953     -0.030560      0.008150
      1.53996      1.38195     11.00781        -0.035137      0.018098      0.157250
      3.05201      1.89033      4.59365        -0.020095      0.033058     -0.138229
      3.29974      3.26824      1.71771        -0.020453     -0.056301      0.042486
     -0.57407     11.56552      8.12304         0.100054     -0.000041     -0.051970
      2.18553      7.86432     14.61303         0.019119     -0.040165     -0.065385
      2.09580     -1.93301     14.47259         0.035357     -0.068509     -0.090874
      2.31856      8.15995     11.35557        -0.000164     -0.085058      0.005993
      0.42183      8.94304      4.84839         0.073714      0.048216     -0.049767
      3.38278      9.95683      1.96851         0.004930     -0.122470      0.076530
      3.60754      5.98352      3.08692        -0.016109      0.079136     -0.066878
      1.89449      1.16011     14.23880         0.056071      0.014227     -0.059031
     -1.26165      4.47166     14.50358        -0.081459      0.125213     -0.017717
      4.77798      1.67972     11.04704         0.028892      0.096664     -0.122641
     -0.18768      1.97341      4.56526        -0.014146      0.089882     -0.026426
      0.07005      3.27182      1.63450         0.046946     -0.091795      0.014309
      2.67810     11.60943      7.99325        -0.087114     -0.143359      0.004545
     -1.04906      7.67937     14.60206        -0.020928      0.142398     -0.082214
      2.17434     10.98452     14.76887        -0.053888      0.062246      0.041650
     -0.92162      8.21615     11.40051         0.037496     -0.055749      0.065724
      3.65543      8.71759      4.84707        -0.022900      0.010176     -0.022714
      0.15692     10.22203      2.01526         0.010864      0.004568      0.125718
      1.03290      5.04784      7.95683        -0.085409     -0.031717      0.025296
 -----------------------------------------------------------------------------------
    total drift:                               -0.004290      0.004930     -0.021693
```

Its 40 atoms have −1904.1556 eV, or −47.60389 eV each, and its largest force is 0.193 eV/Å. Those leftover forces are taken off the slab's, and the work that they do is added back to its energy, so that only the face moves the atoms.

The slab's point 1:

```
       N       E                     dE             d eps       ncg     rms          rms(c)
DAV:   1    -0.190203385208E+04   -0.19020E+04   -0.11278E+01 17460   0.168E+01    0.290E+00
DAV:   2    -0.190153189194E+04    0.50196E+00   -0.89864E+00 20025   0.108E+01    0.244E+00
DAV:   3    -0.190143386337E+04    0.98029E-01   -0.72857E-01 19425   0.421E+00    0.252E+00
DAV:   4    -0.190147813278E+04   -0.44269E-01   -0.15425E-01 19320   0.146E+00    0.301E+00
DAV:   5    -0.190143956287E+04    0.38570E-01   -0.24327E-01 20295   0.306E+00    0.155E+00
DAV:   6    -0.190145671667E+04   -0.17154E-01   -0.95305E-02 19500   0.107E+00    0.119E+00
DAV:   7    -0.190145185854E+04    0.48581E-02   -0.11090E-02 18705   0.687E-01    0.105E+00
DAV:   8    -0.190145129423E+04    0.56431E-03   -0.91042E-03 19095   0.471E-01    0.594E-01
DAV:   9    -0.190145146452E+04   -0.17029E-03   -0.17139E-03 18870   0.241E-01    0.465E-01
DAV:  10    -0.190145156228E+04   -0.97756E-04   -0.14103E-03 18870   0.240E-01    0.251E-01
DAV:  11    -0.190145175384E+04   -0.19156E-03   -0.40482E-04 18255   0.899E-02    0.173E-01
DAV:  12    -0.190145185544E+04   -0.10160E-03   -0.22152E-04 15990   0.742E-02    0.906E-02
DAV:  13    -0.190145193790E+04   -0.82459E-04   -0.15659E-04 16170   0.484E-02    0.373E-02
DAV:  14    -0.190145197363E+04   -0.35726E-04   -0.32933E-05  9990   0.297E-02    0.901E-03
DAV:  15    -0.190145202380E+04   -0.50172E-04   -0.16152E-05  9045   0.269E-02    0.135E-02
DAV:  16    -0.190145206110E+04   -0.37296E-04   -0.26576E-05  9825   0.257E-02    0.665E-03
DAV:  17    -0.190145208236E+04   -0.21262E-04   -0.76945E-06  8700   0.173E-02    0.510E-03
DAV:  18    -0.190145212457E+04   -0.42207E-04   -0.20702E-05  8985   0.161E-02    0.321E-03
DAV:  19    -0.190145214085E+04   -0.16282E-04   -0.76663E-06  8880   0.141E-02    0.479E-03
DAV:  20    -0.190145216061E+04   -0.19759E-04   -0.62236E-06  8430   0.126E-02    0.204E-03
DAV:  21    -0.190145217816E+04   -0.17551E-04   -0.12354E-05  9450   0.123E-02    0.126E-03
DAV:  22    -0.190145218495E+04   -0.67899E-05   -0.21792E-06  8565   0.922E-03
   1 F= -.19014522E+04 E0= -.19014150E+04  d E =-.742886E-01

  FREE ENERGIE OF THE ION-ELECTRON SYSTEM (eV)
  ---------------------------------------------------
  free  energy   TOTEN  =     -1901.45218495 eV

  energy  without entropy=    -1901.37789631  energy(sigma->0) =    -1901.41504063

 dipolmoment           0.000000      0.000000      0.347299 electrons x Angstroem

 POSITION                                       TOTAL-FORCE (eV/Angst)
 -----------------------------------------------------------------------------------
      6.11195      1.10591     13.13304        -0.061085      0.014040     -0.056326
      2.87549      1.10771     13.14256         0.002643     -0.117464      0.179008
      0.81362      7.79662     13.37702         0.031869     -0.034454     -0.037595
      4.06317      7.67502     13.48106        -0.008624     -0.107938     -0.073803
      4.49759      2.25201     14.03566        -0.012674     -0.030020      0.146125
      1.25088      2.17142     14.13310         0.019356      0.109897     -0.027232
      2.44878      8.77769     14.41886        -0.017555      0.289766     -0.025325
     -0.81457      8.77943     14.44391         0.065389      0.070277     -0.036647
      0.78763      7.23859      7.37181        -0.035295      0.038016      0.066132
      1.68796      0.11261      7.77789         0.014773     -0.030320     -0.160234
      0.63366      5.34430     10.28639        -0.007170     -0.010013      0.027186
     -1.75339     11.89966     10.85843        -0.040957     -0.075695     -0.020217
      4.09240      4.70523     12.04037         0.069304      0.092126      0.091762
      4.07362      5.26750     15.71528        -0.030271      0.009895      0.001120
      0.54438     11.42965     17.37556         0.015455     -0.008419     -0.062891
      0.62329      4.67833     17.49078        -0.003552     -0.007177      0.035426
      0.28503      3.20252      7.46420        -0.063574      0.029203      0.016442
      3.52081      3.31851      7.57948        -0.011024     -0.048733     -0.023928
      3.72265     10.13114      7.88396         0.117363     -0.047935     -0.019488
      0.56541     10.49527      8.02572        -0.150326     -0.034100      0.019144
      3.76399      6.05561      8.90540         0.018530      0.011057      0.017039
     -0.12051      1.95289     10.40613        -0.034236      0.064673     -0.057390
      3.12903      1.90387     10.47705        -0.021683      0.079903     -0.180410
      3.85607      8.72372     10.76789        -0.021292     -0.003246     -0.020704
      0.62202      8.93705     10.76056         0.118820      0.042054     -0.107158
      1.03290      5.04784     13.76791        -0.092414     -0.049031      0.013186
      2.67810     11.60943     13.80433        -0.122148     -0.136847      0.012299
     -0.57407     11.56552     13.93413         0.180405     -0.059847      0.067586
      1.43063      1.34434     16.78089        -0.012033     -0.035233      0.176155
      4.66517      1.58834     16.78600         0.012907      0.158414     -0.055949
      2.20732      8.13525     17.11503         0.025355     -0.110662      0.084746
     -1.02919      8.18929     17.18017        -0.007854     -0.130006      0.147595
      4.89157      1.20810     19.98793         0.025350     -0.162588     -0.012516
      1.64585      1.02330     20.00961         0.041269      0.053740     -0.012326
     -1.42874     11.19158     20.24757         0.000360     -0.113111     -0.049989
      5.06230      4.33860     20.32854        -0.037685      0.065428     -0.159662
     -1.31615      7.53586     20.29503        -0.029849      0.215208      0.013257
      1.91401      7.74077     20.32436         0.053844     -0.050045      0.026482
      1.84052      4.42214     20.53895         0.036353     -0.053479      0.009940
      1.87399     10.87837     20.49126        -0.028045      0.112667      0.049158
 -----------------------------------------------------------------------------------
    total drift:                                0.001633      0.003750      0.000980
```

The slab's point 2, which is its lowest:

```
       N       E                     dE             d eps       ncg     rms          rms(c)
DAV:   1    -0.187607422874E+04   -0.18761E+04   -0.75894E+03 18525   0.429E+02    0.865E+00
DAV:   2    -0.189989123568E+04   -0.23817E+02   -0.23444E+02 18720   0.463E+01    0.212E+00
DAV:   3    -0.190147969246E+04   -0.15885E+01   -0.16269E+01 20115   0.148E+01    0.173E+00
DAV:   4    -0.190151531060E+04   -0.35618E-01   -0.38178E-01 19335   0.267E+00    0.150E+00
DAV:   5    -0.190151401853E+04    0.12921E-02   -0.51449E-02 20040   0.108E+00    0.107E+00
DAV:   6    -0.190151509876E+04   -0.10802E-02   -0.35838E-02 19785   0.113E+00    0.302E-01
DAV:   7    -0.190151683088E+04   -0.17321E-02   -0.90590E-03 19320   0.510E-01    0.173E-01
DAV:   8    -0.190151685731E+04   -0.26426E-04   -0.13107E-03 18870   0.280E-01    0.104E-01
DAV:   9    -0.190151703334E+04   -0.17603E-03   -0.62306E-04 18435   0.131E-01    0.637E-02
DAV:  10    -0.190151713041E+04   -0.97070E-04   -0.10863E-04 16485   0.735E-02    0.342E-02
DAV:  11    -0.190151723375E+04   -0.10334E-03   -0.59635E-05 13020   0.417E-02    0.129E-02
DAV:  12    -0.190151731620E+04   -0.82452E-04   -0.18456E-05 10050   0.249E-02    0.669E-03
DAV:  13    -0.190151738801E+04   -0.71804E-04   -0.12581E-05  8730   0.185E-02    0.413E-03
DAV:  14    -0.190151745102E+04   -0.63014E-04   -0.12117E-05  9315   0.163E-02    0.312E-03
DAV:  15    -0.190151751911E+04   -0.68092E-04   -0.12933E-05  9120   0.133E-02    0.250E-03
DAV:  16    -0.190151756770E+04   -0.48585E-04   -0.91453E-06  9210   0.125E-02    0.194E-03
DAV:  17    -0.190151761212E+04   -0.44420E-04   -0.98735E-06  8940   0.113E-02    0.166E-03
DAV:  18    -0.190151764493E+04   -0.32811E-04   -0.10098E-05  9375   0.104E-02    0.131E-03
DAV:  19    -0.190151765184E+04   -0.69064E-05   -0.29178E-06  8685   0.873E-03
   1 F= -.19015177E+04 E0= -.19014848E+04  d E =-.656133E-01

  FREE ENERGIE OF THE ION-ELECTRON SYSTEM (eV)
  ---------------------------------------------------
  free  energy   TOTEN  =     -1901.51765184 eV

  energy  without entropy=    -1901.45203856  energy(sigma->0) =    -1901.48484520

 dipolmoment           0.000000      0.000000      0.322957 electrons x Angstroem

 POSITION                                       TOTAL-FORCE (eV/Angst)
 -----------------------------------------------------------------------------------
      6.11195      1.10591     13.13304        -0.066615      0.030829     -0.100500
      2.87549      1.10771     13.14256        -0.011573     -0.087391      0.084176
      0.81362      7.79662     13.37702         0.038617      0.020774     -0.091917
      4.06317      7.67502     13.48106        -0.011868     -0.052047     -0.128011
      4.49759      2.25201     14.03566        -0.009739     -0.040838      0.112285
      1.25088      2.17142     14.13310         0.020094      0.040682      0.018875
      2.44878      8.77769     14.41886        -0.041039      0.203690      0.134291
     -0.81457      8.77943     14.44391         0.090777     -0.025859      0.105402
      0.70857      7.29978      7.44235        -0.016180      0.000997      0.077791
      1.71277      0.17138      7.57789        -0.017736     -0.003503     -0.073058
      0.60808      5.34162     10.31697         0.005819     -0.006843     -0.006050
     -1.80393     11.92176     10.78651        -0.020852     -0.022171     -0.009608
      4.09240      4.70523     12.04037         0.050798      0.037472      0.107195
      4.07362      5.26750     15.71528         0.004641      0.010753      0.014587
      0.64330     11.46446     17.40460        -0.016848     -0.059823     -0.032001
      0.72784      4.65503     17.52595        -0.016087      0.048671     -0.079040
      0.15034      3.26304      7.45519         0.075844     -0.100559      0.038879
      3.41751      3.34111      7.53425        -0.074968     -0.007034      0.078310
      3.79603     10.19382      7.82985        -0.091548     -0.079119      0.096993
      0.54023     10.55414      8.00434         0.088149     -0.018592      0.089755
      3.73670      6.06128      8.96542        -0.037889      0.027584     -0.086844
     -0.17407      1.94889     10.34911        -0.044274      0.082167      0.001173
      3.07056      1.92503     10.43022         0.006885      0.056319     -0.118937
      3.88624      8.71752     10.76987         0.012168      0.023828     -0.045645
      0.65664      8.96364     10.73178         0.042774      0.065630     -0.057525
      1.03290      5.04784     13.76791        -0.090911     -0.032364      0.063483
      2.67810     11.60943     13.80433        -0.105117     -0.109019      0.016550
     -0.57407     11.56552     13.93413         0.155272     -0.061527      0.040422
      1.43454      1.32235     16.79431        -0.013000     -0.018067      0.145696
      4.66829      1.65320     16.79480         0.004995      0.056364     -0.111627
      2.22632      8.11606     17.17914        -0.014043     -0.043024     -0.023099
     -1.01949      8.15445     17.24581         0.053040     -0.001329      0.044095
      4.92588      1.22378     20.00128         0.001993     -0.095850     -0.024886
      1.67380      1.03786     20.03956         0.037074     -0.032315     -0.065517
     -1.42463     11.19635     20.33497         0.107694     -0.026583     -0.101995
      5.07718      4.35522     20.21473        -0.112627      0.119639      0.019644
     -1.28102      7.61003     20.36167        -0.003863      0.076804     -0.091508
      1.95826      7.74798     20.39687         0.018427      0.007676     -0.069799
      1.81971      4.44200     20.60610         0.117332     -0.035021      0.030522
      1.92258     10.90820     20.59748        -0.115616      0.049000     -0.002561
 -----------------------------------------------------------------------------------
    total drift:                               -0.000121      0.000691     -0.001721
```

For each point the relaxation's driver returned the following. Its force is the largest on a free atom, after the crystal's are taken off.

| Point | Energy (eV) | Work added back (eV) | Largest force (eV/Å) | Surface energy (J/m²) | Expected further fall (J/m²) | Electronic cycles |
| --- | --- | --- | --- | --- | --- | --- |
| 1 | −1901.4150 | 0.0126 | 0.170 | 0.2574 | 0.0078 | 22 |
| 2 | −1901.4848 | 0.0052 | 0.128 | 0.2502 | 0.0039 | 19 |

At the lowest point, γ = (E_slab + W − N e_crystal)/2A = (−1901.4848 + (0.0052) − 40 × (−47.60389))/(2 × 85.68) = 0.01562 eV/Å², or 0.250 J/m². PET-MAD gave 0.251. The largest force on a held atom is 0.25 eV/Å. The relaxation ends here, since a further step is expected to gain under 0.004 J/m².

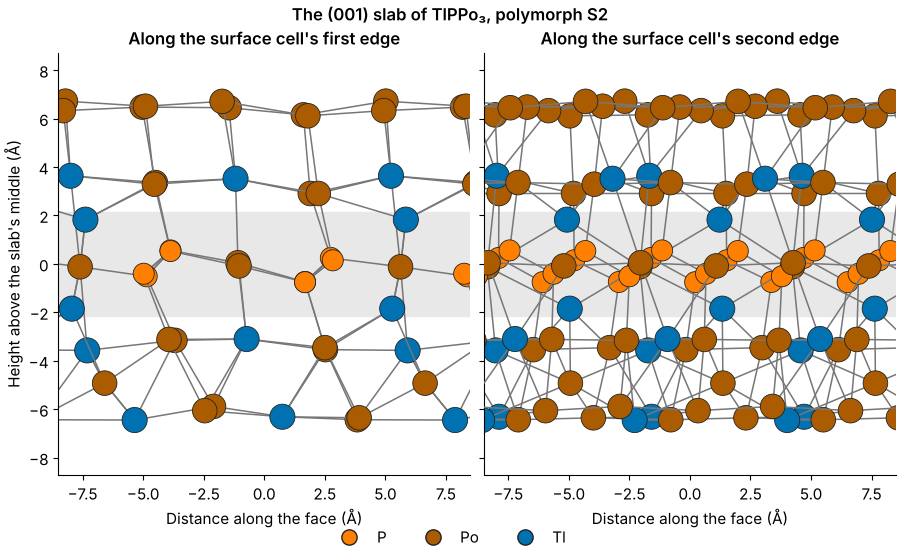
The (001) slab at its lowest point in DFT, seen edge on from two directions, with vacuum above and below. The grey band spans the atoms that were held where the crystal has them.

To test the thickness, the same cut is relaxed in PET-MAD with more repeats and a deeper skin of free atoms, in the cut's own symmetry. It returned:

| Atoms | Thickness (Å) | Energy (eV) | Crystal's energy per atom (eV) | γ (J/m²) |
| --- | --- | --- | --- | --- |
| 40 | 13.38 | −151.3949 | −3.851844 | 0.2505 |
| 80 | 29.54 | −305.5010 | −3.851844 | 0.2474 |
| 120 | 45.70 | −459.8047 | −3.851844 | 0.2260 |

The last repeat changes γ about as much as the one before, or more, so this test hasn't settled. The freed atoms may be relaxing as they would in the crystal, and not because of the face.

Once relaxed it has Po outermost on top and Tl and Po below. The atom that moved most is Tl 10, by 0.71 Å. The atoms are numbered in the order of VASP's output. In the table x and y lie in the face and z is the height above the slab's middle, all in Å. The move is from the atom's place in the crystal, and a positive outward move is away from the middle. Neighbours are counted out to the bonds' cutoffs.

| Atom | x | y | z | Move | Outward | Neighbours in the crystal, as cut and relaxed |
| --- | --- | --- | --- | --- | --- | --- |
| P 1 | 6.112 | 1.106 | −0.757 | held |  | 4, 4, 4 |
| P 2 | 2.875 | 1.108 | −0.747 | held |  | 4, 4, 4 |
| P 3 | 0.814 | 7.797 | −0.513 | held |  | 4, 4, 4 |
| P 4 | 4.063 | 7.675 | −0.409 | held |  | 3, 3, 3 |
| P 5 | 4.498 | 2.252 | 0.146 | held |  | 3, 3, 3 |
| P 6 | 1.251 | 2.171 | 0.243 | held |  | 4, 4, 4 |
| P 7 | 2.449 | 8.778 | 0.529 | held |  | 4, 4, 4 |
| P 8 | −0.815 | 8.779 | 0.554 | held |  | 4, 4, 4 |
| Tl 9 | 0.709 | 7.300 | −6.448 | 0.497 | −0.242 | 7, 5, 5 |
| Tl 10 | 1.713 | 0.171 | −6.312 | 0.705 | −0.349 | 7, 5, 6 |
| Tl 11 | 0.608 | 5.342 | −3.573 | 0.121 | −0.041 | 6, 6, 6 |
| Tl 12 | −1.804 | 11.922 | −3.103 | 0.253 | −0.192 | 8, 8, 8 |
| Tl 13 | 4.092 | 4.705 | −1.850 | held |  | 5, 5, 5 |
| Tl 14 | 4.074 | 5.268 | 1.825 | held |  | 5, 5, 5 |
| Tl 15 | 0.643 | 11.464 | 3.515 | 0.246 | +0.138 | 8, 8, 7 |
| Tl 16 | 0.728 | 4.655 | 3.636 | 0.148 | +0.108 | 7, 7, 7 |
| Po 17 | 0.150 | 3.263 | −6.435 | 0.081 | −0.010 | 7, 6, 6 |
| Po 18 | 3.418 | 3.341 | −6.356 | 0.139 | −0.005 | 6, 5, 5 |
| Po 19 | 3.796 | 10.194 | −6.060 | 0.479 | −0.050 | 6, 5, 5 |
| Po 20 | 0.540 | 10.554 | −5.886 | 0.537 | −0.178 | 7, 6, 6 |
| Po 21 | 3.737 | 6.061 | −4.925 | 0.165 | −0.067 | 7, 7, 7 |
| Po 22 | −0.174 | 1.949 | −3.541 | 0.039 | +0.027 | 8, 8, 8 |
| Po 23 | 3.071 | 1.925 | −3.460 | 0.047 | −0.025 | 6, 6, 7 |
| Po 24 | 3.886 | 8.718 | −3.120 | 0.256 | −0.112 | 6, 6, 6 |
| Po 25 | 0.657 | 8.964 | −3.158 | 0.247 | −0.072 | 7, 7, 7 |
| Po 26 | 1.033 | 5.048 | −0.122 | held |  | 8, 8, 8 |
| Po 27 | 2.678 | 11.609 | −0.086 | held |  | 6, 6, 5 |
| Po 28 | −0.574 | 11.566 | 0.044 | held |  | 6, 6, 6 |
| Po 29 | 1.435 | 1.322 | 2.904 | 0.124 | −0.025 | 6, 6, 6 |
| Po 30 | 4.668 | 1.653 | 2.905 | 0.129 | −0.063 | 7, 7, 7 |
| Po 31 | 2.226 | 8.116 | 3.289 | 0.103 | +0.012 | 7, 7, 7 |
| Po 32 | −1.019 | 8.154 | 3.356 | 0.121 | +0.034 | 7, 7, 7 |
| Po 33 | 4.926 | 1.224 | 6.111 | 0.251 | −0.048 | 6, 5, 5 |
| Po 34 | 1.674 | 1.038 | 6.150 | 0.253 | −0.010 | 6, 5, 5 |
| Po 35 | −1.425 | 11.196 | 6.445 | 0.344 | +0.051 | 6, 5, 5 |
| Po 36 | 5.077 | 4.355 | 6.325 | 0.207 | −0.100 | 6, 5, 5 |
| Po 37 | −1.281 | 7.610 | 6.472 | 0.248 | −0.051 | 6, 5, 5 |
| Po 38 | 1.958 | 7.748 | 6.507 | 0.257 | −0.027 | 6, 5, 5 |
| Po 39 | 1.820 | 4.442 | 6.716 | 0.250 | +0.123 | 6, 5, 5 |
| Po 40 | 1.923 | 10.908 | 6.708 | 0.264 | +0.018 | 6, 5, 5 |

These are the cut slab's bonds that have an atom within 2 Å of the outermost ones, with the same pairs of atoms after relaxing.

| Bond | Count | Mean and range as cut (Å) | Relaxed (Å) |
| --- | --- | --- | --- |
| Po–Po | 30 | 3.252 (3.06 to 3.62) | 3.259 (3.08 to 3.60) |
| Tl–Po | 20 | 3.641 (3.34 to 4.01) | 3.589 (3.27 to 4.08) |

The surface stress f is the face's pull on the crystal along it. VASP printed these stresses for the slab's lowest point and then for the crystal, where a negative one is tension. x and y are those of the coordinates above, in which the surface cell's edges are (6.477, 0.000) and (−3.195, 13.228) Å.

```
  Direction    XX          YY          ZZ          XY          YZ          ZX
  in kB       1.23269    -2.89803    -2.61872    -0.01609     0.66746     0.51144

  Direction    XX          YY          ZZ          XY          YZ          ZX
  in kB       4.44651    -5.28060    -2.93124     0.24565     0.62444    -0.41524
```

With the slab's cell of 2380.1 Å³, and the 1384.4 Å³ that its atoms fill in the crystal, f = −0.01 (σ_slab V_slab − σ_crystal V_crystal)/2A in N/m. So f_xx = −0.01 × (1.233 × 2380.1 − (4.447) × 1384.4)/(2 × 85.68) = 0.19 N/m, and likewise f_yy = −0.02 and f_xy = 0.02. Its principal values are −0.03 and 0.19 N/m. A positive value means that the face would shrink, and each is the mean of the slab's two sides.

At point 1, one step from the lowest, the slab's stress was:

```
  Direction    XX          YY          ZZ          XY          YZ          ZX
  in kB       1.85478    -1.58826     0.34913    -0.03056     0.24507     0.75633
```

That step changes a principal value by at most 0.18 N/m.

The error bar of this face's principal stresses, in N/m, is 0.182 for the last step. It leaves out the mesh, the thickness and the held atoms.

By Tersoff and Hamann's rule, an STM's current follows the density of the states between the Fermi level and the bias, at the tip. The tip is set to follow the density that those states have on average 2.5 Å above the outermost atom, or 8 times their largest near 5 Å if that is more. From VASP's partial densities the program returned:

| States | Window on the slab's zero (eV) | Levels in it | Density followed (e/Å³) | Lowest and highest tip (Å) | Corrugation (Å) |
| --- | --- | --- | --- | --- | --- |
| filled | −0.98 to −0.48 | 91 | 2.55e−04 | 1.33 and 3.12 | 1.79 |
| empty | −0.48 to 0.02 | 26 | 8.16e−05 | 1.51 and 3.18 | 1.67 |

The tip is kept between −2.0 and 5 Å. An image that rests on few levels depends on the k-mesh.

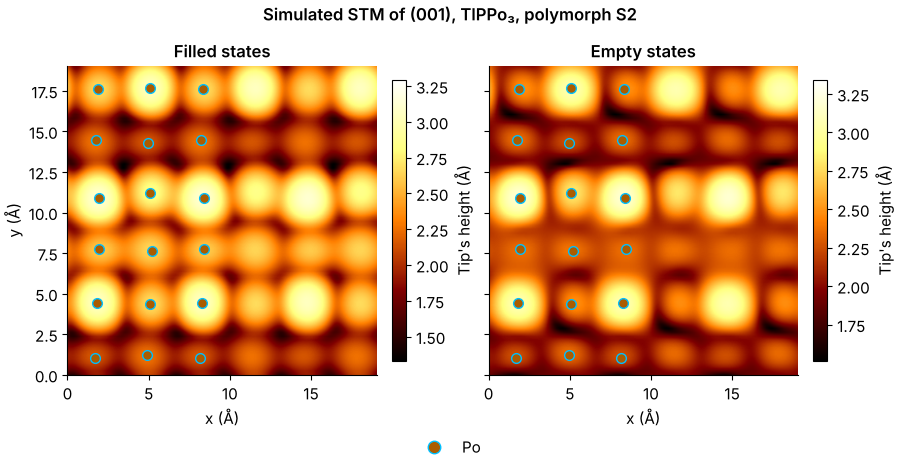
The (001) slab's upper side in a simulated constant-current STM, from its filled and empty states within 0.5 eV of the Fermi level. Heights are from the outermost atom, and the atoms within 1.2 Å of that are marked in the left half.

#### The (010) face

The slab has 40 atoms in 1 repeat of the crystal, and as cut is 12.7 Å thick between its outermost atoms, with 14.4 Å of vacuum. Its surface cell is 6.477 by 16.333 Å at 89.2°, with an area of 105.78 Å², and its k-mesh is 8×3×1. The cut breaks 2 Po–Po bonds, 8 Tl–Po bonds and 2 P–Po bonds in each surface cell. Its two sides differ, so a dipole correction is applied, and the energy is the mean of the two. The 9 atoms nearest the middle are held.

The crystal itself is calculated first, in a cell with the same surface vectors and a 8×3×4 mesh, so that errors of the mesh cancel. VASP printed:

```
  FREE ENERGIE OF THE ION-ELECTRON SYSTEM (eV)
  ---------------------------------------------------
  free  energy   TOTEN  =     -1904.18904404 eV

  energy  without entropy=    -1904.12211621  energy(sigma->0) =    -1904.15558013

 POSITION                                       TOTAL-FORCE (eV/Angst)
 -----------------------------------------------------------------------------------
      2.68541      2.16347     11.57692         0.019096      0.003513     -0.109552
     -0.10160      2.33642      3.79753         0.051418     -0.185556      0.014728
      4.75086      1.51094      4.99387         0.033485      0.025671     -0.034976
     -2.16347      3.07625     10.44954         0.031588      0.058135      0.134407
     -0.52831      2.18800     11.57156        -0.001436      0.004046      0.121135
      3.13486      2.34558      3.79436        -0.052940      0.021896      0.086569
      1.52050      1.61904      5.05945        -0.043225     -0.111392     -0.102835
      1.08608      2.95565     10.34434        -0.013923     -0.028424      0.021546
      5.05528      4.50769      1.04467        -0.005861     -0.032434     -0.021560
      1.11531      3.94958      7.19675         0.025182     -0.025601     -0.019730
      4.60941      8.03641      1.90806        -0.018366     -0.058310      0.033565
      1.31424     16.72642      8.28697        -0.008757      0.039886      0.094155
      4.01489      9.05920      8.67677        -0.029554     -0.071394      0.011548
      4.43438     14.96757      8.02688        -0.016398      0.077591      0.026291
      4.03359      5.79997      7.65471         0.012936     -0.007350     -0.007575
      1.27369     14.17858      1.61224        -0.010898      0.076738     -0.060865
      2.38639     11.86651      5.02512        -0.043900     -0.010557     -0.152127
     -0.73765     11.90093      8.24170         0.116026     -0.012466     -0.029212
      5.25765     15.07000      4.60298        -0.035174     -0.152608      0.040682
      0.07492      5.15890      4.17408        -0.020116      0.141456      0.012667
      0.32265      8.20452      5.11953        -0.020559     -0.050311     -0.049498
      6.12071      1.15081      1.17194         0.100003      0.051594     -0.007675
     -0.57384     12.44483     11.54036         0.019007      0.058847     -0.049134
      5.81350     11.16037      1.82658         0.035445      0.079639     -0.080973
     -0.44082     15.71068     11.35959        -0.000095     -0.018492     -0.083457
     -2.55526      5.93152     11.18897         0.073670      0.056030      0.040443
      0.40569      8.92814     11.77359         0.004970     -0.093413     -0.110020
      0.63045      7.24433      8.00493        -0.016192      0.077673      0.068562
     -0.86488     11.84106      4.85292         0.056059      0.060576      0.005696
      2.45604     12.06022      8.16779        -0.081411      0.035693      0.121305
      2.01861     15.07445      4.90329         0.028782      0.135349      0.077896
      3.31230      5.19906      4.25215        -0.014132      0.039228      0.085289
      3.57003      8.28737      5.11099         0.047029     -0.027403     -0.088711
      2.89582      1.28561      1.19653        -0.087162     -0.025173     -0.141239
      2.66863     12.42882     11.35578        -0.020808      0.102006      0.129096
      2.60977     10.82215      1.56265        -0.053905     -0.031716      0.067628
      2.79608     15.67439     11.42173         0.037460     -0.072978     -0.045721
      0.67834      5.90008     10.96572        -0.022923      0.023958      0.006833
     -2.82017      8.92042     12.04278         0.010898     -0.123971      0.022573
      4.53287      2.29015      7.78671        -0.085317     -0.029977     -0.027752
 -----------------------------------------------------------------------------------
    total drift:                               -0.004432      0.022139      0.002020
```

Its 40 atoms have −1904.1556 eV, or −47.60389 eV each, and its largest force is 0.193 eV/Å. Those leftover forces are taken off the slab's, and the work that they do is added back to its energy, so that only the face moves the atoms.

The slab's point 1:

```
       N       E                     dE             d eps       ncg     rms          rms(c)
DAV:   1    -0.190022914063E+04   -0.19002E+04   -0.90059E+00 11865   0.166E+01    0.247E+00
DAV:   2    -0.190012841391E+04    0.10073E+00   -0.14985E+00 14085   0.652E+00    0.253E+00
DAV:   3    -0.190013354959E+04   -0.51357E-02   -0.22409E-01 14115   0.199E+00    0.248E+00
DAV:   4    -0.190012923929E+04    0.43103E-02   -0.55446E-02 15135   0.989E-01    0.211E+00
DAV:   5    -0.190013206367E+04   -0.28244E-02   -0.44898E-02 13680   0.129E+00    0.501E-01
DAV:   6    -0.190013311416E+04   -0.10505E-02   -0.14583E-02 14310   0.521E-01    0.145E-01
DAV:   7    -0.190013335758E+04   -0.24342E-03   -0.16855E-03 13530   0.298E-01    0.106E-01
DAV:   8    -0.190013372538E+04   -0.36780E-03   -0.73852E-04 13095   0.127E-01    0.645E-02
DAV:   9    -0.190013441474E+04   -0.68936E-03   -0.18963E-04 11895   0.814E-02    0.319E-02
DAV:  10    -0.190013501539E+04   -0.60065E-03   -0.13894E-04 10665   0.418E-02    0.132E-02
DAV:  11    -0.190013526558E+04   -0.25019E-03   -0.34592E-05  7110   0.386E-02    0.983E-03
DAV:  12    -0.190013597302E+04   -0.70744E-03   -0.21034E-04  7875   0.366E-02    0.120E-02
DAV:  13    -0.190013615867E+04   -0.18565E-03   -0.44614E-05  7830   0.282E-02    0.718E-03
DAV:  14    -0.190013643024E+04   -0.27157E-03   -0.67774E-05  6975   0.201E-02    0.680E-03
DAV:  15    -0.190013664342E+04   -0.21318E-03   -0.96500E-05  7830   0.248E-02    0.352E-03
DAV:  16    -0.190013670230E+04   -0.58879E-04   -0.27886E-05  7605   0.151E-02    0.255E-03
DAV:  17    -0.190013674255E+04   -0.40246E-04   -0.14139E-05  6240   0.148E-02    0.179E-03
DAV:  18    -0.190013677108E+04   -0.28535E-04   -0.99383E-06  6870   0.120E-02    0.193E-03
DAV:  19    -0.190013678345E+04   -0.12371E-04   -0.28659E-06  6045   0.109E-02    0.168E-03
DAV:  20    -0.190013680294E+04   -0.19490E-04   -0.65948E-06  6105   0.939E-03    0.106E-03
DAV:  21    -0.190013681435E+04   -0.11409E-04   -0.26034E-06  6300   0.970E-03
   1 F= -.19001368E+04 E0= -.19000964E+04  d E =-.808626E-01

  FREE ENERGIE OF THE ION-ELECTRON SYSTEM (eV)
  ---------------------------------------------------
  free  energy   TOTEN  =     -1900.13681435 eV

  energy  without entropy=    -1900.05595173  energy(sigma->0) =    -1900.09638304

 dipolmoment           0.000000      0.000000     -0.008013 electrons x Angstroem

 POSITION                                       TOTAL-FORCE (eV/Angst)
 -----------------------------------------------------------------------------------
      3.14737      2.37603      9.46959        -0.106395      0.049862     -0.162808
      6.40549      2.38215      9.48042         0.023033     -0.156719     -0.223379
      4.76632      1.67022     10.72667         0.055846     -0.031224      0.060492
      1.53886      1.74268     10.80225         0.007321     -0.161112     -0.093274
      1.06612      3.08601     16.01082        -0.086623     -0.055471     -0.005629
      4.29209      3.18896     16.14727        -0.008815     -0.074980     -0.100010
      5.92233      2.03422     17.01375         0.028165      0.007459      0.083416
      2.66606      2.00898     16.99123         0.029144      0.059469     -0.068304
      0.73282     14.71853      7.41948        -0.019593     -0.109050     -0.048352
      3.88008      8.65733      7.56865         0.006854      0.102138     -0.001141
      1.11531      3.94958     12.83409         0.006675      0.166295     -0.001193
      4.03359      5.79997     13.29206        -0.021986     -0.062655     -0.139598
      4.43438     14.96757     13.66423        -0.055208     -0.016391      0.160773
      1.09653      0.39536     13.92432         0.019378      0.044051      0.061225
      4.01489      9.05920     14.31411        -0.089777     -0.020981      0.103385
      2.16236      5.93050     19.71680         0.026632     -0.089006     -0.093475
      2.35504     11.69718      7.52944         0.022619     -0.065083     -0.154984
      5.61345     11.61658      7.60434        -0.064116     -0.071357     -0.127998
      6.45424      5.10065      9.87113        -0.009502      0.083324     -0.001663
      3.23242      5.12755      9.95180         0.001262      0.007124      0.172744
      5.20435     15.25593     10.29574        -0.024587     -0.087520      0.103105
      5.55761     11.96416     10.76183         0.076993      0.047493     -0.062874
      1.96887     15.18695     10.52324         0.065112      0.169182      0.251830
      2.33144     11.95945     10.78285        -0.018534     -0.042450     -0.291564
      3.62725      8.43323     10.80672         0.031799     -0.021154     -0.048042
      0.35894      8.29344     10.87503        -0.091325     -0.038960     -0.094329
      4.53287      2.29015     13.42406         0.050527      0.053445     -0.036427
      0.63045      7.24433     13.64228         0.109957      0.134840      0.161308
      2.45604     12.06022     13.80514        -0.013198      0.015854      0.363729
      5.73942     11.90093     13.87905         0.199491      0.071208      0.166790
      0.83068      5.85918     16.68380         0.020857      0.069821      0.114790
      4.08357      5.90497     16.85953         0.014814      0.086687      0.151226
      3.73761     12.25864     17.42357        -0.062146      0.003691     -0.029480
      0.35039     15.19857     16.93967         0.086581     -0.035821      0.058899
      3.60841     15.22529     17.12450        -0.026177     -0.009147     -0.123595
      0.51836     12.20309     17.30648        -0.138790      0.048388     -0.000980
      0.69655      8.88306     17.78100         0.079845     -0.135237     -0.099487
      3.97807      8.91608     17.83872        -0.094407     -0.107643     -0.046322
      2.68888      2.50359     19.59086         0.006575     -0.030525      0.009837
      5.96899      2.72394     19.55133        -0.038300      0.202153      0.031360
 -----------------------------------------------------------------------------------
    total drift:                               -0.000106      0.003051     -0.001105
```

The slab's point 2, which is its lowest:

```
       N       E                     dE             d eps       ncg     rms          rms(c)
DAV:   1    -0.180586313532E+04   -0.18059E+04   -0.17705E+04 13425   0.790E+02    0.169E+01
DAV:   2    -0.189527549556E+04   -0.89412E+02   -0.88694E+02 13725   0.994E+01    0.476E+00
DAV:   3    -0.190009149713E+04   -0.48160E+01   -0.49970E+01 14415   0.312E+01    0.318E+00
DAV:   4    -0.190029369341E+04   -0.20220E+00   -0.22496E+00 14010   0.602E+00    0.277E+00
DAV:   5    -0.190030382014E+04   -0.10127E-01   -0.24222E-01 14340   0.179E+00    0.224E+00
DAV:   6    -0.190029770389E+04    0.61162E-02   -0.95893E-02 14220   0.170E+00    0.872E-01
DAV:   7    -0.190030413738E+04   -0.64335E-02   -0.42202E-02 14460   0.990E-01    0.383E-01
DAV:   8    -0.190030417539E+04   -0.38002E-04   -0.57844E-03 13860   0.599E-01    0.229E-01
DAV:   9    -0.190030475883E+04   -0.58344E-03   -0.23043E-03 13590   0.207E-01    0.119E-01
DAV:  10    -0.190030489462E+04   -0.13579E-03   -0.34385E-04 12975   0.143E-01    0.874E-02
DAV:  11    -0.190030508487E+04   -0.19026E-03   -0.18802E-04 11595   0.704E-02    0.327E-02
DAV:  12    -0.190030519280E+04   -0.10792E-03   -0.68691E-05 11235   0.379E-02    0.172E-02
DAV:  13    -0.190030527816E+04   -0.85361E-04   -0.16818E-05  6405   0.234E-02    0.903E-03
DAV:  14    -0.190030538745E+04   -0.10930E-03   -0.31666E-05  7440   0.208E-02    0.444E-03
DAV:  15    -0.190030542375E+04   -0.36297E-04   -0.77353E-06  6585   0.171E-02    0.429E-03
DAV:  16    -0.190030547447E+04   -0.50720E-04   -0.89315E-06  6165   0.129E-02    0.297E-03
DAV:  17    -0.190030554159E+04   -0.67119E-04   -0.18906E-05  7245   0.125E-02    0.208E-03
DAV:  18    -0.190030557717E+04   -0.35579E-04   -0.75068E-06  6420   0.121E-02    0.193E-03
DAV:  19    -0.190030561373E+04   -0.36558E-04   -0.11760E-05  6600   0.102E-02    0.133E-03
DAV:  20    -0.190030562808E+04   -0.14353E-04   -0.44801E-06  6435   0.868E-03    0.105E-03
DAV:  21    -0.190030563866E+04   -0.10577E-04   -0.25203E-06  6075   0.834E-03
   1 F= -.19003056E+04 E0= -.19002706E+04  d E =-.701431E-01

  FREE ENERGIE OF THE ION-ELECTRON SYSTEM (eV)
  ---------------------------------------------------
  free  energy   TOTEN  =     -1900.30563866 eV

  energy  without entropy=    -1900.23549557  energy(sigma->0) =    -1900.27056711

 dipolmoment           0.000000      0.000000     -0.031007 electrons x Angstroem

 POSITION                                       TOTAL-FORCE (eV/Angst)
 -----------------------------------------------------------------------------------
      3.17276      2.31777      9.33065        -0.016382      0.072341      0.136670
      6.41531      2.31188      9.33169         0.043675     -0.154753      0.058479
      4.78648      1.65718     10.64699         0.045236      0.040085     -0.062419
      1.55971      1.71851     10.68176        -0.043358     -0.099935     -0.083714
      0.99639      3.08339     15.98929        -0.036169     -0.031628      0.047110
      4.23310      3.15072     16.07343         0.054022      0.037247      0.169785
      5.86647      2.05037     17.02336         0.003811      0.013346      0.083166
      2.59904      2.00496     16.95648        -0.001436     -0.000331     -0.076004
      0.63028     14.51853      7.40856         0.005859     -0.024802      0.009108
      3.83555      8.57483      7.55216        -0.022178     -0.014332      0.027995
      1.11531      3.94958     12.83409         0.025757      0.072289     -0.090003
      4.03359      5.79997     13.29206        -0.016132     -0.054632     -0.138654
      4.43438     14.96757     13.66423        -0.019353     -0.003935      0.087817
      1.09653      0.39536     13.92432         0.002953      0.041935      0.075189
      4.01489      9.05920     14.31411        -0.080916     -0.017157      0.021804
      2.25347      5.82889     19.70364        -0.023340     -0.016428     -0.051272
      2.32023     11.58264      7.41499        -0.072426     -0.046181      0.062036
      5.50306     11.47785      7.56253         0.098261      0.009540     -0.012365
      6.46500      5.01609      9.81701        -0.008574      0.086219     -0.021891
      3.24348      5.04900      9.96887        -0.017817     -0.023742      0.062411
      5.21070     15.26788     10.30075        -0.031626     -0.141280      0.014739
      5.56844     11.91775     10.74439         0.038488      0.056515     -0.051644
      1.97691     15.19672     10.55616         0.022875      0.123067      0.064407
      2.34141     11.90982     10.74318        -0.012643      0.000514     -0.160558
      3.55973      8.36133     10.81472         0.052019     -0.015624     -0.096198
      0.27121      8.21615     10.84025        -0.045567     -0.027308     -0.018075
      4.53287      2.29015     13.42406        -0.049558      0.000140     -0.202641
      0.63045      7.24433     13.64228         0.004943      0.098728      0.082804
      2.45604     12.06022     13.80514         0.007242     -0.029411      0.129366
      5.73942     11.90093     13.87905         0.276212      0.046619      0.078298
      0.77106      5.89769     16.71089        -0.028356     -0.057972      0.030022
      4.01049      5.91688     16.83920         0.069684      0.045753      0.035456
      3.54339     12.27994     17.27773        -0.127640      0.027909      0.003783
      0.23973     15.24764     17.03002        -0.031050      0.055444     -0.031981
      3.47863     15.25635     17.00514        -0.018652      0.039942      0.005440
      0.31836     12.26272     17.32582        -0.082304     -0.047291     -0.100801
      0.64473      8.86638     17.69498        -0.206344      0.002078     -0.024465
      3.79747      8.92635     17.73560         0.225944     -0.146787      0.016539
      2.61718      2.47623     19.57544        -0.014189     -0.079114     -0.048640
      5.87117      2.86734     19.53697         0.029030      0.162931     -0.031096
 -----------------------------------------------------------------------------------
    total drift:                               -0.012911      0.002472     -0.006785
```

For each point the relaxation's driver returned the following. Its force is the largest on a free atom, after the crystal's are taken off.

| Point | Energy (eV) | Work added back (eV) | Largest force (eV/Å) | Surface energy (J/m²) | Expected further fall (J/m²) | Electronic cycles |
| --- | --- | --- | --- | --- | --- | --- |
| 1 | −1900.0964 | −0.0076 | 0.262 | 0.3068 | 0.0129 | 21 |
| 2 | −1900.2706 | −0.0089 | 0.243 | 0.2936 | 0.0088 | 21 |

At the lowest point, γ = (E_slab + W − N e_crystal)/2A = (−1900.2706 + (−0.0089) − 40 × (−47.60389))/(2 × 105.78) = 0.01832 eV/Å², or 0.294 J/m². PET-MAD gave 0.287. The largest force on a held atom is 0.29 eV/Å. The relaxation was stopped before it finished, and a further step is expected to gain 0.009 J/m², so this is an upper bound.

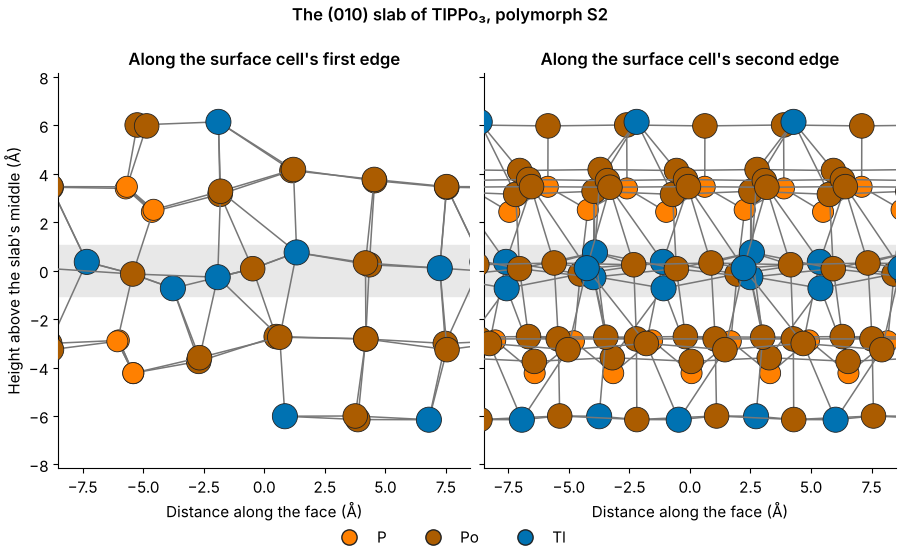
The (010) slab at its lowest point in DFT, seen edge on from two directions, with vacuum above and below. The grey band spans the atoms that were held where the crystal has them.

To test the thickness, the same cut is relaxed in PET-MAD with more repeats and a deeper skin of free atoms, in the cut's own symmetry. It returned:

| Atoms | Thickness (Å) | Energy (eV) | Crystal's energy per atom (eV) | γ (J/m²) |
| --- | --- | --- | --- | --- |
| 40 | 12.72 | −150.2269 | −3.850381 | 0.2869 |
| 80 | 25.81 | −304.4853 | −3.850381 | 0.2685 |
| 120 | 38.90 | −458.7854 | −3.850381 | 0.2469 |

The last repeat changes γ about as much as the one before, or more, so this test hasn't settled. The freed atoms may be relaxing as they would in the crystal, and not because of the face.

Once relaxed it has Tl and Po outermost. The atom that moved most is Tl 10, by 0.94 Å. The atoms are numbered in the order of VASP's output. In the table x and y lie in the face and z is the height above the slab's middle, all in Å. The move is from the atom's place in the crystal, and a positive outward move is away from the middle. Neighbours are counted out to the bonds' cutoffs.

| Atom | x | y | z | Move | Outward | Neighbours in the crystal, as cut and relaxed |
| --- | --- | --- | --- | --- | --- | --- |
| P 1 | 3.173 | 2.318 | −4.230 | 0.111 | +0.101 | 4, 3, 3 |
| P 2 | 6.415 | 2.312 | −4.229 | 0.113 | +0.103 | 4, 3, 3 |
| P 3 | 4.786 | 1.657 | −2.914 | 0.151 | −0.016 | 4, 4, 4 |
| P 4 | 1.560 | 1.719 | −2.879 | 0.108 | +0.015 | 3, 3, 3 |
| P 5 | 0.996 | 3.083 | 2.429 | 0.156 | +0.008 | 3, 3, 3 |
| P 6 | 4.233 | 3.151 | 2.513 | 0.110 | −0.013 | 4, 4, 4 |
| P 7 | 5.866 | 2.050 | 3.463 | 0.245 | −0.186 | 4, 4, 4 |
| P 8 | 2.599 | 2.005 | 3.396 | 0.315 | −0.258 | 4, 4, 4 |
| Tl 9 | 0.630 | 14.519 | −6.152 | 0.745 | −0.159 | 8, 4, 4 |
| Tl 10 | 3.836 | 8.575 | −6.009 | 0.943 | −0.007 | 7, 5, 3 |
| Tl 11 | 1.115 | 3.950 | −0.727 | held |  | 5, 5, 5 |
| Tl 12 | 4.034 | 5.800 | −0.269 | held |  | 6, 6, 6 |
| Tl 13 | 4.434 | 14.968 | 0.104 | held |  | 7, 7, 7 |
| Tl 14 | 1.097 | 0.395 | 0.364 | held |  | 5, 5, 5 |
| Tl 15 | 4.015 | 9.059 | 0.753 | held |  | 7, 7, 7 |
| Tl 16 | 2.253 | 5.829 | 6.143 | 0.721 | −0.066 | 8, 6, 5 |
| Po 17 | 2.320 | 11.583 | −6.146 | 0.842 | −0.215 | 6, 5, 5 |
| Po 18 | 5.503 | 11.478 | −5.998 | 0.455 | −0.099 | 6, 5, 5 |
| Po 19 | −0.012 | 5.016 | −3.744 | 0.167 | −0.006 | 6, 5, 5 |
| Po 20 | 3.243 | 5.049 | −3.592 | 0.183 | −0.079 | 8, 7, 6 |
| Po 21 | 5.211 | 15.268 | −3.260 | 0.212 | −0.060 | 6, 6, 6 |
| Po 22 | 5.568 | 11.918 | −2.816 | 0.269 | −0.254 | 6, 6, 6 |
| Po 23 | 1.977 | 15.197 | −3.005 | 0.130 | −0.016 | 7, 7, 7 |
| Po 24 | 2.341 | 11.910 | −2.817 | 0.102 | −0.081 | 6, 6, 6 |
| Po 25 | 3.560 | 8.361 | −2.746 | 0.100 | −0.066 | 7, 7, 7 |
| Po 26 | 0.271 | 8.216 | −2.720 | 0.099 | −0.083 | 6, 6, 5 |
| Po 27 | 4.533 | 2.290 | −0.137 | held |  | 8, 8, 8 |
| Po 28 | 0.630 | 7.244 | 0.082 | held |  | 7, 7, 7 |
| Po 29 | 2.456 | 12.060 | 0.244 | held |  | 6, 6, 6 |
| Po 30 | 5.739 | 11.901 | 0.318 | held |  | 6, 6, 6 |
| Po 31 | 0.771 | 5.898 | 3.150 | 0.142 | +0.108 | 6, 6, 6 |
| Po 32 | 4.010 | 5.917 | 3.279 | 0.091 | +0.013 | 7, 7, 7 |
| Po 33 | 3.543 | 12.280 | 3.717 | 0.932 | +0.285 | 6, 5, 5 |
| Po 34 | 6.717 | 15.248 | 3.469 | 0.824 | +0.033 | 7, 6, 6 |
| Po 35 | 3.479 | 15.256 | 3.444 | 0.802 | −0.054 | 7, 6, 6 |
| Po 36 | 6.795 | 12.263 | 3.765 | 0.923 | +0.148 | 6, 5, 5 |
| Po 37 | 0.645 | 8.866 | 4.134 | 0.376 | +0.284 | 6, 5, 5 |
| Po 38 | 3.797 | 8.926 | 4.175 | 0.151 | +0.055 | 7, 6, 6 |
| Po 39 | 2.617 | 2.476 | 6.015 | 0.744 | −0.321 | 6, 4, 4 |
| Po 40 | 5.871 | 2.867 | 5.976 | 0.598 | −0.384 | 6, 4, 3 |

These are the cut slab's bonds that have an atom within 2 Å of the outermost ones, with the same pairs of atoms after relaxing.

| Bond | Count | Mean and range as cut (Å) | Relaxed (Å) |
| --- | --- | --- | --- |
| P–P | 4 | 2.178 (2.18) | 2.189 (2.18 to 2.19) |
| P–Po | 4 | 2.874 (2.84 to 2.91) | 2.714 (2.64 to 2.81) |
| Po–Po | 10 | 3.308 (3.11 to 3.71) | 3.259 (3.15 to 3.39) |
| Tl–Po | 16 | 3.622 (3.35 to 3.99) | 3.636 (3.28 to 4.41) |

The surface stress f is the face's pull on the crystal along it. VASP printed these stresses for the slab's lowest point and then for the crystal, where a negative one is tension. x and y are those of the coordinates above, in which the surface cell's edges are (6.477, 0.000) and (0.218, 16.331) Å.

```
  Direction    XX          YY          ZZ          XY          YZ          ZX
  in kB      -0.54501    -2.19963    -0.95469     0.32862     0.46778    -0.46395

  Direction    XX          YY          ZZ          XY          YZ          ZX
  in kB       4.44690    -3.15972    -5.05043     0.44613    -0.93538     0.18278
```

With the slab's cell of 2868.8 Å³, and the 1384.4 Å³ that its atoms fill in the crystal, f = −0.01 (σ_slab V_slab − σ_crystal V_crystal)/2A in N/m. So f_xx = −0.01 × (−0.545 × 2868.8 − (4.447) × 1384.4)/(2 × 105.78) = 0.36 N/m, and likewise f_yy = 0.09 and f_xy = −0.02. Its principal values are 0.09 and 0.37 N/m. A positive value means that the face would shrink, and each is the mean of the slab's two sides.

At point 1, one step from the lowest, the slab's stress was:

```
  Direction    XX          YY          ZZ          XY          YZ          ZX
  in kB      -0.41559    -2.78781     1.02900     0.22395     0.69558    -0.09677
```

That step changes a principal value by at most 0.08 N/m.

The error bar of this face's principal stresses, in N/m, is 0.081 for the last step. It leaves out the mesh, the thickness and the held atoms.

By Tersoff and Hamann's rule, an STM's current follows the density of the states between the Fermi level and the bias, at the tip. The tip is set to follow the density that those states have on average 2.5 Å above the outermost atom, or 8 times their largest near 5 Å if that is more. From VASP's partial densities the program returned:

| States | Window on the slab's zero (eV) | Levels in it | Density followed (e/Å³) | Lowest and highest tip (Å) | Corrugation (Å) |
| --- | --- | --- | --- | --- | --- |
| filled | −1.56 to −1.06 | 49 | 2.81e−05 | 0.10 and 3.24 | 3.14 |
| empty | −1.06 to −0.56 | 36 | 3.43e−05 | −0.22 and 3.41 | 3.63 |

The tip is kept between −2.0 and 5 Å. An image that rests on few levels depends on the k-mesh.

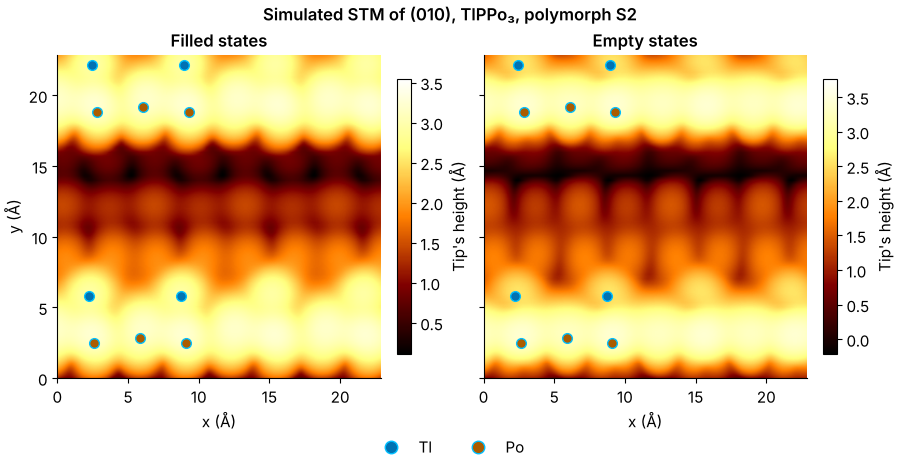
The (010) slab's upper side in a simulated constant-current STM, from its filled and empty states within 0.5 eV of the Fermi level. Heights are from the outermost atom, and the atoms within 1.2 Å of that are marked in the left half.

#### The (0 1 −1) face

The slab has 80 atoms in 2 repeats of the crystal, and as cut is 21.2 Å thick between its outermost atoms, with 14.4 Å of vacuum. Its surface cell is 6.477 by 19.705 Å at 98.9°, with an area of 126.08 Å², and its k-mesh is 5×2×1. The cut breaks 4 Po–Po bonds, 8 Tl–Po bonds and 3 P–Po bonds in each surface cell. For speed the projectors are applied in real space, here and in the crystal's run. Its two sides differ, so a dipole correction is applied, and the energy is the mean of the two. The 38 atoms nearest the middle are held.

The crystal itself is calculated first, in a cell with the same surface vectors and a 5×2×3 mesh, so that errors of the mesh cancel. VASP printed:

```
  FREE ENERGIE OF THE ION-ELECTRON SYSTEM (eV)
  ---------------------------------------------------
  free  energy   TOTEN  =     -1904.08916155 eV

  energy  without entropy=    -1904.02468388  energy(sigma->0) =    -1904.05692272

 POSITION                                       TOTAL-FORCE (eV/Angst)
 -----------------------------------------------------------------------------------
      2.81567     12.08990      7.86955         0.026876      0.037074     -0.066853
      0.02866     17.44831      2.22718         0.048689     -0.140363     -0.145361
     -1.59595     16.03290      2.55776         0.033688      0.021592     -0.035938
      4.44386     13.52356      7.64871         0.029492     -0.048816      0.133449
      6.07902     12.11166      7.88207        -0.010980     -0.102354      0.089968
      3.26512     17.45721      2.23099        -0.059772     -0.037585      0.033290
      1.65076     16.06883      2.67899        -0.029576     -0.013715     -0.172868
      1.21634     13.50501      7.48975        -0.024956     -0.033829      0.019121
      1.77301      1.44088      1.64922        -0.003687     -0.060244     -0.048108
      4.31012     -3.10854      5.82802         0.019202     -0.012545     -0.023250
      1.32715      3.47250      4.66084        -0.006375     -0.036293      0.005598
      1.22679     12.99302      4.24541        -0.000000     -0.062502      0.087487
      7.20969     -0.32125     10.35899        -0.027004     -0.025982     -0.044894
      4.34693     11.86591      2.87034        -0.021831      0.034734      0.062913
      7.22840     -2.04671      7.41112         0.009094     -0.002814     -0.015995
      4.46850      8.21809      8.57148        -0.014260      0.110093      0.017142
      5.58120      4.21199      9.54335        -0.019570      0.154264     -0.137825
     -0.82511      9.45142      0.96754         0.137815      0.021271      0.002189
     -1.30687     14.24375      0.40469        -0.033643     -0.159730     -0.037967
      3.26973     -0.18109      4.40359        -0.021917      0.108151      0.107877
      3.51746      1.43774      7.15114        -0.059666     -0.066570     -0.102739
      3.05617     10.95937     10.46648         0.101802      0.056154      0.030165
      5.81577      7.63622      3.77504         0.015117      0.140603     -0.007102
      2.53124      5.83978      6.70088         0.034403      0.109517     -0.047180
      5.94880     10.17528      5.83697         0.021219      0.050040     -0.069229
      7.11662     -4.32555     10.11577         0.068275     -0.016684      0.141199
      0.31824      4.87620      1.58327         0.021487      0.066905     -0.249099
      3.82526     -1.21300      8.64146        -0.014904      0.013310      0.056184
      2.32993      4.30893      9.39876         0.021416      0.067508      0.110055
      2.36859      9.61902      1.01992        -0.089360     -0.111871      0.106068
      1.93115     14.04514      0.62998         0.030328      0.059220      0.120798
      6.50711     -0.20386      4.48837        -0.005153     -0.031395      0.118133
      6.76483      1.50482      7.20051         0.087096      0.037035     -0.093608
      6.30834     11.04262     10.57532        -0.098659      0.067401     -0.119694
      2.58118      7.74847      3.62763        -0.043534      0.037553      0.209244
      5.80458      5.76686      6.27812        -0.047860     -0.096933      0.070775
      2.70862     10.10664      5.85857         0.025357      0.008384     -0.060871
      3.87315     -4.19872      9.92937        -0.007685      0.084266      0.022917
      3.56945      4.68950      1.77734        -0.007537     -0.219830     -0.028587
      4.66314     14.73197      5.14904        -0.083425     -0.005019     -0.037402
 -----------------------------------------------------------------------------------
    total drift:                                0.003920      0.000704      0.006409
```

Its 40 atoms have −1904.0569 eV, or −47.60142 eV each, and its largest force is 0.259 eV/Å. Those leftover forces are taken off the slab's, and the work that they do is added back to its energy, so that only the face moves the atoms.

The slab's point 1:

```
       N       E                     dE             d eps       ncg     rms          rms(c)
DAV:   1    -0.380577038088E+04   -0.38058E+04   -0.20955E+01 11640   0.201E+01    0.477E+00
DAV:   2    -0.381103653522E+04   -0.52662E+01   -0.16819E+01 13665   0.232E+01    0.823E+00
DAV:   3    -0.380264592195E+04    0.83906E+01   -0.17184E+01 13485   0.125E+01    0.319E+00
DAV:   4    -0.380322987419E+04   -0.58395E+00   -0.16302E+00 12720   0.337E+00    0.359E+00
DAV:   5    -0.380329010807E+04   -0.60234E-01   -0.17974E-01 12480   0.157E+00    0.433E+00
DAV:   6    -0.380317598282E+04    0.11413E+00   -0.31810E-01 13665   0.454E+00    0.205E+00
DAV:   7    -0.380321344305E+04   -0.37460E-01   -0.23435E-01 13200   0.140E+00    0.159E+00
DAV:   8    -0.380320480579E+04    0.86373E-02   -0.25031E-02 12615   0.781E-01    0.140E+00
DAV:   9    -0.380320175537E+04    0.30504E-02   -0.12923E-02 12270   0.527E-01    0.819E-01
DAV:  10    -0.380319895647E+04    0.27989E-02   -0.91382E-03 12945   0.467E-01    0.524E-01
DAV:  11    -0.380319946318E+04   -0.50671E-03   -0.37354E-03 12330   0.220E-01    0.364E-01
DAV:  12    -0.380319973785E+04   -0.27467E-03   -0.73236E-04 12465   0.859E-02    0.248E-01
DAV:  13    -0.380320007802E+04   -0.34017E-03   -0.28069E-04 10965   0.681E-02    0.140E-01
DAV:  14    -0.380320039117E+04   -0.31314E-03   -0.14160E-04  9585   0.542E-02    0.675E-02
DAV:  15    -0.380320058708E+04   -0.19591E-03   -0.76237E-05  6945   0.362E-02    0.204E-02
DAV:  16    -0.380320069052E+04   -0.10344E-03   -0.28624E-05  6135   0.282E-02    0.107E-02
DAV:  17    -0.380320076274E+04   -0.72222E-04   -0.26008E-05  5700   0.172E-02    0.548E-03
DAV:  18    -0.380320086537E+04   -0.10262E-03   -0.35797E-05  6225   0.170E-02    0.704E-03
DAV:  19    -0.380320094952E+04   -0.84156E-04   -0.26274E-05  6165   0.160E-02    0.890E-03
DAV:  20    -0.380320101201E+04   -0.62483E-04   -0.18244E-05  5715   0.139E-02    0.704E-03
DAV:  21    -0.380320106126E+04   -0.49252E-04   -0.28477E-05  6345   0.131E-02    0.653E-03
DAV:  22    -0.380320108073E+04   -0.19469E-04   -0.65199E-06  5835   0.107E-02
   1 F= -.38032011E+04 E0= -.38031354E+04  d E =-.131424E+00

  FREE ENERGIE OF THE ION-ELECTRON SYSTEM (eV)
  ---------------------------------------------------
  free  energy   TOTEN  =     -3803.20108073 eV

  energy  without entropy=    -3803.06965626  energy(sigma->0) =    -3803.13536849

 dipolmoment           0.000000      0.000000      0.284931 electrons x Angstroem

 POSITION                                       TOTAL-FORCE (eV/Angst)
 -----------------------------------------------------------------------------------
      1.12449     13.46833     11.09157         0.013393     -0.047421     -0.100750
      4.34996     13.46161     11.33299         0.031344     -0.073016      0.052168
      2.71113     12.02288     11.45729        -0.015527      0.069583      0.092587
     -0.47013     12.04620     11.49624         0.040598     -0.071820      0.252024
      3.31093     10.07172     16.77956         0.072755     -0.227507     -0.186837
      0.07031     10.08063     16.78337         0.011142     -0.107165     -0.053240
      1.68631      8.65632     17.11014         0.038075      0.088350     -0.029987
      4.93302      8.69225     17.23137        -0.019453     -0.108011     -0.087688
      4.49860      6.12842     22.04212        -0.053760     -0.097499     -0.142324
      1.24905      6.14697     22.20108         0.038357     -0.163894     -0.203560
     -0.37913      4.71332     22.42192         0.128790      0.051115      0.046353
      2.88421      4.73507     22.43445         0.000768     -0.051193      0.010223
      0.21230      2.77048     27.84910        -0.042914      0.093827     -0.140127
      3.48524      2.76228     27.78653        -0.104563      0.181604      0.119416
      5.08091      1.34240     28.10309         0.029925     -0.124742      0.173723
      1.85236      1.42181     28.24187         0.008984     -0.260292     -0.024496
      1.00638     12.88842      8.09581         0.046540     -0.060980      0.122430
      0.81372      3.68697      8.15628        -0.014846      0.035666      0.142590
      0.96769     16.61107      9.15494         0.010086      0.042612      0.038109
     -2.47836     17.46677     11.01319        -0.035764     -0.126697     -0.119383
      4.12545      8.22494     12.28151        -0.003721      0.110520      0.021104
     -2.33192     19.14430     13.93136        -0.038788     -0.027255      0.041975
      1.99073     13.52984     16.20160        -0.003342     -0.059635     -0.006063
      1.15212      4.48933     17.42272        -0.031972      0.042788      0.104943
      4.50905      5.61644     18.79779        -0.004536     -0.046999      0.110780
      1.54486     15.56147     19.21321         0.020452     -0.040654     -0.061063
      4.52784      8.98043     20.38040         0.009892     -0.065828     -0.018979
      0.96905     10.04226     21.96350         0.033304     -0.043589      0.042707
      1.33083      0.82497     23.18654        -0.027476      0.130350      0.042678
      0.75122     11.66950     24.99774         0.010075     -0.082742      0.013095
      5.19567      5.91305     27.24130        -0.010001      0.037319     -0.075494
      1.35983     16.73307     28.19967        -0.063822      0.092331     -0.020228
      2.13932      7.66581      7.45553         0.119850     -0.008305      0.061063
     -1.05129      7.53954      7.59128        -0.038156     -0.076348      0.231055
      3.21867      0.46928      8.11135         0.036281      0.053083     -0.130804
      6.44136      0.07556      8.24565        -0.024552     -0.128146      0.149926
     -2.09704     14.52425      9.00804        -0.046962      0.163223     -0.108590
     -0.75698     10.09386      9.58730         0.069211      0.083302     -0.215118
      2.48835     10.00709      9.53764        -0.062593      0.048888     -0.217209
      5.47514      5.84922     10.14521         0.076017     -0.191349     -0.196306
      2.24155      5.89064     10.34015        -0.092916      0.025440     -0.356652
      3.30701      1.56874     10.88635        -0.002185     -0.021667     -0.047279
      0.05478      1.73996     10.86256         0.023959      0.093546     -0.184593
      0.68787     18.13368     12.10736         0.021305     -0.010798      0.018791
      2.32993      4.30893     12.97114         0.043904     -0.018342      0.099840
      5.58120      4.21199     13.11572        -0.036885     -0.121624     -0.166450
      0.80860     15.26683     13.50174        -0.046974      0.178265     -0.012002
      4.05207     15.14001     13.68814         0.032780      0.055871      0.304156
      3.05617     10.95937     14.03885        -0.012244      0.289075      0.130858
     -0.16873     11.04262     14.14769        -0.155101      0.116530     -0.069222
      1.97539      6.86717     14.95707        -0.067636     -0.080187      0.102608
      5.21341      6.66856     15.18235        -0.000175      0.279923      0.300441
      2.45715      2.07484     15.51991         0.146546     -0.099902      0.129509
      5.65085      2.24243     15.57230        -0.087682     -0.245233      0.281132
      0.53596     16.96516     16.13565         0.017894      0.091659     -0.213706
      3.78716     16.77847     16.32972        -0.020240     -0.180128     -0.018139
      5.86344      0.37188     18.18001        -0.048332      0.023400      0.140137
      2.62097      0.25964     18.32741         0.019812      0.156730     -0.160267
      3.48744     11.90787     18.95596        -0.047259      0.144819      0.094805
      0.24776     11.88511     19.04075         0.002089     -0.007693      0.249026
      1.46833      7.35539     19.70142        -0.080950     -0.011486      0.068497
      2.75399      2.79870     20.38935         0.005601      0.144817     -0.015946
      5.99088      2.73006     20.41095         0.050950      0.078948      0.002146
     -0.45477     17.85582     20.83049        -0.074492     -0.145958      0.019705
      2.74895     17.92874     21.25326         0.097560      0.179134     -0.029104
      3.73517     13.52671     21.70351        -0.135749     -0.067503     -0.112108
      0.50548     13.59378     21.75289         0.066350     -0.012699     -0.140644
      4.03362     10.92055     23.16997         0.026494     -0.079789      0.103861
      2.58377     16.28377     23.87590         0.104242     -0.019735      0.090935
     -0.64814     16.33318     24.00556        -0.096539      0.145514     -0.128454
      4.46743      7.86395     24.42761         0.079975      0.043899      0.088540
      1.22931      7.66579     24.63715        -0.048650      0.043685      0.084879
      0.06648      3.51444     25.22197         0.072227      0.042272     -0.074509
      3.28685      3.54716     25.22241         0.042233      0.147181     -0.150588
      2.12195     19.13272     26.00064        -0.058526     -0.149493     -0.264644
     -1.14953     18.91667     26.36974         0.075376     -0.042782      0.137396
      2.56417     14.24505     26.34122        -0.014422     -0.050853      0.030765
     -0.75320     14.45833     26.32445         0.054050      0.026538      0.028868
      4.66414      9.58165     27.03375        -0.324294      0.032622     -0.100002
      1.15261      9.07584     27.37422         0.264814     -0.007469      0.006708
 -----------------------------------------------------------------------------------
    total drift:                               -0.010855      0.001060      0.011932
```

The slab's point 2:

```
       N       E                     dE             d eps       ncg     rms          rms(c)
DAV:   1    -0.367411164613E+04   -0.36741E+04   -0.25572E+04 12465   0.550E+02    0.172E+01
DAV:   2    -0.379402818922E+04   -0.11992E+03   -0.11900E+03 12645   0.788E+01    0.527E+00
DAV:   3    -0.380305997775E+04   -0.90318E+01   -0.91230E+01 13215   0.226E+01    0.365E+00
DAV:   4    -0.380339335377E+04   -0.33338E+00   -0.39039E+00 13185   0.607E+00    0.314E+00
DAV:   5    -0.380337556113E+04    0.17793E-01   -0.53216E-01 13215   0.260E+00    0.285E+00
DAV:   6    -0.380335710620E+04    0.18455E-01   -0.11478E-01 13110   0.118E+00    0.206E+00
DAV:   7    -0.380335214971E+04    0.49565E-02   -0.17211E-01 13050   0.148E+00    0.592E-01
DAV:   8    -0.380335771221E+04   -0.55625E-02   -0.34682E-02 13395   0.594E-01    0.475E-01
DAV:   9    -0.380335736500E+04    0.34721E-03   -0.47137E-03 12570   0.335E-01    0.244E-01
DAV:  10    -0.380335790113E+04   -0.53613E-03   -0.23164E-03 12420   0.152E-01    0.134E-01
DAV:  11    -0.380335812160E+04   -0.22046E-03   -0.36348E-04 11460   0.118E-01    0.823E-02
DAV:  12    -0.380335834751E+04   -0.22591E-03   -0.23692E-04 10740   0.545E-02    0.337E-02
DAV:  13    -0.380335846902E+04   -0.12151E-03   -0.50336E-05  7875   0.328E-02    0.182E-02
DAV:  14    -0.380335858553E+04   -0.11651E-03   -0.44474E-05  6165   0.201E-02    0.768E-03
DAV:  15    -0.380335865108E+04   -0.65556E-04   -0.16192E-05  6000   0.168E-02    0.729E-03
DAV:  16    -0.380335870746E+04   -0.56376E-04   -0.11866E-05  5595   0.135E-02    0.416E-03
DAV:  17    -0.380335876709E+04   -0.59634E-04   -0.20223E-05  5745   0.123E-02    0.301E-03
DAV:  18    -0.380335880765E+04   -0.40558E-04   -0.98796E-06  5835   0.108E-02    0.281E-03
DAV:  19    -0.380335884469E+04   -0.37036E-04   -0.90798E-06  5595   0.934E-03    0.203E-03
DAV:  20    -0.380335888196E+04   -0.37279E-04   -0.21366E-05  6090   0.962E-03    0.174E-03
DAV:  21    -0.380335889236E+04   -0.10395E-04   -0.45740E-06  5790   0.785E-03
   1 F= -.38033589E+04 E0= -.38032959E+04  d E =-.126013E+00

  FREE ENERGIE OF THE ION-ELECTRON SYSTEM (eV)
  ---------------------------------------------------
  free  energy   TOTEN  =     -3803.35889236 eV

  energy  without entropy=    -3803.23287959  energy(sigma->0) =    -3803.29588598

 dipolmoment           0.000000      0.000000      0.289308 electrons x Angstroem
```

The slab's point 3:

```
       N       E                     dE             d eps       ncg     rms          rms(c)
DAV:   1    -0.376601270263E+04   -0.37660E+04   -0.79332E+03 12045   0.220E+02    0.993E+00
DAV:   2    -0.380121676998E+04   -0.35204E+02   -0.34450E+02 12555   0.291E+01    0.283E+00
DAV:   3    -0.380327455025E+04   -0.20578E+01   -0.20697E+01 13050   0.864E+00    0.206E+00
DAV:   4    -0.380334385682E+04   -0.69307E-01   -0.79930E-01 13110   0.165E+00    0.175E+00
DAV:   5    -0.380334206630E+04    0.17905E-02   -0.80296E-02 13500   0.679E-01    0.120E+00
DAV:   6    -0.380334472128E+04   -0.26550E-02   -0.60246E-02 13035   0.775E-01    0.304E-01
DAV:   7    -0.380334689057E+04   -0.21693E-02   -0.15697E-02 13200   0.452E-01    0.233E-01
DAV:   8    -0.380334660768E+04    0.28289E-03   -0.38475E-03 12165   0.252E-01    0.171E-01
DAV:   9    -0.380334680140E+04   -0.19372E-03   -0.17508E-03 12030   0.143E-01    0.841E-02
DAV:  10    -0.380334692057E+04   -0.11916E-03   -0.53804E-04 11850   0.849E-02    0.535E-02
DAV:  11    -0.380334701431E+04   -0.93746E-04   -0.11112E-04  8760   0.366E-02    0.289E-02
DAV:  12    -0.380334708722E+04   -0.72909E-04   -0.61386E-05  7920   0.263E-02    0.127E-02
DAV:  13    -0.380334712162E+04   -0.34393E-04   -0.15133E-05  6120   0.186E-02    0.765E-03
DAV:  14    -0.380334715750E+04   -0.35881E-04   -0.17342E-05  5325   0.134E-02    0.384E-03
DAV:  15    -0.380334717734E+04   -0.19847E-04   -0.11406E-05  5790   0.141E-02
   1 F= -.38033472E+04 E0= -.38032846E+04  d E =-.125085E+00

  FREE ENERGIE OF THE ION-ELECTRON SYSTEM (eV)
  ---------------------------------------------------
  free  energy   TOTEN  =     -3803.34717734 eV

  energy  without entropy=    -3803.22209273  energy(sigma->0) =    -3803.28463504

 dipolmoment           0.000000      0.000000      0.296212 electrons x Angstroem
```

The slab's point 4:

```
       N       E                     dE             d eps       ncg     rms          rms(c)
DAV:   1    -0.374970214129E+04   -0.37497E+04   -0.10497E+04 12375   0.264E+02    0.113E+01
DAV:   2    -0.379956630520E+04   -0.49864E+02   -0.49505E+02 12480   0.360E+01    0.338E+00
DAV:   3    -0.380314060611E+04   -0.35743E+01   -0.36593E+01 13065   0.104E+01    0.239E+00
DAV:   4    -0.380338838871E+04   -0.24778E+00   -0.27743E+00 13200   0.378E+00    0.210E+00
DAV:   5    -0.380338932775E+04   -0.93904E-03   -0.48213E-01 12840   0.186E+00    0.191E+00
DAV:   6    -0.380338582907E+04    0.34987E-02   -0.46727E-02 12825   0.655E-01    0.154E+00
DAV:   7    -0.380337872383E+04    0.71052E-02   -0.73484E-02 12780   0.786E-01    0.448E-01
DAV:   8    -0.380338198246E+04   -0.32586E-02   -0.19727E-02 13485   0.366E-01    0.347E-01
DAV:   9    -0.380338175839E+04    0.22408E-03   -0.26267E-03 12330   0.239E-01    0.183E-01
DAV:  10    -0.380338204917E+04   -0.29078E-03   -0.10500E-03 12105   0.104E-01    0.897E-02
DAV:  11    -0.380338209788E+04   -0.48714E-04   -0.24400E-04 11145   0.708E-02    0.470E-02
DAV:  12    -0.380338215556E+04   -0.57678E-04   -0.70386E-05  8655   0.337E-02    0.291E-02
DAV:  13    -0.380338221502E+04   -0.59457E-04   -0.28832E-05  5985   0.245E-02    0.133E-02
DAV:  14    -0.380338225361E+04   -0.38598E-04   -0.30225E-05  6915   0.170E-02    0.623E-03
DAV:  15    -0.380338226477E+04   -0.11157E-04   -0.93694E-06  5490   0.153E-02
   1 F= -.38033823E+04 E0= -.38033207E+04  d E =-.123146E+00

  FREE ENERGIE OF THE ION-ELECTRON SYSTEM (eV)
  ---------------------------------------------------
  free  energy   TOTEN  =     -3803.38226477 eV

  energy  without entropy=    -3803.25911854  energy(sigma->0) =    -3803.32069165

 dipolmoment           0.000000      0.000000      0.277301 electrons x Angstroem
```

The slab's point 5:

```
       N       E                     dE             d eps       ncg     rms          rms(c)
DAV:   1    -0.376975125256E+04   -0.37698E+04   -0.73720E+03 12000   0.206E+02    0.946E+00
DAV:   2    -0.380123824955E+04   -0.31487E+02   -0.30902E+02 12495   0.273E+01    0.275E+00
DAV:   3    -0.380329400802E+04   -0.20558E+01   -0.20618E+01 13035   0.804E+00    0.197E+00
DAV:   4    -0.380335314408E+04   -0.59136E-01   -0.68960E-01 13095   0.143E+00    0.168E+00
DAV:   5    -0.380335201520E+04    0.11289E-02   -0.85232E-02 13290   0.659E-01    0.116E+00
DAV:   6    -0.380335846810E+04   -0.64529E-02   -0.69130E-02 13065   0.100E+00    0.442E-01
DAV:   7    -0.380335439669E+04    0.40714E-02   -0.38477E-02 13065   0.706E-01    0.266E-01
DAV:   8    -0.380335534292E+04   -0.94623E-03   -0.63605E-03 12165   0.229E-01    0.191E-01
DAV:   9    -0.380335549972E+04   -0.15680E-03   -0.18684E-03 12705   0.170E-01    0.743E-02
DAV:  10    -0.380335560037E+04   -0.10064E-03   -0.49156E-04 11640   0.822E-02    0.544E-02
DAV:  11    -0.380335566518E+04   -0.64814E-04   -0.76944E-05  8130   0.354E-02    0.333E-02
DAV:  12    -0.380335571276E+04   -0.47576E-04   -0.79492E-05  9255   0.276E-02    0.133E-02
DAV:  13    -0.380335573169E+04   -0.18929E-04   -0.14320E-05  5760   0.189E-02
   1 F= -.38033557E+04 E0= -.38032947E+04  d E =-.122095E+00

  FREE ENERGIE OF THE ION-ELECTRON SYSTEM (eV)
  ---------------------------------------------------
  free  energy   TOTEN  =     -3803.35573169 eV

  energy  without entropy=    -3803.23363656  energy(sigma->0) =    -3803.29468412

 dipolmoment           0.000000      0.000000      0.289804 electrons x Angstroem
```

The slab's point 6, which is its lowest:

```
       N       E                     dE             d eps       ncg     rms          rms(c)
DAV:   1    -0.374251777328E+04   -0.37425E+04   -0.11090E+04 12660   0.278E+02    0.120E+01
DAV:   2    -0.379871902641E+04   -0.56201E+02   -0.55914E+02 12555   0.386E+01    0.357E+00
DAV:   3    -0.380320356997E+04   -0.44845E+01   -0.45890E+01 13290   0.108E+01    0.261E+00
DAV:   4    -0.380340235831E+04   -0.19879E+00   -0.22983E+00 12975   0.343E+00    0.223E+00
DAV:   5    -0.380339960291E+04    0.27554E-02   -0.31942E-01 13020   0.159E+00    0.203E+00
DAV:   6    -0.380339076873E+04    0.88342E-02   -0.49192E-02 12855   0.682E-01    0.158E+00
DAV:   7    -0.380338217609E+04    0.85926E-02   -0.90211E-02 12690   0.784E-01    0.436E-01
DAV:   8    -0.380338545245E+04   -0.32764E-02   -0.18171E-02 13350   0.359E-01    0.342E-01
DAV:   9    -0.380338526987E+04    0.18258E-03   -0.31879E-03 12435   0.218E-01    0.134E-01
DAV:  10    -0.380338547001E+04   -0.20014E-03   -0.81914E-04 11895   0.972E-02    0.935E-02
DAV:  11    -0.380338553627E+04   -0.66262E-04   -0.10498E-04  8745   0.507E-02    0.551E-02
DAV:  12    -0.380338562359E+04   -0.87324E-04   -0.10611E-04  9540   0.342E-02    0.254E-02
DAV:  13    -0.380338566857E+04   -0.44972E-04   -0.20227E-05  6030   0.216E-02    0.123E-02
DAV:  14    -0.380338570843E+04   -0.39862E-04   -0.26741E-05  5895   0.168E-02    0.634E-03
DAV:  15    -0.380338572140E+04   -0.12971E-04   -0.10176E-05  5655   0.157E-02
   1 F= -.38033857E+04 E0= -.38033253E+04  d E =-.120748E+00

  FREE ENERGIE OF THE ION-ELECTRON SYSTEM (eV)
  ---------------------------------------------------
  free  energy   TOTEN  =     -3803.38572140 eV

  energy  without entropy=    -3803.26497298  energy(sigma->0) =    -3803.32534719

 dipolmoment           0.000000      0.000000      0.276337 electrons x Angstroem

 POSITION                                       TOTAL-FORCE (eV/Angst)
 -----------------------------------------------------------------------------------
      1.19165     13.47724     11.07074        -0.029146     -0.014814      0.028949
     -2.06394     13.45799     11.28963         0.037286     -0.025884      0.137231
      2.76833     12.01971     11.42365         0.029847      0.023145     -0.078774
     -0.40241     12.05067     11.46314        -0.012023     -0.118183      0.038948
      3.31093     10.07172     16.77956         0.064520     -0.239670     -0.239066
      0.07031     10.08063     16.78337         0.002602     -0.086973     -0.089273
      1.68631      8.65632     17.11014         0.045586      0.093013     -0.040281
      4.93302      8.69225     17.23137        -0.041842     -0.105016     -0.104727
      4.49860      6.12842     22.04212        -0.007186     -0.067837     -0.210196
      1.24905      6.14697     22.20108         0.012727     -0.154880     -0.201180
     -0.37913      4.71332     22.42192         0.112691      0.091047      0.030193
      2.88421      4.73507     22.43445         0.003572     -0.053069      0.212001
      0.06358      2.82249     27.85331         0.039421     -0.133574     -0.125284
      3.34177      2.83436     27.90527        -0.050486     -0.044694      0.062036
      4.93432      1.37022     28.07647         0.029561      0.033949     -0.026072
      1.70440      1.45296     28.27336        -0.030933      0.014253     -0.163855
      1.24633     13.01342      8.10171         0.004614     -0.047331      0.050858
      0.90727      3.60866      8.03804         0.003194     -0.018530     -0.004711
      1.02808     16.73154      9.11974         0.011246     -0.020146     -0.006115
     -2.42693     17.36472     11.00413         0.015094     -0.008525     -0.014378
      4.22355      8.20486     12.18966        -0.020201      0.086892     -0.024012
     -2.33192     19.14430     13.93136        -0.024395     -0.032013     -0.009787
      1.99073     13.52984     16.20160        -0.017936     -0.050458     -0.030072
      1.15212      4.48933     17.42272        -0.030784      0.031581      0.086045
      4.50905      5.61644     18.79779         0.002563     -0.042462      0.112434
      1.54486     15.56147     19.21321         0.022389     -0.045513     -0.055136
      4.52784      8.98043     20.38040         0.009594     -0.061329     -0.041672
      0.96905     10.04226     21.96350         0.051613      0.027302     -0.004137
      1.26906      0.83230     23.11785        -0.020153      0.101031      0.008604
      0.91066     11.74002     24.99023        -0.026785      0.020514     -0.068654
     -0.82663      6.24937     27.24968         0.011570     -0.054138     -0.042656
      1.30546     16.93580     28.09272        -0.015519      0.021820      0.033375
      2.31847      7.58787      7.37542         0.005450      0.083977      0.138933
     -0.92006      7.45429      7.60661         0.001837      0.126745     -0.018272
      3.57206      0.58684      7.97927        -0.024134     -0.039633      0.019245
      0.28348      0.00236      8.25050        -0.000291     -0.046343      0.061720
     -2.00172     14.59778      8.97965        -0.057447     -0.003856     -0.020605
     -0.64530     10.09836      9.47636        -0.046827     -0.014109      0.043833
      2.58099     10.05488      9.38772         0.069970     -0.059435     -0.024400
      5.51847      5.62095      9.98075        -0.045359     -0.015518      0.097294
      2.27759      5.77647     10.15709         0.072956      0.106624      0.050518
      3.58101      1.58744     10.81073        -0.061299      0.028333     -0.094337
      0.31280      1.73674     10.79450         0.056180      0.047517     -0.059256
      0.74360     18.19978     12.05553        -0.000548     -0.081425      0.070802
      2.32993      4.30893     12.97114         0.019311      0.073693     -0.199885
      5.58120      4.21199     13.11572        -0.017610     -0.173901     -0.084752
      0.80860     15.26683     13.50174        -0.029040      0.249390     -0.059826
      4.05207     15.14001     13.68814         0.051277      0.001163      0.288184
      3.05617     10.95937     14.03885         0.065049      0.165197      0.015800
     -0.16873     11.04262     14.14769        -0.108232      0.094480     -0.100881
      1.97539      6.86717     14.95707        -0.048227     -0.084060      0.020136
      5.21341      6.66856     15.18235        -0.012383      0.266844      0.250680
      2.45715      2.07484     15.51991         0.144721     -0.104551      0.162317
      5.65085      2.24243     15.57230        -0.085176     -0.190453      0.183773
      0.53596     16.96516     16.13565         0.015458      0.072772     -0.272109
      3.78716     16.77847     16.32972        -0.021812     -0.196719     -0.040447
      5.86344      0.37188     18.18001        -0.048489     -0.007105      0.173527
      2.62097      0.25964     18.32741         0.016527      0.221662     -0.187385
      3.48744     11.90787     18.95596        -0.045360      0.142755      0.145887
      0.24776     11.88511     19.04075         0.003417      0.000312      0.239829
      1.46833      7.35539     19.70142        -0.092031      0.001812      0.080743
      2.75399      2.79870     20.38935         0.007402      0.141130     -0.019307
      5.99088      2.73006     20.41095         0.042619      0.061573     -0.021726
     -0.45477     17.85582     20.83049        -0.070113     -0.134539      0.025884
      2.74895     17.92874     21.25326         0.099547      0.136910      0.017834
      3.73517     13.52671     21.70351        -0.107541     -0.166135     -0.096335
      0.50548     13.59378     21.75289         0.074280     -0.008017     -0.161359
      4.07844     10.89312     23.18631        -0.038861      0.055702      0.029180
      2.59283     16.21733     23.85009         0.013536      0.049860      0.079673
     -0.66270     16.39029     23.98456        -0.019656      0.153265     -0.128904
      4.45495      7.86817     24.43068        -0.130465      0.027683     -0.033536
      1.21397      7.73429     24.61797         0.135977     -0.057519      0.150618
      0.00755      3.47550     25.18259         0.076916      0.005457      0.004829
      3.23886      3.83162     25.40133        -0.078225      0.079699     -0.075508
      1.95759     19.28129     25.83634        -0.030675     -0.098753     -0.050401
     -1.28799     18.98494     26.37129         0.034840      0.023099      0.048285
      2.57765     14.28625     26.41113         0.138590      0.039386      0.021970
     -0.66953     14.56810     26.33309        -0.089344     -0.075046      0.070790
      4.46414      9.63810     26.98442         0.077290      0.060466     -0.025355
      1.35261      9.27785     27.30146        -0.096304     -0.079899      0.061669
 -----------------------------------------------------------------------------------
    total drift:                               -0.038356     -0.003178      0.033898
```

For each point the relaxation's driver returned the following. Its force is the largest on a free atom, after the crystal's are taken off.

| Point | Energy (eV) | Work added back (eV) | Largest force (eV/Å) | Surface energy (J/m²) | Expected further fall (J/m²) | Electronic cycles |
| --- | --- | --- | --- | --- | --- | --- |
| 1 | −3803.1354 | 0.0578 | 0.345 | 0.3200 | 0.0197 | 22 |
| 2 | −3803.2959 | 0.0082 | 0.160 | 0.3066 | 0.0050 | 21 |
| 3 | −3803.2846 | 0.0197 | 0.301 | 0.3081 | 0.0100 | 15 |
| 4 | −3803.3207 | −0.0016 | 0.155 | 0.3044 | 0.0041 | 15 |
| 5 | −3803.2947 | 0.0071 | 0.292 | 0.3067 | 0.0097 | 13 |
| 6 | −3803.3253 | −0.0102 | 0.145 | 0.3036 | 0.0043 | 15 |

At the lowest point, γ = (E_slab + W − N e_crystal)/2A = (−3803.3253 + (−0.0102) − 80 × (−47.60142))/(2 × 126.08) = 0.01895 eV/Å², or 0.304 J/m². PET-MAD gave 0.298. The largest force on a held atom is 0.37 eV/Å. The relaxation was stopped before it finished, and a further step is expected to gain 0.004 J/m², so this is an upper bound.

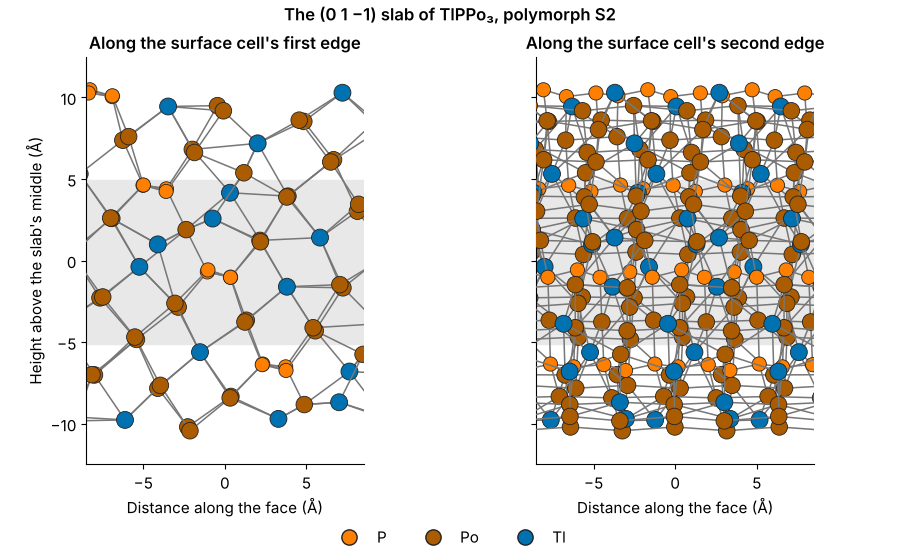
The (0 1 −1) slab at its lowest point in DFT, seen edge on from two directions, with vacuum above and below. The grey band spans the atoms that were held where the crystal has them.

To test the thickness, the same cut is relaxed in PET-MAD with more repeats and a deeper skin of free atoms, in the cut's own symmetry. It returned:

| Atoms | Thickness (Å) | Energy (eV) | Crystal's energy per atom (eV) | γ (J/m²) |
| --- | --- | --- | --- | --- |
| 80 | 21.20 | −303.4325 | −3.851476 | 0.2977 |
| 120 | 32.18 | −457.8685 | −3.851476 | 0.2738 |

Once relaxed it has P and Tl outermost on top and Po below. The atom that moved most is Po 35, by 0.83 Å. The atoms are numbered in the order of VASP's output. In the table x and y lie in the face and z is the height above the slab's middle, all in Å. The move is from the atom's place in the crystal, and a positive outward move is away from the middle. Neighbours are counted out to the bonds' cutoffs.

| Atom | x | y | z | Move | Outward | Neighbours in the crystal, as cut and relaxed |
| --- | --- | --- | --- | --- | --- | --- |
| P 1 | 1.192 | 13.477 | −6.731 | 0.038 | −0.009 | 3, 3, 3 |
| P 2 | −2.064 | 13.458 | −6.512 | 0.100 | −0.069 | 4, 4, 4 |
| P 3 | 2.768 | 12.020 | −6.378 | 0.087 | +0.018 | 4, 4, 4 |
| P 4 | −0.402 | 12.051 | −6.338 | 0.062 | −0.009 | 4, 4, 4 |
| P 5 | 3.311 | 10.072 | −1.022 | held |  | 4, 4, 4 |
| P 6 | 0.070 | 10.081 | −1.018 | held |  | 4, 4, 4 |
| P 7 | 1.686 | 8.656 | −0.691 | held |  | 4, 4, 4 |
| P 8 | 4.933 | 8.692 | −0.570 | held |  | 3, 3, 3 |
| P 9 | 4.499 | 6.128 | 4.241 | held |  | 3, 3, 3 |
| P 10 | 1.249 | 6.147 | 4.400 | held |  | 4, 4, 4 |
| P 11 | −0.379 | 4.713 | 4.621 | held |  | 4, 4, 4 |
| P 12 | 2.884 | 4.735 | 4.633 | held |  | 4, 4, 4 |
| P 13 | 0.064 | 2.822 | 10.052 | 0.167 | +0.094 | 4, 3, 3 |
| P 14 | 3.342 | 2.834 | 10.104 | 0.193 | +0.142 | 4, 3, 3 |
| P 15 | 4.934 | 1.370 | 10.275 | 0.098 | −0.014 | 4, 3, 3 |
| P 16 | 1.704 | 1.453 | 10.472 | 0.154 | +0.062 | 3, 3, 3 |
| Tl 17 | 1.246 | 13.013 | −9.700 | 0.285 | −0.284 | 5, 4, 4 |
| Tl 18 | 0.907 | 3.609 | −9.763 | 0.483 | +0.195 | 7, 5, 5 |
| Tl 19 | 1.028 | 16.732 | −8.682 | 0.516 | +0.281 | 5, 5, 5 |
| Tl 20 | −2.427 | 17.365 | −6.797 | 0.128 | −0.021 | 6, 6, 6 |
| Tl 21 | 4.224 | 8.205 | −5.612 | 0.250 | −0.046 | 8, 8, 8 |
| Tl 22 | −2.332 | 19.144 | −3.870 | held |  | 7, 7, 7 |
| Tl 23 | 1.991 | 13.530 | −1.600 | held |  | 8, 8, 8 |
| Tl 24 | 1.152 | 4.489 | −0.379 | held |  | 7, 7, 7 |
| Tl 25 | 4.509 | 5.616 | 0.996 | held |  | 5, 5, 5 |
| Tl 26 | 1.545 | 15.561 | 1.412 | held |  | 7, 7, 7 |
| Tl 27 | 4.528 | 8.980 | 2.579 | held |  | 5, 5, 5 |
| Tl 28 | 0.969 | 10.042 | 4.162 | held |  | 6, 6, 6 |
| Tl 29 | 1.269 | 0.832 | 5.316 | 0.012 | −0.006 | 8, 8, 7 |
| Tl 30 | 0.911 | 11.740 | 7.189 | 0.093 | +0.079 | 7, 7, 7 |
| Tl 31 | 5.650 | 6.249 | 9.448 | 0.395 | +0.068 | 8, 6, 6 |
| Tl 32 | 1.305 | 16.936 | 10.291 | 0.478 | −0.310 | 7, 4, 4 |
| Po 33 | 2.318 | 7.588 | −10.426 | 0.354 | −0.175 | 6, 4, 4 |
| Po 34 | −0.920 | 7.454 | −10.195 | 0.409 | −0.259 | 6, 4, 4 |
| Po 35 | 0.508 | 20.052 | −9.822 | 0.825 | −0.003 | 6, 4, 5 |
| Po 36 | 3.696 | 19.468 | −9.551 | 0.378 | −0.190 | 8, 6, 6 |
| Po 37 | −2.002 | 14.598 | −8.822 | 0.346 | −0.258 | 8, 6, 6 |
| Po 38 | −0.645 | 10.098 | −8.325 | 0.155 | −0.067 | 7, 6, 6 |
| Po 39 | 2.581 | 10.055 | −8.414 | 0.144 | +0.043 | 7, 6, 6 |
| Po 40 | −0.959 | 5.621 | −7.821 | 0.347 | −0.130 | 6, 6, 6 |
| Po 41 | 2.278 | 5.776 | −7.644 | 0.286 | +0.116 | 6, 6, 6 |
| Po 42 | 3.581 | 1.587 | −6.991 | 0.185 | −0.087 | 6, 6, 5 |
| Po 43 | 0.313 | 1.737 | −7.007 | 0.234 | −0.022 | 7, 7, 8 |
| Po 44 | 0.744 | 18.200 | −5.746 | 0.168 | +0.158 | 7, 7, 7 |
| Po 45 | 2.330 | 4.309 | −4.830 | held |  | 6, 6, 7 |
| Po 46 | 5.581 | 4.212 | −4.686 | held |  | 6, 6, 6 |
| Po 47 | 0.809 | 15.267 | −4.300 | held |  | 6, 6, 6 |
| Po 48 | 4.052 | 15.140 | −4.113 | held |  | 7, 7, 7 |
| Po 49 | 3.056 | 10.959 | −3.763 | held |  | 6, 6, 6 |
| Po 50 | −0.169 | 11.043 | −3.654 | held |  | 6, 6, 6 |
| Po 51 | 1.975 | 6.867 | −2.844 | held |  | 6, 6, 6 |
| Po 52 | 5.213 | 6.669 | −2.619 | held |  | 7, 7, 7 |
| Po 53 | 2.457 | 2.075 | −2.281 | held |  | 6, 6, 6 |
| Po 54 | 5.651 | 2.242 | −2.229 | held |  | 6, 6, 6 |
| Po 55 | 0.536 | 16.965 | −1.666 | held |  | 6, 6, 6 |
| Po 56 | 3.787 | 16.778 | −1.472 | held |  | 7, 7, 7 |
| Po 57 | 5.863 | 0.372 | 0.379 | held |  | 6, 6, 6 |
| Po 58 | 2.621 | 0.260 | 0.526 | held |  | 6, 6, 6 |
| Po 59 | 3.487 | 11.908 | 1.155 | held |  | 6, 6, 6 |
| Po 60 | 0.248 | 11.885 | 1.239 | held |  | 8, 8, 8 |
| Po 61 | 1.468 | 7.355 | 1.900 | held |  | 8, 8, 8 |
| Po 62 | 2.754 | 2.799 | 2.588 | held |  | 7, 7, 7 |
| Po 63 | 5.991 | 2.730 | 2.610 | held |  | 7, 7, 7 |
| Po 64 | −0.455 | 17.856 | 3.029 | held |  | 6, 6, 6 |
| Po 65 | 2.749 | 17.929 | 3.452 | held |  | 6, 6, 6 |
| Po 66 | 3.735 | 13.527 | 3.902 | held |  | 6, 6, 6 |
| Po 67 | 0.505 | 13.594 | 3.952 | held |  | 7, 7, 8 |
| Po 68 | 4.078 | 10.893 | 5.385 | 0.040 | −0.008 | 7, 7, 7 |
| Po 69 | 2.593 | 16.217 | 6.049 | 0.212 | −0.101 | 6, 6, 7 |
| Po 70 | −0.663 | 16.390 | 6.183 | 0.143 | −0.111 | 6, 6, 6 |
| Po 71 | 4.455 | 7.868 | 6.629 | 0.368 | −0.051 | 6, 6, 6 |
| Po 72 | 1.214 | 7.734 | 6.817 | 0.361 | −0.050 | 7, 7, 7 |
| Po 73 | 0.008 | 3.475 | 7.381 | 0.244 | +0.164 | 6, 6, 6 |
| Po 74 | 3.239 | 3.832 | 7.600 | 0.344 | +0.274 | 6, 6, 5 |
| Po 75 | 1.958 | 19.281 | 8.035 | 0.414 | −0.101 | 6, 6, 6 |
| Po 76 | −1.288 | 18.985 | 8.570 | 0.392 | +0.209 | 7, 6, 6 |
| Po 77 | 2.578 | 14.286 | 8.610 | 0.180 | −0.089 | 6, 5, 5 |
| Po 78 | −0.670 | 14.568 | 8.532 | 0.328 | −0.219 | 6, 5, 5 |
| Po 79 | 4.464 | 9.638 | 9.183 | 0.661 | −0.131 | 6, 4, 4 |
| Po 80 | 1.353 | 9.278 | 9.500 | 0.770 | −0.008 | 7, 5, 5 |

These are the cut slab's bonds that have an atom within 2 Å of the outermost ones, with the same pairs of atoms after relaxing.

| Bond | Count | Mean and range as cut (Å) | Relaxed (Å) |
| --- | --- | --- | --- |
| P–P | 4 | 2.178 (2.18) | 2.175 (2.17 to 2.18) |
| P–Po | 5 | 2.840 (2.79 to 2.89) | 2.693 (2.58 to 2.75) |
| Po–Po | 21 | 3.246 (3.12 to 3.62) | 3.217 (2.97 to 3.58) |
| Tl–Po | 30 | 3.597 (3.34 to 3.96) | 3.596 (3.29 to 4.35) |

The surface stress f is the face's pull on the crystal along it. VASP printed these stresses for the slab's lowest point and then for the crystal, where a negative one is tension. x and y are those of the coordinates above, in which the surface cell's edges are (6.477, 0.000) and (−3.065, 19.466) Å.

```
  Direction    XX          YY          ZZ          XY          YZ          ZX
  in kB       2.33467    -3.95870    -2.93596    -0.09713    -0.57931     0.09052

  Direction    XX          YY          ZZ          XY          YZ          ZX
  in kB       9.70578    -5.71582    -8.88391    -0.07229    -0.22175     0.22958
```

With the slab's cell of 4488.8 Å³, and the 2768.7 Å³ that its atoms fill in the crystal, f = −0.01 (σ_slab V_slab − σ_crystal V_crystal)/2A in N/m. So f_xx = −0.01 × (2.335 × 4488.8 − (9.706) × 2768.7)/(2 × 126.08) = 0.65 N/m, and likewise f_yy = 0.08 and f_xy = 0.01. Its principal values are 0.08 and 0.65 N/m. A positive value means that the face would shrink, and each is the mean of the slab's two sides.

At point 5, one step from the lowest, the slab's stress was:

```
  Direction    XX          YY          ZZ          XY          YZ          ZX
  in kB       2.98928    -3.82617    -2.76439    -0.12728    -0.36816     0.10467
```

That step changes a principal value by at most 0.12 N/m.

The error bar of this face's principal stresses, in N/m, is 0.116 for the last step. It leaves out the mesh, the thickness and the held atoms.

By Tersoff and Hamann's rule, an STM's current follows the density of the states between the Fermi level and the bias, at the tip. The tip is set to follow the density that those states have on average 2.5 Å above the outermost atom, or 8 times their largest near 5 Å if that is more. From VASP's partial densities the program returned:

| States | Window on the slab's zero (eV) | Levels in it | Density followed (e/Å³) | Lowest and highest tip (Å) | Corrugation (Å) |
| --- | --- | --- | --- | --- | --- |
| filled | −0.62 to −0.12 | 56 | 3.55e−05 | 1.10 and 3.23 | 2.13 |
| empty | −0.12 to 0.38 | 26 | 1.71e−05 | 0.90 and 3.35 | 2.45 |

The tip is kept between −2.0 and 5 Å. An image that rests on few levels depends on the k-mesh.

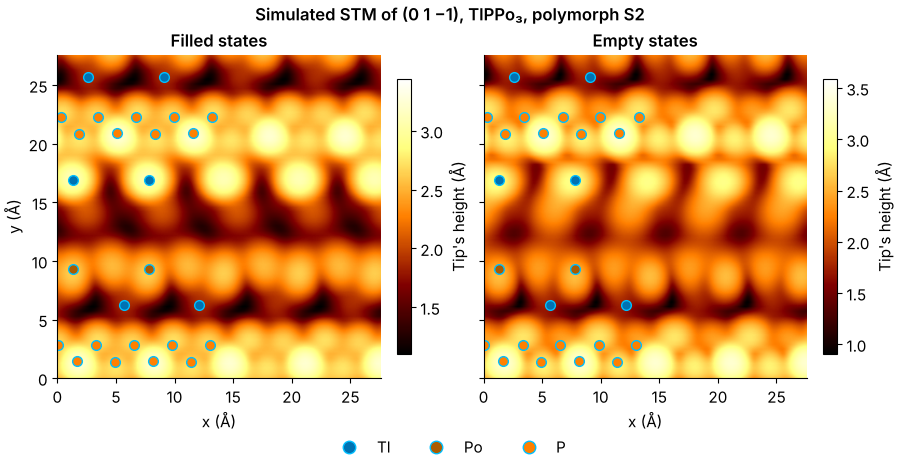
The (0 1 −1) slab's upper side in a simulated constant-current STM, from its filled and empty states within 0.5 eV of the Fermi level. Heights are from the outermost atom, and the atoms within 1.2 Å of that are marked in the left half.

### What the slabs give

| Face | DFT (J/m²) | PET-MAD (J/m²) | Ratio | 2γ in DFT (meV/Å²) |
| --- | --- | --- | --- | --- |
| (001) | 0.250 | 0.251 | 1.00 | 31.2 |
| (010) | 0.294 | 0.287 | 1.02 | 36.6 |
| (0 1 −1) | 0.304 | 0.298 | 1.02 | 37.9 |

The errors of (001) in J/m² are 0.004 for further relaxation and 0.024 for the thickness, which combine as √(0.004² + 0.024²) = 0.024. The errors of (010) in J/m² are 0.009 for further relaxation and 0.040 for the thickness, which combine as √(0.009² + 0.040²) = 0.041. The errors of (0 1 −1) in J/m² are 0.004 for further relaxation and 0.024 for the thickness, which combine as √(0.004² + 0.024²) = 0.024. The error bars cover further relaxation and the thickness. They don't cover the mesh or the functional's own error.

The least work that parts the crystal along (001) is that of making two faces, 2γ = 0.500 J/m². A real crack takes more.

### Result

Of the 3 faces calculated in r²SCAN+rVV10, the lowest is (001) at 0.25 ± 0.02 J/m², with Po outermost on top and Tl and Po below. Its cut breaks 4 Tl–Po bonds and 4 Po–Po bonds in each surface cell. Making two such faces takes 2γ = 0.50 J/m², or 31 meV/Å². Next come (010) at 0.29 ± 0.04 and (0 1 −1) at 0.30 ± 0.02 J/m². Within the error bars (001) ties with (010). PET-MAD gives 0.25, 0.29 and 0.30 for these. The error bars cover further relaxation and the thickness. They don't cover the mesh or the functional's own error. In PET-MAD the 11 faces run from 0.25 to 0.40 J/m².

By PET-MAD's energies the equilibrium crystal has the most area on (001) (30% of its area), (010) (16%) and (0 1 −1) (14%), with a mean of 0.31 J/m².

### Limits

The faces are clean, in vacuum and at 0 K, and have the crystal's own composition. A rearrangement that one shake missed, a reconstruction in a larger cell, another termination or adsorbed molecules could lower them. The relaxation of (010) ended with forces of up to 0.24 eV/Å. Its next step was expected to gain 0.009 J/m², and later ones could gain more. The relaxation of (0 1 −1) ended with forces of up to 0.14 eV/Å. Its next step was expected to gain 0.004 J/m², and later ones could gain more. The two sides of (001) differ, so its energy is their mean. The two sides of (010) differ, so its energy is their mean. The two sides of (0 1 −1) differ, so its energy is their mean. In PET-MAD an atom moves over 2 Å on (021), (100), (1 −1 0) and (1 0 −1), which may be a reaction. DFT didn't check that, and the ranking depends on it. Spin–orbit coupling is left out, though it is strong in Tl and Po. PET-MAD's test of the thickness didn't settle on (001), so that part of its error bar is unsure. PET-MAD's test of the thickness didn't settle on (010), so that part of its error bar is unsure.
